# Simulated properties of Sr6Ti3Ge2RuO18, polymorph F1 (part 2 of 5)

The nominal charges in Sr6Ti3Ge2RuO18 are Sr +2, Ti +4, Ge +4, Ru +4 and O -2. A structure search gave the polymorphs and their orderings their names. Our DFT code, like VASP, is a plane-wave DFT code. These logs supplement a report on the compound, whose other calculations supply the inputs that aren't derived here.

F1-2, one ordering of polymorph F1, as relaxed in r²SCAN+rVV10 with no U, in fractional coordinates:
Cc; a 9.481, b 16.394, c 9.475, α 90.0, β 109.6, γ 90.0
Sr 4a 0.791 0.084 0.624
Sr 4a 0.538 0.916 0.371
Sr 4a 0.290 0.751 0.122
Sr 4a 0.542 0.583 0.374
Sr 4a 0.539 0.750 0.873
Sr 4a 0.289 0.083 0.122
Ti 4a 0.418 0.585 0.000
Ti 4a 0.414 0.749 0.497
Ti 4a 0.413 0.084 0.497
Ge 4a 0.165 0.084 0.748
Ge 4a 0.666 0.750 0.249
Ru 4a 0.665 0.917 0.747
O 4a 0.789 0.168 0.870
O 4a 0.541 0.584 0.869
O 4a 0.790 0.000 0.871
O 4a 0.536 0.002 0.620
O 4a 0.793 0.917 0.620
O 4a 0.541 0.834 0.622
O 4a 0.288 0.835 0.373
O 4a 0.542 0.751 0.371
O 4a 0.792 0.168 0.376
O 4a 0.542 0.666 0.626
O 4a 0.287 0.084 0.626
O 4a 0.042 0.002 0.623
O 4a 0.541 0.831 0.126
O 4a 0.290 0.249 0.127
O 4a 0.544 0.668 0.124
O 4a 0.286 0.169 0.372
O 4a 0.535 0.084 0.373
O 4a 0.284 0.999 0.371
Sr has 12 O at 2.69–2.77 Å; Ti has 6 O at 1.88–1.98 Å; Ge has 6 O at 1.89–1.91 Å; Ru has 6 O at 1.92–1.98 Å.
By those neighbours, the Sr polyhedra share corners and faces with one another and form a three-dimensional network; no two Ti share an anion; no two Ge share an anion; no two Ru share an anion. All the bonds between cations and anions together form a three-dimensional network.

F1-1, one ordering of polymorph F1, as relaxed in r²SCAN+rVV10 with no U, in fractional coordinates:
P1; a 9.466, b 9.467, c 9.481, α 99.6, β 99.6, γ 119.9
Sr 0.127 0.125 0.377
Sr 0.543 0.209 0.625
Sr 0.957 0.289 0.873
Sr 0.874 0.874 0.626
Sr 0.293 0.958 0.877
Sr 0.706 0.041 0.124
Sr 0.624 0.622 0.873
Sr 0.041 0.707 0.124
Sr 0.459 0.793 0.377
Sr 0.376 0.372 0.124
Sr 0.789 0.455 0.375
Sr 0.209 0.540 0.626
Ti 0.000 0.995 0.997
Ti 0.833 0.166 0.502
Ti 0.171 0.837 0.506
Ti 0.501 0.498 0.502
Ti 0.329 0.665 0.997
Ti 0.665 0.330 0.998
Ge 0.416 0.082 0.251
Ge 0.584 0.915 0.751
Ge 0.916 0.582 0.749
Ge 0.250 0.250 0.751
Ru 0.750 0.749 0.250
Ru 0.084 0.415 0.250
O 0.045 0.210 0.125
O 0.877 0.877 0.121
O 0.210 0.039 0.127
O 0.455 0.285 0.374
O 0.294 0.958 0.374
O 0.620 0.123 0.374
O 0.876 0.378 0.628
O 0.703 0.039 0.628
O 0.044 0.207 0.631
O 0.792 0.961 0.379
O 0.626 0.621 0.379
O 0.960 0.793 0.374
O 0.209 0.043 0.627
O 0.038 0.705 0.625
O 0.376 0.872 0.627
O 0.621 0.118 0.872
O 0.462 0.794 0.874
O 0.791 0.960 0.873
O 0.543 0.711 0.630
O 0.372 0.370 0.628
O 0.711 0.540 0.628
O 0.958 0.787 0.871
O 0.795 0.459 0.872
O 0.123 0.626 0.870
O 0.376 0.877 0.127
O 0.210 0.544 0.121
O 0.543 0.708 0.125
O 0.292 0.455 0.873
O 0.130 0.126 0.874
O 0.454 0.289 0.872
O 0.706 0.536 0.122
O 0.536 0.203 0.126
O 0.869 0.369 0.122
O 0.124 0.624 0.374
O 0.957 0.290 0.379
O 0.297 0.460 0.379
Sr has 12 O at 2.69–2.78 Å; Ti has 6 O at 1.89–1.99 Å; Ge has 6 O at 1.89–1.92 Å; Ru has 6 O at 1.92–1.98 Å.
By those neighbours, the Sr polyhedra share corners and faces with one another and form a three-dimensional network; no two Ti share an anion; no two Ge share an anion; no two Ru share an anion. All the bonds between cations and anions together form a three-dimensional network.

A calculation below may use another cell or other axes, or relax the structure again.

## The vibrations under pressure: polymorph F1 of Sr6Ti3Ge2RuO18

### Ordering F1-2 (Cc)

It stands for 48% of the polymorph at 300 K. Its modes are its own, so what follows isn't averaged with other orderings.

The modes are from r²SCAN+rVV10 with a Hubbard U of 3.48 eV on Ru, in our DFT code. The log of the vibrations tells of the spins and the U.

Pressure shortens bonds and usually raises their frequencies, and a mode that falls instead may point to a coming distortion. The elastic constants and the atoms' shifts under strain, from strained cells, gave the cell and the atoms for a small pressure of each sign. Each of those cells then had its force constants calculated as the relaxed one had, by displacements of 0.015 Å in r²SCAN+rVV10 with a Hubbard U of 3.48 eV on Ru, in our DFT code.

### The squeezed cell

Its vectors, as rows in Å, are:

```
 4.7232  -8.1656  -0.0002
 4.7232   8.1656  -0.0002
-3.1635   0.0000   8.8922
```

It returned this stress in GPa, positive in tension:

```
-2.3978   0.0000  -0.0009
 0.0000  -2.3975   0.0000
-0.0009   0.0000  -2.3982
```

So its pressure is +2.4017 GPa from the relaxed cell's -0.0038, at a volume -1.20% from it. The largest force left on an atom is 5.4 meV/Å. Its displaced cells returned these forces in eV/Å, with the shifts in Å:

```
at rest
O1 -0.00137 0.00074 -0.00030
O2 0.00171 -0.00148 -0.00148
O3 -0.00171 -0.00396 -0.00333
O4 0.00082 0.00026 -0.00026
O5 -0.00034 0.00119 -0.00019
O6 0.00003 0.00157 0.00072
O7 0.00052 -0.00089 0.00020
O8 0.00066 0.00058 -0.00001
O9 -0.00045 0.00120 0.00082
O10 -0.00071 0.00075 -0.00104
O11 -0.00267 0.00056 0.00091
O12 -0.00128 0.00012 -0.00021
O13 -0.00171 0.00396 -0.00333
O14 0.00171 0.00148 -0.00148
O15 -0.00137 -0.00074 -0.00030
O16 0.00017 -0.00097 0.00084
O17 0.00085 -0.00067 0.00018
O18 -0.00105 -0.00259 -0.00176
O19 0.00089 0.00112 -0.00126
O20 -0.00152 0.00050 0.00072
O21 0.00100 0.00164 0.00151
O22 -0.00128 -0.00012 -0.00021
O23 -0.00267 -0.00056 0.00091
O24 -0.00071 -0.00075 -0.00104
O25 -0.00045 -0.00120 0.00082
O26 0.00066 -0.00058 -0.00001
O27 0.00052 0.00089 0.00020
O28 0.00003 -0.00157 0.00072
O29 -0.00034 -0.00119 -0.00019
O30 0.00082 -0.00026 -0.00026
O31 0.00100 -0.00164 0.00151
O32 -0.00152 -0.00050 0.00072
O33 0.00089 -0.00112 -0.00126
O34 -0.00105 0.00259 -0.00176
O35 0.00085 0.00067 0.00018
O36 0.00017 0.00097 0.00084
Ti1 -0.00015 0.00228 0.00362
Ti2 -0.00079 -0.00175 -0.00082
Ti3 -0.00015 -0.00228 0.00362
Ti4 0.00234 -0.00302 -0.00133
Ti5 -0.00079 0.00175 -0.00082
Ti6 0.00234 0.00302 -0.00133
Ge1 0.00111 0.00086 -0.00074
Ge2 -0.00052 0.00074 0.00053
Ge3 0.00111 -0.00086 -0.00074
Ge4 -0.00052 -0.00074 0.00053
Sr1 0.00026 -0.00014 -0.00043
Sr2 -0.00024 -0.00084 0.00040
Sr3 -0.00006 0.00077 -0.00059
Sr4 0.00102 -0.00010 0.00115
Sr5 0.00026 0.00014 -0.00043
Sr6 0.00016 0.00073 0.00011
Sr7 -0.00097 0.00088 0.00032
Sr8 0.00102 0.00010 0.00115
Sr9 -0.00006 -0.00077 -0.00059
Sr10 -0.00024 0.00084 0.00040
Sr11 -0.00097 -0.00088 0.00032
Sr12 0.00016 -0.00073 0.00011
Ru1 0.00228 0.00091 0.00167
Ru2 0.00228 -0.00091 0.00167

O1 moved by 0.00751 -0.01298 0.00000
O1 -0.13463 0.22936 -0.11396
O2 0.04159 -0.01548 -0.00962
O3 -0.01232 -0.04867 -0.01348
O4 -0.00224 0.00315 -0.00267
O5 0.00113 -0.00134 -0.00173
O6 -0.00421 -0.00389 -0.00336
O7 0.00027 -0.00321 0.00032
O8 -0.00303 0.00213 0.00220
O9 -0.00110 0.00397 0.00092
O10 -0.00103 0.00560 -0.00478
O11 -0.00119 0.00166 0.00176
O12 0.00028 -0.00328 -0.00252
O13 -0.00210 0.00243 -0.00288
O14 0.00063 -0.00168 0.00214
O15 -0.00172 -0.00242 -0.00058
O16 -0.00298 0.00131 -0.00223
O17 0.00654 0.00038 -0.00265
O18 0.00833 0.01365 0.01579
O19 0.00405 0.00160 0.00353
O20 -0.00557 0.00215 0.00378
O21 0.00427 0.00350 0.00632
O22 0.01443 -0.03071 0.02225
O23 0.00286 -0.00530 -0.00233
O24 0.00047 -0.00801 -0.00423
O25 0.00513 -0.00926 0.00205
O26 0.05287 -0.01967 -0.00916
O27 0.00643 0.00492 0.00090
O28 -0.00077 0.00283 -0.00317
O29 -0.02071 -0.00272 0.01849
O30 -0.00193 -0.00450 -0.00381
O31 0.00728 -0.01102 0.00289
O32 -0.00795 -0.00262 0.00234
O33 -0.00758 -0.05951 -0.01074
O34 0.00310 -0.00510 0.00531
O35 -0.01885 -0.00423 0.02412
O36 0.01434 0.01504 0.02497
Ti1 0.02624 -0.02685 0.01384
Ti2 0.01358 -0.00426 -0.00511
Ti3 -0.00260 0.00563 0.00090
Ti4 -0.00118 -0.01596 -0.01054
Ti5 -0.02275 0.00257 0.01403
Ti6 0.01422 0.02439 0.01322
Ge1 -0.01448 -0.00024 0.00753
Ge2 -0.00383 -0.00781 -0.00440
Ge3 -0.00712 0.01223 -0.00924
Ge4 0.02366 -0.04285 0.01316
Sr1 0.00547 -0.00836 0.00439
Sr2 0.00040 0.00027 0.00138
Sr3 0.00267 -0.00400 0.00908
Sr4 0.00099 -0.00127 -0.00361
Sr5 0.00340 0.00484 -0.00170
Sr6 0.00702 -0.00811 0.00281
Sr7 -0.00709 0.00055 -0.00201
Sr8 -0.00532 0.01161 0.00284
Sr9 -0.00427 0.00020 -0.00363
Sr10 0.00256 -0.00899 0.00306
Sr11 0.00035 0.00329 -0.00269
Sr12 -0.00079 -0.00021 -0.00314
Ru1 0.01315 0.01613 0.01321
Ru2 0.01163 -0.00384 0.00039

O1 moved by -0.00751 0.01298 0.00000
O1 0.13337 -0.23075 0.11553
O2 -0.03726 0.01235 0.00640
O3 0.00860 0.03991 0.00660
O4 0.00386 -0.00254 0.00213
O5 -0.00178 0.00372 0.00132
O6 0.00420 0.00693 0.00476
O7 0.00076 0.00139 0.00013
O8 0.00433 -0.00098 -0.00219
O9 0.00019 -0.00156 0.00075
O10 -0.00043 -0.00403 0.00267
O11 -0.00412 -0.00052 0.00005
O12 -0.00284 0.00350 0.00205
O13 -0.00132 0.00551 -0.00376
O14 0.00276 0.00461 -0.00503
O15 -0.00102 0.00093 -0.00001
O16 0.00333 -0.00328 0.00392
O17 -0.00489 -0.00173 0.00304
O18 -0.01060 -0.01848 -0.01944
O19 -0.00225 0.00064 -0.00601
O20 0.00251 -0.00113 -0.00228
O21 -0.00223 -0.00017 -0.00321
O22 -0.01668 0.02988 -0.02232
O23 -0.00815 0.00414 0.00416
O24 -0.00189 0.00642 0.00216
O25 -0.00609 0.00684 -0.00043
O26 -0.05260 0.01882 0.00927
O27 -0.00536 -0.00313 -0.00052
O28 0.00087 -0.00601 0.00463
O29 0.01978 0.00069 -0.01903
O30 0.00361 0.00404 0.00332
O31 -0.00519 0.00775 0.00012
O32 0.00493 0.00161 -0.00091
O33 0.00961 0.05845 0.00837
O34 -0.00513 0.01017 -0.00877
O35 0.02055 0.00531 -0.02355
O36 -0.01380 -0.01323 -0.02312
Ti1 -0.02361 0.02678 -0.00202
Ti2 -0.01494 0.00079 0.00335
Ti3 0.00230 -0.01016 0.00632
Ti4 0.00579 0.00970 0.00775
Ti5 0.02126 0.00097 -0.01571
Ti6 -0.00964 -0.01841 -0.01593
Ge1 0.01657 0.00191 -0.00883
Ge2 0.00279 0.00934 0.00543
Ge3 0.00927 -0.01383 0.00760
Ge4 -0.02908 0.04879 -0.01900
Sr1 -0.00470 0.00768 -0.00576
Sr2 -0.00089 -0.00196 -0.00059
Sr3 -0.00299 0.00591 -0.00985
Sr4 0.00106 0.00103 0.00588
Sr5 -0.00284 -0.00455 0.00082
Sr6 -0.00648 0.00970 -0.00255
Sr7 0.00511 0.00118 0.00260
Sr8 0.00735 -0.01136 -0.00049
Sr9 0.00412 -0.00172 0.00246
Sr10 -0.00329 0.01056 -0.00223
Sr11 -0.00229 -0.00503 0.00335
Sr12 0.00109 -0.00122 0.00329
Ru1 -0.00846 -0.01417 -0.00968
Ru2 -0.00711 0.00201 0.00294

O1 moved by 0.00751 0.01298 0.00000
O1 -0.01436 -0.15975 0.05788
O2 -0.00577 -0.00676 0.00258
O3 -0.00009 0.03555 0.00250
O4 0.00265 0.00061 0.00259
O5 -0.00149 0.00279 0.00099
O6 0.00454 0.00774 0.00375
O7 0.00060 0.00204 -0.00197
O8 0.00344 0.00025 -0.00099
O9 -0.00066 -0.00185 -0.00109
O10 0.00158 -0.00262 -0.00081
O11 -0.00057 0.00046 0.00086
O12 -0.00219 0.00067 -0.00050
O13 -0.00176 0.00575 -0.00526
O14 0.00179 0.00311 -0.00348
O15 -0.00069 0.00034 0.00040
O16 0.00234 -0.00014 0.00419
O17 0.00179 -0.00102 0.00140
O18 0.00071 -0.01405 0.00452
O19 0.00250 -0.00035 0.00074
O20 0.00070 0.00020 0.00001
O21 0.00057 0.00254 0.00111
O22 -0.00891 0.01345 -0.01009
O23 -0.00598 0.00233 0.00347
O24 -0.00172 0.00168 -0.00084
O25 0.00107 0.00441 0.00006
O26 -0.00797 -0.00543 0.00267
O27 0.00213 -0.00041 0.00046
O28 0.00175 -0.00393 0.00103
O29 0.00896 0.00767 -0.02537
O30 0.00396 0.00472 0.00207
O31 0.00153 0.00585 0.00021
O32 0.00424 0.00388 -0.00102
O33 0.00077 0.05101 0.00504
O34 -0.00489 0.00536 -0.00541
O35 0.01429 0.01209 -0.03264
O36 0.00302 -0.00746 0.00930
Ti1 0.01035 0.02804 -0.00105
Ti2 -0.01429 -0.00118 0.00741
Ti3 0.00253 -0.00650 0.00561
Ti4 -0.00112 -0.00184 -0.00407
Ti5 0.00018 0.00202 -0.00311
Ti6 -0.00845 -0.01720 -0.01303
Ge1 0.00199 0.00159 -0.00146
Ge2 -0.00291 0.00270 -0.00143
Ge3 0.00657 -0.00761 0.00321
Ge4 0.00878 0.03647 -0.00765
Sr1 0.00388 0.00718 -0.00238
Sr2 -0.00089 -0.00267 -0.00092
Sr3 0.00440 0.00641 -0.00487
Sr4 0.00166 0.00165 0.00339
Sr5 -0.00196 -0.00406 0.00075
Sr6 -0.00540 0.00349 -0.00100
Sr7 -0.00039 0.00137 -0.00004
Sr8 0.00688 -0.00357 0.00057
Sr9 -0.00066 -0.00047 -0.00037
Sr10 -0.00625 0.00275 -0.00062
Sr11 -0.00225 -0.00561 0.00286
Sr12 0.00222 0.00032 0.00187
Ru1 -0.00708 -0.01407 -0.00785
Ru2 -0.00568 0.00010 0.00577

O1 moved by -0.00751 -0.01298 0.00000
O1 0.01193 0.16040 -0.05795
O2 0.00889 0.00403 -0.00550
O3 -0.00325 -0.04417 -0.00918
O4 -0.00102 -0.00004 -0.00316
O5 0.00084 -0.00040 -0.00140
O6 -0.00449 -0.00463 -0.00235
O7 0.00043 -0.00381 0.00235
O8 -0.00209 0.00088 0.00095
O9 -0.00024 0.00424 0.00273
O10 -0.00301 0.00409 -0.00126
O11 -0.00477 0.00068 0.00092
O12 -0.00037 -0.00042 0.00008
O13 -0.00167 0.00217 -0.00136
O14 0.00164 -0.00016 0.00053
O15 -0.00204 -0.00183 -0.00099
O16 -0.00199 -0.00185 -0.00245
O17 -0.00008 -0.00035 -0.00101
O18 -0.00303 0.00878 -0.00837
O19 -0.00074 0.00260 -0.00329
O20 -0.00377 0.00082 0.00147
O21 0.00143 0.00077 0.00191
O22 0.00633 -0.01377 0.00968
O23 0.00059 -0.00344 -0.00162
O24 0.00030 -0.00322 -0.00125
O25 -0.00187 -0.00685 0.00160
O26 0.00961 0.00411 -0.00272
O27 -0.00108 0.00219 -0.00007
O28 -0.00169 0.00082 0.00041
O29 -0.00968 -0.01005 0.02525
O30 -0.00230 -0.00520 -0.00254
O31 0.00036 -0.00904 0.00278
O32 -0.00727 -0.00487 0.00247
O33 0.00088 -0.05206 -0.00746
O34 0.00281 -0.00022 0.00191
O35 -0.01251 -0.01071 0.03258
O36 -0.00254 0.00953 -0.00748
Ti1 -0.00961 -0.02444 0.00944
Ti2 0.01272 -0.00229 -0.00900
Ti3 -0.00287 0.00195 0.00162
Ti4 0.00580 -0.00436 0.00142
Ti5 -0.00192 0.00149 0.00153
Ti6 0.01310 0.02309 0.01025
Ge1 0.00036 0.00014 -0.00005
Ge2 0.00191 -0.00106 0.00252
Ge3 -0.00433 0.00585 -0.00468
Ge4 -0.01115 -0.03676 0.00730
Sr1 -0.00331 -0.00755 0.00136
Sr2 0.00041 0.00098 0.00171
Sr3 -0.00457 -0.00473 0.00380
Sr4 0.00036 -0.00187 -0.00105
Sr5 0.00246 0.00435 -0.00164
Sr6 0.00655 -0.00144 0.00117
Sr7 -0.00149 0.00037 0.00068
Sr8 -0.00483 0.00376 0.00173
Sr9 0.00050 -0.00106 -0.00082
Sr10 0.00499 -0.00154 0.00145
Sr11 0.00033 0.00383 -0.00219
Sr12 -0.00190 -0.00177 -0.00167
Ru1 0.01167 0.01597 0.01130
Ru2 0.01027 -0.00193 -0.00246

O1 moved by -0.00503 0.00000 0.01413
O1 -0.00539 0.07105 -0.15945
O2 -0.00239 0.00545 -0.01240
O3 -0.00311 -0.00828 -0.01357
O4 0.00116 0.00317 -0.00122
O5 -0.00021 0.00186 -0.00017
O6 -0.00329 -0.00172 -0.00080
O7 -0.00056 -0.00357 0.00764
O8 -0.00323 0.00118 0.00593
O9 -0.00111 0.00359 0.00704
O10 -0.00460 0.00242 -0.00116
O11 -0.00164 0.00148 0.00050
O12 -0.00197 0.00104 0.00023
O13 -0.00266 0.00197 0.00329
O14 0.00092 -0.00007 0.00178
O15 -0.00109 -0.00107 0.00099
O16 0.00063 0.00167 0.00007
O17 0.00221 0.00013 -0.00021
O18 0.01769 0.00185 0.01671
O19 0.00515 0.00031 0.00546
O20 -0.00551 0.00165 0.00650
O21 0.00366 0.00371 0.00584
O22 0.00699 -0.01533 0.01118
O23 -0.00061 -0.00052 0.00043
O24 -0.00178 -0.00232 -0.00100
O25 -0.00281 -0.00061 -0.00079
O26 -0.00543 0.00567 -0.00870
O27 -0.00090 0.00034 -0.00167
O28 -0.00284 -0.00076 0.00135
O29 -0.01623 -0.02307 0.03234
O30 0.00002 -0.00128 -0.00073
O31 -0.00015 -0.00172 0.00036
O32 -0.00174 -0.00169 -0.00050
O33 0.00120 -0.00703 -0.01107
O34 0.00196 -0.00165 -0.00033
O35 -0.01989 -0.02424 0.03982
O36 0.02506 0.00660 0.02630
Ti1 -0.00494 0.00024 0.03599
Ti2 0.01763 -0.00124 -0.01771
Ti3 -0.00092 0.00006 -0.00137
Ti4 -0.00394 -0.01396 -0.01332
Ti5 0.00291 0.00094 0.00220
Ti6 0.00385 0.00495 0.00446
Ge1 0.00262 -0.00028 0.00213
Ge2 -0.00431 -0.00582 -0.00771
Ge3 -0.00316 0.00442 -0.00824
Ge4 -0.00547 -0.00901 0.03727
Sr1 0.00154 -0.00686 -0.00096
Sr2 0.00018 -0.00092 -0.00111
Sr3 0.00124 -0.00535 -0.00062
Sr4 0.00057 -0.00026 -0.00512
Sr5 0.00148 0.00339 -0.00044
Sr6 0.00204 0.00121 0.00946
Sr7 -0.00332 0.00146 0.00049
Sr8 -0.00013 0.00007 0.00360
Sr9 -0.00149 0.00060 0.00017
Sr10 0.00005 0.00062 0.00908
Sr11 -0.00111 0.00261 0.00038
Sr12 -0.00113 0.00043 -0.00565
Ru1 0.00475 0.00326 0.00699
Ru2 0.01354 -0.00077 -0.01005

O1 moved by 0.00503 0.00000 -0.01413
O1 0.00288 -0.06995 0.15918
O2 0.00545 -0.00825 0.00953
O3 -0.00030 0.00075 0.00696
O4 0.00050 -0.00268 0.00075
O5 -0.00047 0.00047 -0.00021
O6 0.00344 0.00494 0.00230
O7 0.00159 0.00187 -0.00727
O8 0.00462 -0.00001 -0.00596
O9 0.00020 -0.00120 -0.00542
O10 0.00323 -0.00095 -0.00083
O11 -0.00372 -0.00036 0.00136
O12 -0.00056 -0.00081 -0.00061
O13 -0.00079 0.00589 -0.00992
O14 0.00250 0.00302 -0.00473
O15 -0.00165 -0.00041 -0.00160
O16 -0.00030 -0.00359 0.00157
O17 -0.00049 -0.00147 0.00054
O18 -0.01957 -0.00699 -0.02016
O19 -0.00337 0.00194 -0.00798
O20 0.00240 -0.00066 -0.00502
O21 -0.00166 -0.00043 -0.00282
O22 -0.00952 0.01499 -0.01149
O23 -0.00472 -0.00058 0.00133
O24 0.00033 0.00080 -0.00112
O25 0.00191 -0.00177 0.00242
O26 0.00694 -0.00688 0.00857
O27 0.00193 0.00142 0.00206
O28 0.00288 -0.00233 0.00002
O29 0.01531 0.02021 -0.03213
O30 0.00160 0.00071 0.00016
O31 0.00210 -0.00154 0.00265
O32 -0.00134 0.00072 0.00198
O33 0.00057 0.00445 0.00855
O34 -0.00404 0.00679 -0.00313
O35 0.02201 0.02629 -0.04034
O36 -0.02507 -0.00470 -0.02479
Ti1 0.00570 0.00281 -0.02788
Ti2 -0.01939 -0.00230 0.01612
Ti3 0.00057 -0.00456 0.00855
Ti4 0.00867 0.00791 0.01062
Ti5 -0.00452 0.00252 -0.00369
Ti6 0.00094 0.00118 -0.00695
Ge1 -0.00032 0.00204 -0.00377
Ge2 0.00324 0.00730 0.00881
Ge3 0.00540 -0.00617 0.00682
Ge4 0.00321 0.00922 -0.03701
Sr1 -0.00076 0.00612 -0.00081
Sr2 -0.00067 -0.00078 0.00191
Sr3 -0.00161 0.00732 0.00022
Sr4 0.00143 0.00007 0.00741
Sr5 -0.00098 -0.00309 -0.00037
Sr6 -0.00159 0.00036 -0.00928
Sr7 0.00141 0.00031 0.00020
Sr8 0.00215 0.00012 -0.00130
Sr9 0.00136 -0.00215 -0.00140
Sr10 -0.00070 0.00098 -0.00829
Sr11 -0.00081 -0.00439 0.00021
Sr12 0.00148 -0.00190 0.00588
Ru1 -0.00025 -0.00153 -0.00382
Ru2 -0.00881 -0.00106 0.01337

O2 moved by 0.00751 -0.01298 0.00000
O1 0.03103 -0.01691 0.00296
O2 -0.13747 0.09329 0.05645
O3 -0.00214 0.00562 0.00039
O4 0.00176 0.00076 -0.00020
O5 -0.00431 0.00113 -0.00026
O6 -0.00054 0.00027 0.00125
O7 0.00143 -0.00307 0.00139
O8 0.00073 -0.00183 -0.00172
O9 0.00005 0.00168 0.00144
O10 -0.00945 0.00221 0.00789
O11 0.00147 0.00289 -0.00265
O12 0.00172 -0.01608 -0.03189
O13 -0.00381 0.00694 -0.00632
O14 0.00314 -0.00011 -0.00438
O15 -0.00316 -0.00346 -0.00278
O16 0.00265 -0.00738 0.00273
O17 -0.00204 -0.00155 -0.00031
O18 0.00035 -0.01355 -0.02488
O19 -0.00056 0.00201 -0.00299
O20 0.00299 0.00077 -0.00001
O21 0.00172 0.00267 0.00225
O22 -0.01133 0.00475 0.00592
O23 -0.00336 -0.00270 0.00478
O24 -0.00112 -0.00193 -0.00022
O25 -0.00276 -0.00153 0.00064
O26 0.00537 -0.00595 -0.00009
O27 0.00160 0.01134 0.00310
O28 0.00193 -0.00200 0.00137
O29 0.01975 0.00036 -0.01363
O30 0.00392 0.00134 0.00303
O31 0.04686 -0.03011 0.00852
O32 0.00423 -0.00568 0.00009
O33 0.00237 -0.00914 -0.00225
O34 -0.00004 -0.00121 -0.00196
O35 0.00132 -0.00214 0.00334
O36 0.00277 0.00125 0.00316
Ti1 0.01531 -0.02581 0.00079
Ti2 -0.00119 0.00130 -0.00347
Ti3 0.00830 0.00766 0.01363
Ti4 -0.00181 -0.00568 -0.00004
Ti5 -0.00096 0.00088 -0.00324
Ti6 -0.01025 0.02112 -0.01412
Ge1 0.02983 -0.02563 -0.01039
Ge2 0.00506 0.00961 0.00616
Ge3 0.00076 -0.00049 -0.00180
Ge4 -0.00775 0.01248 -0.00675
Sr1 0.00487 -0.00730 -0.00317
Sr2 -0.00019 -0.00043 -0.00008
Sr3 -0.00302 0.00554 0.00109
Sr4 0.00105 -0.00420 0.00538
Sr5 0.00068 -0.00084 0.00016
Sr6 0.00575 0.00423 -0.00128
Sr7 0.00208 -0.00597 -0.00468
Sr8 0.00631 0.00467 -0.00021
Sr9 0.00089 -0.00016 0.00013
Sr10 -0.00705 -0.00260 -0.00050
Sr11 -0.00465 0.00238 0.00283
Sr12 -0.00036 0.00070 -0.00009
Ru1 0.00338 -0.00025 0.00014
Ru2 -0.00413 -0.00415 0.00526

O2 moved by -0.00751 0.01298 0.00000
O1 -0.03445 0.01866 -0.00358
O2 0.14014 -0.09632 -0.05901
O3 -0.00093 -0.01337 -0.00699
O4 -0.00010 -0.00024 -0.00031
O5 0.00362 0.00127 -0.00013
O6 0.00062 0.00288 0.00018
O7 -0.00038 0.00128 -0.00098
O8 0.00057 0.00297 0.00174
O9 -0.00094 0.00072 0.00023
O10 0.00807 -0.00089 -0.00983
O11 -0.00687 -0.00176 0.00449
O12 -0.00428 0.01623 0.03106
O13 0.00039 0.00099 -0.00032
O14 0.00032 0.00309 0.00136
O15 0.00042 0.00198 0.00218
O16 -0.00229 0.00542 -0.00100
O17 0.00377 0.00019 0.00066
O18 -0.00242 0.00838 0.02158
O19 0.00235 0.00022 0.00049
O20 -0.00606 0.00023 0.00149
O21 0.00026 0.00061 0.00076
O22 0.00881 -0.00473 -0.00666
O23 -0.00204 0.00160 -0.00290
O24 -0.00032 0.00042 -0.00184
O25 0.00185 -0.00087 0.00100
O26 -0.00414 0.00474 0.00009
O27 -0.00085 -0.00973 -0.00274
O28 -0.00189 -0.00113 0.00005
O29 -0.02059 -0.00268 0.01331
O30 -0.00225 -0.00183 -0.00350
O31 -0.04371 0.02627 -0.00539
O32 -0.00716 0.00472 0.00133
O33 -0.00059 0.00690 -0.00027
O34 -0.00206 0.00641 -0.00161
O35 0.00042 0.00347 -0.00303
O36 -0.00245 0.00066 -0.00152
Ti1 -0.01711 0.02998 0.00772
Ti2 -0.00047 -0.00473 0.00179
Ti3 -0.00863 -0.01224 -0.00635
Ti4 0.00652 -0.00034 -0.00262
Ti5 -0.00053 0.00273 0.00165
Ti6 0.01482 -0.01498 0.01133
Ge1 -0.02582 0.02796 0.00745
Ge2 -0.00611 -0.00811 -0.00513
Ge3 0.00157 -0.00134 0.00036
Ge4 0.00674 -0.01399 0.00790
Sr1 -0.00447 0.00701 0.00217
Sr2 -0.00030 -0.00126 0.00087
Sr3 0.00292 -0.00399 -0.00232
Sr4 0.00098 0.00402 -0.00308
Sr5 -0.00021 0.00110 -0.00102
Sr6 -0.00548 -0.00176 0.00154
Sr7 -0.00387 0.00772 0.00544
Sr8 -0.00419 -0.00538 0.00247
Sr9 -0.00098 -0.00137 -0.00132
Sr10 0.00656 0.00429 0.00130
Sr11 0.00271 -0.00415 -0.00215
Sr12 0.00068 -0.00216 0.00031
Ru1 0.00112 0.00196 0.00314
Ru2 0.00871 0.00232 -0.00197

O2 moved by 0.00751 0.01298 0.00000
O1 -0.00184 -0.00861 0.00370
O2 -0.13194 -0.09306 0.05722
O3 0.03163 0.01640 0.00204
O4 0.00245 -0.00022 0.00094
O5 -0.00068 0.00301 0.00250
O6 0.00285 0.00860 0.00350
O7 -0.00092 0.00202 -0.00190
O8 0.00189 0.00246 -0.00245
O9 -0.00257 -0.00093 -0.00145
O10 0.00237 0.01854 -0.03458
O11 0.00128 -0.00165 -0.00260
O12 -0.00948 -0.00140 0.00807
O13 -0.00111 0.00364 -0.00308
O14 0.00181 0.00384 -0.00319
O15 -0.00056 0.00133 0.00099
O16 -0.00031 0.00021 0.00173
O17 0.00033 0.00137 0.00389
O18 -0.01116 -0.00697 0.00459
O19 0.00158 0.00022 -0.00056
O20 0.00277 -0.00015 0.00009
O21 -0.00036 0.00072 0.00003
O22 0.00087 0.01103 -0.02237
O23 -0.00537 0.00030 0.00031
O24 0.00181 0.00537 0.00101
O25 0.00041 0.00582 -0.00071
O26 0.00670 0.00375 -0.00107
O27 0.04510 0.02748 0.00722
O28 0.00355 -0.00389 0.00413
O29 0.01753 -0.00138 -0.01204
O30 0.00211 -0.00034 0.00023
O31 0.00079 -0.01188 0.00427
O32 0.00257 0.00394 -0.00012
O33 -0.00105 -0.00050 -0.00115
O34 -0.00200 0.00462 -0.00183
O35 -0.00295 0.00099 0.00038
O36 0.00104 0.00024 0.00076
Ti1 0.01435 0.02501 -0.00111
Ti2 0.00655 -0.01372 0.00840
Ti3 -0.00006 -0.00545 0.00125
Ti4 -0.00172 -0.00043 -0.00011
Ti5 -0.01264 -0.01650 -0.01296
Ti6 0.00197 0.00366 -0.00325
Ge1 0.03014 0.02721 -0.00995
Ge2 -0.00079 0.00021 -0.00082
Ge3 0.00650 -0.00913 0.00438
Ge4 -0.00030 0.00047 -0.00044
Sr1 0.00452 0.00651 -0.00249
Sr2 -0.00068 -0.00196 -0.00015
Sr3 0.00044 0.00175 0.00014
Sr4 0.00101 0.00390 0.00503
Sr5 -0.00233 -0.00384 0.00054
Sr6 0.00541 -0.00296 -0.00092
Sr7 0.00181 0.00755 -0.00462
Sr8 0.00597 -0.00349 -0.00007
Sr9 -0.00332 -0.00415 0.00175
Sr10 -0.00613 0.00382 -0.00036
Sr11 -0.00037 -0.00125 0.00100
Sr12 0.00033 -0.00117 -0.00034
Ru1 -0.00610 -0.01416 -0.00750
Ru2 -0.00368 0.00324 0.00404

O2 moved by -0.00751 -0.01298 0.00000
O1 -0.00055 0.00992 -0.00427
O2 0.13441 0.09005 -0.05962
O3 -0.03572 -0.02460 -0.00871
O4 -0.00082 0.00078 -0.00148
O5 0.00006 -0.00062 -0.00296
O6 -0.00280 -0.00549 -0.00211
O7 0.00197 -0.00380 0.00229
O8 -0.00053 -0.00133 0.00238
O9 0.00167 0.00331 0.00308
O10 -0.00379 -0.01694 0.03207
O11 -0.00668 0.00275 0.00444
O12 0.00697 0.00182 -0.00835
O13 -0.00230 0.00428 -0.00354
O14 0.00160 -0.00087 0.00026
O15 -0.00217 -0.00279 -0.00158
O16 0.00062 -0.00215 -0.00003
O17 0.00132 -0.00273 -0.00347
O18 0.00910 0.00155 -0.00843
O19 0.00018 0.00202 -0.00197
O20 -0.00583 0.00116 0.00139
O21 0.00235 0.00257 0.00300
O22 -0.00340 -0.01127 0.02217
O23 0.00004 -0.00140 0.00151
O24 -0.00321 -0.00684 -0.00304
O25 -0.00131 -0.00820 0.00233
O26 -0.00525 -0.00496 0.00104
O27 -0.04296 -0.02520 -0.00672
O28 -0.00346 0.00071 -0.00265
O29 -0.01829 -0.00107 0.01168
O30 -0.00048 -0.00018 -0.00076
O31 0.00089 0.00880 -0.00128
O32 -0.00571 -0.00487 0.00161
O33 0.00284 -0.00173 -0.00135
O34 -0.00009 0.00059 -0.00173
O35 0.00463 0.00032 -0.00001
O36 -0.00069 0.00169 0.00093
Ti1 -0.01598 -0.02002 0.00952
Ti2 -0.00814 0.01025 -0.00999
Ti3 -0.00034 0.00079 0.00597
Ti4 0.00643 -0.00565 -0.00253
Ti5 0.01096 0.01990 0.01118
Ti6 0.00282 0.00225 0.00065
Ge1 -0.02614 -0.02607 0.00702
Ge2 -0.00015 0.00138 0.00191
Ge3 -0.00428 0.00738 -0.00587
Ge4 -0.00080 -0.00184 0.00145
Sr1 -0.00411 -0.00679 0.00148
Sr2 0.00019 0.00026 0.00097
Sr3 -0.00060 -0.00017 -0.00133
Sr4 0.00102 -0.00410 -0.00272
Sr5 0.00285 0.00411 -0.00142
Sr6 -0.00501 0.00542 0.00110
Sr7 -0.00360 -0.00576 0.00537
Sr8 -0.00397 0.00274 0.00241
Sr9 0.00319 0.00262 -0.00290
Sr10 0.00562 -0.00212 0.00116
Sr11 -0.00153 -0.00055 -0.00037
Sr12 -0.00001 -0.00028 0.00054
Ru1 0.01072 0.01604 0.01095
Ru2 0.00824 -0.00507 -0.00075

O2 moved by -0.00503 0.00000 0.01413
O1 -0.01571 0.01635 -0.01518
O2 0.20082 -0.00226 -0.21856
O3 -0.01622 -0.02071 -0.01806
O4 0.00070 0.00027 -0.00027
O5 0.00490 0.00222 -0.00222
O6 -0.00202 -0.00474 -0.00238
O7 0.00198 -0.00456 0.00408
O8 -0.00428 0.00110 0.01025
O9 0.00187 0.00318 0.00650
O10 -0.00748 -0.03672 0.04454
O11 -0.01199 0.00045 0.00633
O12 -0.00798 0.03538 0.04350
O13 0.00079 0.00054 0.00360
O14 -0.00313 0.00057 0.00931
O15 0.00044 0.00251 0.00387
O16 -0.00118 0.00416 -0.00078
O17 0.00514 0.00132 -0.00165
O18 -0.00439 0.02503 0.03069
O19 0.00209 0.00146 0.00327
O20 -0.00640 0.00081 0.00880
O21 0.00206 0.00121 0.00592
O22 -0.00494 -0.02871 0.03128
O23 0.00165 -0.00240 -0.00100
O24 -0.00201 -0.00555 -0.00263
O25 -0.00013 -0.00406 0.00020
O26 -0.00404 0.00048 -0.00078
O27 -0.02011 -0.01762 -0.01385
O28 -0.00238 0.00042 -0.00111
O29 -0.04118 -0.00282 0.02672
O30 -0.00042 -0.00155 -0.00233
O31 -0.01985 0.01791 -0.01285
O32 -0.00495 -0.00042 -0.00019
O33 0.00091 0.00259 -0.00252
O34 -0.00135 0.00584 -0.00236
O35 0.00520 -0.00003 -0.00272
O36 -0.00024 0.00157 -0.00013
Ti1 -0.01476 0.00665 0.04134
Ti2 -0.01017 0.01646 -0.01785
Ti3 -0.01101 -0.01837 -0.01387
Ti4 0.00725 -0.00292 -0.00929
Ti5 0.00420 0.01103 0.01064
Ti6 0.00745 -0.00645 0.01057
Ge1 -0.02833 0.00112 0.04248
Ge2 -0.00669 -0.01362 -0.01130
Ge3 -0.00519 0.01306 -0.01246
Ge4 0.00230 -0.00984 0.00921
Sr1 -0.01069 0.00008 0.00197
Sr2 -0.00075 0.00021 -0.00086
Sr3 0.00329 -0.00430 -0.00251
Sr4 0.00415 -0.00006 -0.01297
Sr5 0.00347 0.00476 -0.00158
Sr6 -0.00596 0.00207 0.01074
Sr7 -0.01038 0.00117 0.00608
Sr8 -0.00469 -0.00173 0.01174
Sr9 0.00346 0.00120 -0.00173
Sr10 0.00686 0.00127 0.00355
Sr11 0.00312 -0.00288 -0.00095
Sr12 -0.00057 -0.00187 -0.00158
Ru1 0.00512 0.01047 0.01120
Ru2 0.01232 -0.00071 -0.00996

O2 moved by 0.00503 0.00000 -0.01413
O1 0.01324 -0.01488 0.01427
O2 -0.20011 -0.00083 0.21707
O3 0.01311 0.01288 0.01118
O4 0.00096 0.00023 -0.00020
O5 -0.00564 0.00018 0.00192
O6 0.00210 0.00791 0.00389
O7 -0.00095 0.00282 -0.00372
O8 0.00560 0.00010 -0.01021
O9 -0.00280 -0.00078 -0.00485
O10 0.00622 0.03905 -0.04744
O11 0.00653 0.00067 -0.00439
O12 0.00558 -0.03592 -0.04473
O13 -0.00422 0.00735 -0.01021
O14 0.00653 0.00233 -0.01221
O15 -0.00320 -0.00402 -0.00450
O16 0.00150 -0.00602 0.00239
O17 -0.00337 -0.00266 0.00193
O18 0.00234 -0.02950 -0.03356
O19 -0.00027 0.00076 -0.00574
O20 0.00321 0.00020 -0.00727
O21 -0.00002 0.00209 -0.00286
O22 0.00242 0.02778 -0.03110
O23 -0.00694 0.00129 0.00274
O24 0.00057 0.00396 0.00048
O25 -0.00077 0.00165 0.00143
O26 0.00535 -0.00163 0.00076
O27 0.02087 0.01925 0.01436
O28 0.00236 -0.00349 0.00248
O29 0.03964 0.00039 -0.02646
O30 0.00201 0.00099 0.00174
O31 0.02156 -0.02104 0.01601
O32 0.00189 -0.00059 0.00163
O33 0.00087 -0.00481 0.00001
O34 -0.00075 -0.00067 -0.00110
O35 -0.00352 0.00137 0.00314
O36 0.00058 0.00037 0.00184
Ti1 0.00818 -0.00198 -0.03002
Ti2 0.00866 -0.02005 0.01617
Ti3 0.01079 0.01392 0.02105
Ti4 -0.00253 -0.00311 0.00652
Ti5 -0.00568 -0.00740 -0.01203
Ti6 -0.00268 0.01236 -0.01297
Ge1 0.04002 0.00058 -0.04960
Ge2 0.00551 0.01495 0.01230
Ge3 0.00728 -0.01464 0.01095
Ge4 -0.00333 0.00836 -0.00825
Sr1 0.01088 -0.00036 -0.00344
Sr2 0.00026 -0.00190 0.00166
Sr3 -0.00338 0.00577 0.00138
Sr4 -0.00213 -0.00013 0.01517
Sr5 -0.00292 -0.00441 0.00078
Sr6 0.00624 -0.00037 -0.01051
Sr7 0.00871 0.00060 -0.00483
Sr8 0.00671 0.00168 -0.00944
Sr9 -0.00359 -0.00274 0.00047
Sr10 -0.00728 0.00042 -0.00271
Sr11 -0.00506 0.00110 0.00152
Sr12 0.00089 0.00042 0.00180
Ru1 -0.00057 -0.00870 -0.00799
Ru2 -0.00749 -0.00112 0.01325

O3 moved by 0.00751 -0.01298 0.00000
O1 -0.00192 -0.03746 0.00287
O2 -0.00781 0.00284 0.00282
O3 0.00809 0.16681 0.07594
O4 0.00296 0.01016 0.00476
O5 0.00820 -0.00407 -0.01863
O6 -0.01956 -0.01611 -0.02028
O7 -0.00031 -0.00113 -0.00132
O8 0.00226 -0.00178 -0.00395
O9 -0.00235 -0.00300 -0.00190
O10 -0.00123 -0.00245 0.00001
O11 -0.00099 0.00063 0.00128
O12 0.00047 0.00336 0.00058
O13 -0.00255 0.00742 -0.00597
O14 0.00327 0.00235 -0.00274
O15 -0.00136 -0.00252 -0.00261
O16 -0.00025 -0.00362 0.00110
O17 -0.00224 -0.00315 0.00182
O18 -0.01043 -0.01776 -0.01435
O19 0.00012 0.00086 -0.00276
O20 0.00146 0.00089 -0.00047
O21 0.00175 0.00309 0.00245
O22 -0.00039 0.01078 0.00472
O23 -0.00228 -0.00017 0.00166
O24 0.00089 -0.00120 0.00132
O25 0.00079 -0.03096 0.00569
O26 0.00578 -0.00522 -0.00073
O27 0.00132 -0.00556 -0.00038
O28 0.00288 -0.00500 0.00132
O29 0.00845 -0.01011 -0.02732
O30 0.00133 0.00074 -0.00030
O31 0.00188 -0.00006 0.00158
O32 -0.00722 0.00396 0.00577
O33 0.00247 -0.00787 -0.00127
O34 0.00090 0.00065 -0.00158
O35 -0.00284 -0.00246 0.00347
O36 0.00233 0.00002 0.00413
Ti1 0.01580 -0.01605 0.00842
Ti2 0.00654 0.01112 0.00764
Ti3 -0.00949 -0.00465 0.01146
Ti4 0.00024 -0.00578 -0.00204
Ti5 -0.00830 0.01791 -0.00974
Ti6 0.00424 0.00298 -0.00388
Ge1 0.00284 0.00062 -0.00375
Ge2 0.00363 0.00805 0.00634
Ge3 0.00050 -0.00388 -0.00048
Ge4 -0.00689 0.01169 -0.00825
Sr1 0.00422 -0.00569 -0.00579
Sr2 0.00006 -0.00283 0.00283
Sr3 -0.00240 0.00572 0.00211
Sr4 0.00169 -0.00111 0.00422
Sr5 0.00310 -0.00639 -0.00134
Sr6 0.00601 0.00614 -0.00271
Sr7 0.00015 0.00005 0.00058
Sr8 -0.00024 -0.00382 0.00037
Sr9 -0.00289 0.00444 0.00103
Sr10 -0.00825 -0.00217 -0.00188
Sr11 -0.00055 -0.00240 -0.00015
Sr12 0.00008 0.00096 -0.00024
Ru1 -0.00065 -0.06612 -0.02819
Ru2 -0.00327 -0.00170 0.00662

O3 moved by -0.00751 0.01298 0.00000
O1 -0.00071 0.03973 -0.00350
O2 0.01099 -0.00598 -0.00577
O3 -0.01071 -0.17449 -0.08182
O4 -0.00108 -0.00981 -0.00504
O5 -0.00888 0.00637 0.01791
O6 0.01959 0.01897 0.02147
O7 0.00136 -0.00064 0.00171
O8 -0.00091 0.00293 0.00392
O9 0.00145 0.00537 0.00355
O10 -0.00020 0.00394 -0.00207
O11 -0.00432 0.00047 0.00051
O12 -0.00303 -0.00310 -0.00102
O13 -0.00098 0.00055 -0.00058
O14 0.00017 0.00062 -0.00024
O15 -0.00137 0.00103 0.00198
O16 0.00059 0.00171 0.00057
O17 0.00394 0.00182 -0.00145
O18 0.00832 0.01265 0.01086
O19 0.00167 0.00136 0.00025
O20 -0.00456 0.00002 0.00205
O21 0.00023 0.00018 0.00055
O22 -0.00235 -0.01093 -0.00538
O23 -0.00307 -0.00094 0.00019
O24 -0.00233 -0.00029 -0.00336
O25 -0.00193 0.02790 -0.00422
O26 -0.00450 0.00407 0.00072
O27 -0.00035 0.00732 0.00076
O28 -0.00271 0.00178 0.00010
O29 -0.00920 0.00776 0.02721
O30 0.00030 -0.00124 -0.00021
O31 0.00014 -0.00321 0.00144
O32 0.00437 -0.00482 -0.00422
O33 -0.00062 0.00567 -0.00122
O34 -0.00302 0.00455 -0.00199
O35 0.00454 0.00379 -0.00313
O36 -0.00202 0.00188 -0.00249
Ti1 -0.01525 0.02139 -0.00026
Ti2 -0.00809 -0.01459 -0.00925
Ti3 0.00917 0.00006 -0.00417
Ti4 0.00442 -0.00009 -0.00069
Ti5 0.00674 -0.01437 0.00801
Ti6 0.00035 0.00305 0.00123
Ge1 -0.00054 0.00110 0.00226
Ge2 -0.00469 -0.00653 -0.00527
Ge3 0.00177 0.00205 -0.00097
Ge4 0.00590 -0.01322 0.00941
Sr1 -0.00367 0.00551 0.00484
Sr2 -0.00054 0.00109 -0.00205
Sr3 0.00229 -0.00417 -0.00335
Sr4 0.00031 0.00094 -0.00190
Sr5 -0.00268 0.00661 0.00063
Sr6 -0.00572 -0.00468 0.00291
Sr7 -0.00203 0.00172 0.00006
Sr8 0.00304 0.00348 0.00187
Sr9 0.00279 -0.00603 -0.00223
Sr10 0.00708 0.00433 0.00270
Sr11 -0.00137 0.00060 0.00081
Sr12 0.00026 -0.00245 0.00047
Ru1 0.00370 0.06727 0.03015
Ru2 0.00788 -0.00008 -0.00335

O3 moved by 0.00751 0.01298 0.00000
O1 -0.00983 0.04679 -0.00830
O2 0.04470 0.01402 -0.00974
O3 -0.14973 -0.26405 -0.15620
O4 0.00915 -0.01563 0.01369
O5 -0.01728 0.00026 0.01341
O6 0.02267 0.04358 0.04206
O7 0.00276 -0.00090 0.00378
O8 -0.00310 0.00523 0.00743
O9 0.00285 0.00858 0.00463
O10 0.00016 0.00892 -0.00556
O11 -0.00176 -0.00040 0.00093
O12 -0.00171 -0.00515 -0.00457
O13 -0.00195 0.00018 -0.00148
O14 -0.00138 -0.00095 0.00193
O15 -0.00179 0.00087 0.00087
O16 0.00071 0.00589 -0.00139
O17 0.00620 0.00331 -0.00245
O18 0.01675 0.02944 0.02448
O19 0.00387 -0.00031 0.00404
O20 -0.00633 -0.00055 0.00435
O21 0.00420 0.00087 0.00722
O22 0.01013 -0.01619 0.02055
O23 0.00241 -0.00184 -0.00015
O24 -0.00291 -0.00352 -0.00329
O25 -0.00875 0.03126 -0.00981
O26 -0.00545 0.00268 0.00066
O27 0.00609 0.00943 0.00094
O28 -0.00260 0.00114 -0.00038
O29 -0.02114 0.00131 0.02291
O30 0.00263 -0.00192 -0.00237
O31 0.00707 -0.00579 0.00227
O32 0.03010 0.00705 -0.01051
O33 0.00545 0.00826 -0.00080
O34 -0.00268 0.00357 -0.00285
O35 0.00683 0.00586 -0.00453
O36 -0.00332 -0.00066 -0.00312
Ti1 0.01097 0.01627 -0.00544
Ti2 -0.01300 -0.02656 -0.01635
Ti3 0.01254 0.00232 -0.00265
Ti4 -0.00132 0.00901 -0.01127
Ti5 0.00797 -0.01616 0.01110
Ti6 -0.01819 0.00111 0.01015
Ge1 -0.01436 0.00071 0.01118
Ge2 -0.00665 -0.01327 -0.01076
Ge3 -0.00370 0.01041 -0.00913
Ge4 0.00721 -0.01538 0.01314
Sr1 0.00355 0.00560 0.01069
Sr2 0.00032 0.00131 -0.00400
Sr3 0.00344 -0.00496 -0.00452
Sr4 0.00123 -0.00001 -0.00489
Sr5 0.00502 0.00753 0.00199
Sr6 -0.00763 -0.01313 0.00580
Sr7 -0.00768 0.00148 -0.00267
Sr8 0.00236 0.01192 0.00470
Sr9 0.00393 -0.00583 -0.00178
Sr10 0.00917 0.00785 0.00326
Sr11 -0.00751 0.00068 -0.00137
Sr12 -0.00012 -0.00205 -0.00002
Ru1 0.05957 0.10062 0.05818
Ru2 0.00984 -0.00011 -0.00406

O3 moved by -0.00751 -0.01298 0.00000
O1 0.00671 -0.04432 0.00741
O2 -0.04025 -0.01680 0.00650
O3 0.14944 0.26122 0.15466
O4 -0.00710 0.01638 -0.01371
O5 0.01643 0.00269 -0.01296
O6 -0.02353 -0.04174 -0.04127
O7 -0.00181 -0.00080 -0.00350
O8 0.00449 -0.00407 -0.00747
O9 -0.00382 -0.00632 -0.00309
O10 -0.00155 -0.00755 0.00348
O11 -0.00353 0.00145 0.00089
O12 -0.00091 0.00528 0.00411
O13 -0.00147 0.00766 -0.00506
O14 0.00472 0.00390 -0.00484
O15 -0.00093 -0.00228 -0.00139
O16 -0.00036 -0.00769 0.00300
O17 -0.00442 -0.00461 0.00277
O18 -0.01850 -0.03403 -0.02758
O19 -0.00202 0.00251 -0.00647
O20 0.00324 0.00153 -0.00278
O21 -0.00221 0.00242 -0.00414
O22 -0.01280 0.01555 -0.02103
O23 -0.00774 0.00074 0.00191
O24 0.00152 0.00205 0.00119
O25 0.00798 -0.03416 0.01137
O26 0.00673 -0.00377 -0.00067
O27 -0.00494 -0.00767 -0.00052
O28 0.00267 -0.00432 0.00182
O29 0.02007 -0.00405 -0.02331
O30 -0.00097 0.00142 0.00180
O31 -0.00499 0.00246 0.00076
O32 -0.03334 -0.00830 0.01163
O33 -0.00371 -0.01036 -0.00169
O34 0.00047 0.00169 -0.00069
O35 -0.00524 -0.00453 0.00489
O36 0.00365 0.00256 0.00476
Ti1 -0.00888 -0.00780 0.01637
Ti2 0.01167 0.02344 0.01508
Ti3 -0.01244 -0.00685 0.00962
Ti4 0.00590 -0.01483 0.00841
Ti5 -0.00961 0.01961 -0.01275
Ti6 0.02270 0.00482 -0.01271
Ge1 0.01637 0.00117 -0.01252
Ge2 0.00546 0.01457 0.01170
Ge3 0.00595 -0.01218 0.00768
Ge4 -0.00804 0.01372 -0.01194
Sr1 -0.00268 -0.00524 -0.01207
Sr2 -0.00089 -0.00307 0.00494
Sr3 -0.00350 0.00646 0.00332
Sr4 0.00081 -0.00012 0.00715
Sr5 -0.00471 -0.00764 -0.00241
Sr6 0.00785 0.01440 -0.00562
Sr7 0.00568 0.00033 0.00327
Sr8 0.00013 -0.01183 -0.00231
Sr9 -0.00419 0.00426 0.00063
Sr10 -0.00992 -0.00591 -0.00246
Sr11 0.00557 -0.00256 0.00197
Sr12 0.00047 0.00058 0.00024
Ru1 -0.06045 -0.10787 -0.06383
Ru2 -0.00522 -0.00160 0.00737

O3 moved by -0.00503 0.00000 0.01413
O1 -0.00235 0.00690 -0.01041
O2 -0.00097 -0.00726 -0.01174
O3 -0.02629 -0.10029 -0.16700
O4 0.01483 -0.00572 0.01466
O5 -0.01249 0.01450 0.02195
O6 0.01801 0.02705 0.01196
O7 0.00225 -0.00178 0.00333
O8 -0.00193 0.00261 0.00481
O9 0.00034 0.00427 0.00702
O10 -0.00188 0.00287 -0.00180
O11 -0.00234 0.00025 0.00067
O12 -0.00414 -0.00128 -0.00022
O13 -0.00220 0.00160 0.00244
O14 -0.00038 0.00024 0.00379
O15 -0.00265 0.00060 0.00620
O16 -0.00098 0.00063 0.00099
O17 0.00306 -0.00050 -0.00025
O18 0.00804 0.01288 0.01044
O19 0.00292 -0.00016 0.00258
O20 -0.00561 -0.00032 0.00559
O21 0.00526 0.00210 0.00767
O22 0.01835 -0.00465 0.01977
O23 -0.00081 -0.00162 0.00068
O24 -0.00054 -0.00356 -0.00166
O25 -0.00298 0.00218 -0.00788
O26 -0.00035 0.00062 -0.00137
O27 -0.00068 0.00157 -0.00120
O28 -0.00175 -0.00011 0.00082
O29 -0.01356 0.02104 0.03252
O30 -0.00037 -0.00038 0.00046
O31 0.00017 -0.00161 -0.00002
O32 -0.00412 -0.00623 -0.00757
O33 -0.00035 -0.00035 -0.00285
O34 -0.00239 0.00364 -0.00200
O35 0.00322 0.00101 -0.00154
O36 0.00044 -0.00080 -0.00034
Ti1 -0.01027 -0.00124 0.02614
Ti2 -0.00605 -0.01205 -0.01152
Ti3 0.01296 -0.00235 -0.01025
Ti4 -0.00316 0.00532 -0.01188
Ti5 0.00118 -0.00092 0.00492
Ti6 0.00387 0.00359 0.00188
Ge1 0.00235 0.00072 0.00298
Ge2 -0.00309 -0.00473 -0.00708
Ge3 -0.00379 0.00732 -0.00937
Ge4 0.00070 -0.00342 0.00656
Sr1 -0.00074 0.00192 0.00258
Sr2 -0.00006 -0.00031 -0.00631
Sr3 0.00124 -0.00282 -0.00178
Sr4 0.00078 -0.00080 -0.00521
Sr5 0.00280 0.00780 -0.00089
Sr6 -0.00118 0.00011 0.00419
Sr7 -0.00357 0.00045 0.00038
Sr8 -0.00034 0.00117 0.00924
Sr9 0.00190 -0.00409 -0.00068
Sr10 0.00260 0.00049 0.00868
Sr11 -0.00317 -0.00021 0.00099
Sr12 -0.00032 -0.00063 -0.00171
Ru1 0.01055 0.03558 0.06530
Ru2 0.00999 -0.00081 -0.00773

O3 moved by 0.00503 0.00000 -0.01413
O1 -0.00038 -0.00572 0.00977
O2 0.00411 0.00418 0.00887
O3 0.02365 0.09307 0.16034
O4 -0.01341 0.00614 -0.01522
O5 0.01186 -0.01269 -0.02286
O6 -0.01805 -0.02416 -0.01079
O7 -0.00122 0.00002 -0.00297
O8 0.00327 -0.00145 -0.00482
O9 -0.00123 -0.00184 -0.00542
O10 0.00049 -0.00139 -0.00023
O11 -0.00298 0.00087 0.00118
O12 0.00162 0.00153 -0.00016
O13 -0.00126 0.00631 -0.00907
O14 0.00383 0.00271 -0.00673
O15 -0.00011 -0.00212 -0.00681
O16 0.00129 -0.00254 0.00064
O17 -0.00134 -0.00086 0.00055
O18 -0.01013 -0.01803 -0.01389
O19 -0.00113 0.00240 -0.00509
O20 0.00249 0.00129 -0.00410
O21 -0.00325 0.00118 -0.00465
O22 -0.02063 0.00436 -0.02009
O23 -0.00451 0.00049 0.00110
O24 -0.00088 0.00203 -0.00045
O25 0.00209 -0.00427 0.00949
O26 0.00165 -0.00177 0.00136
O27 0.00169 0.00019 0.00158
O28 0.00180 -0.00299 0.00058
O29 0.01264 -0.02285 -0.03226
O30 0.00197 -0.00020 -0.00103
O31 0.00184 -0.00167 0.00304
O32 0.00130 0.00533 0.00889
O33 0.00213 -0.00191 0.00033
O34 0.00029 0.00155 -0.00149
O35 -0.00154 0.00036 0.00194
O36 -0.00012 0.00275 0.00207
Ti1 0.01080 0.00698 -0.01832
Ti2 0.00449 0.00856 0.00986
Ti3 -0.01334 -0.00220 0.01746
Ti4 0.00786 -0.01134 0.00915
Ti5 -0.00268 0.00433 -0.00640
Ti6 0.00073 0.00250 -0.00436
Ge1 -0.00008 0.00100 -0.00458
Ge2 0.00205 0.00625 0.00821
Ge3 0.00599 -0.00903 0.00792
Ge4 -0.00176 0.00197 -0.00562
Sr1 0.00149 -0.00176 -0.00431
Sr2 -0.00041 -0.00139 0.00707
Sr3 -0.00136 0.00434 0.00063
Sr4 0.00123 0.00060 0.00749
Sr5 -0.00250 -0.00785 0.00074
Sr6 0.00151 0.00138 -0.00400
Sr7 0.00166 0.00131 0.00031
Sr8 0.00251 -0.00107 -0.00693
Sr9 -0.00201 0.00254 -0.00057
Sr10 -0.00323 0.00131 -0.00785
Sr11 0.00123 -0.00156 -0.00040
Sr12 0.00064 -0.00084 0.00194
Ru1 -0.00734 -0.03536 -0.06223
Ru2 -0.00530 -0.00098 0.01111

O4 moved by 0.00751 -0.01298 0.00000
O1 -0.00472 0.00338 -0.00401
O2 0.00298 -0.00078 -0.00112
O3 0.00855 0.01085 0.01331
O4 -0.16400 0.28487 -0.17080
O5 0.01169 -0.00244 -0.00256
O6 -0.00624 -0.03329 -0.00710
O7 -0.00237 0.00150 -0.00239
O8 0.00660 -0.00388 -0.00263
O9 -0.00162 -0.00071 -0.00062
O10 0.00503 -0.00761 -0.00071
O11 0.03787 -0.01255 -0.00862
O12 0.00337 0.00286 0.00001
O13 -0.00119 0.00492 -0.00380
O14 0.00522 0.00283 -0.00204
O15 -0.00059 -0.00700 -0.00135
O16 0.00027 -0.00241 0.00061
O17 -0.00423 -0.00502 0.00850
O18 0.00205 -0.00096 0.00369
O19 0.01947 -0.03272 0.02637
O20 -0.02286 0.00085 0.02035
O21 0.01153 0.01871 0.02111
O22 0.00233 0.00056 0.00545
O23 -0.00533 0.00166 0.00322
O24 0.00133 -0.00024 0.00243
O25 0.01953 -0.03997 0.03875
O26 0.00703 -0.00486 -0.00555
O27 0.00088 -0.00669 -0.00438
O28 0.00297 -0.00840 0.00528
O29 -0.00328 0.00026 0.00242
O30 0.00043 0.00182 -0.00022
O31 0.00080 0.00280 -0.00249
O32 -0.01073 0.00451 0.00385
O33 -0.00029 -0.00158 -0.00198
O34 0.00092 -0.00547 -0.00144
O35 -0.00533 -0.00213 0.00052
O36 -0.00949 -0.04381 -0.00884
Ti1 -0.00492 -0.00949 -0.00597
Ti2 0.00709 0.01509 0.01020
Ti3 -0.01232 0.00038 0.00888
Ti4 0.03862 -0.05867 0.02012
Ti5 -0.01193 0.02505 -0.01578
Ti6 0.01060 -0.00038 -0.00447
Ge1 -0.01346 0.00173 0.01067
Ge2 -0.00705 0.01428 -0.01139
Ge3 -0.00296 -0.01173 -0.00877
Ge4 0.00753 0.01213 0.01378
Sr1 0.00497 -0.00806 0.00273
Sr2 0.00161 -0.00569 0.00583
Sr3 -0.00039 0.00184 -0.00068
Sr4 -0.00564 -0.00048 -0.00185
Sr5 0.00120 -0.00096 -0.00558
Sr6 0.00397 0.00517 -0.00201
Sr7 -0.00027 0.00048 -0.00534
Sr8 -0.00436 -0.00080 0.00106
Sr9 -0.00820 0.01073 0.00486
Sr10 0.00391 -0.00574 0.00845
Sr11 0.00436 -0.00964 0.00285
Sr12 0.00422 0.00439 -0.00402
Ru1 0.06635 -0.09852 0.05527
Ru2 0.00846 -0.00096 -0.00214

O4 moved by -0.00751 0.01298 0.00000
O1 0.00198 -0.00196 0.00340
O2 0.00042 -0.00219 -0.00186
O3 -0.01211 -0.01863 -0.01994
O4 0.16521 -0.28380 0.16884
O5 -0.01233 0.00482 0.00220
O6 0.00607 0.03588 0.00824
O7 0.00339 -0.00322 0.00278
O8 -0.00536 0.00507 0.00261
O9 0.00068 0.00304 0.00226
O10 -0.00657 0.00909 -0.00136
O11 -0.04412 0.01380 0.01075
O12 -0.00595 -0.00266 -0.00042
O13 -0.00232 0.00302 -0.00279
O14 -0.00177 0.00013 -0.00090
O15 -0.00215 0.00565 0.00077
O16 0.00007 0.00052 0.00104
O17 0.00593 0.00370 -0.00815
O18 -0.00420 -0.00427 -0.00729
O19 -0.01808 0.03562 -0.02930
O20 0.02004 -0.00032 -0.01860
O21 -0.00926 -0.01581 -0.01787
O22 -0.00488 -0.00080 -0.00586
O23 0.00000 -0.00277 -0.00141
O24 -0.00273 -0.00122 -0.00447
O25 -0.02025 0.03729 -0.03654
O26 -0.00566 0.00369 0.00553
O27 0.00017 0.00843 0.00479
O28 -0.00282 0.00516 -0.00383
O29 0.00262 -0.00262 -0.00290
O30 0.00123 -0.00237 -0.00031
O31 0.00123 -0.00613 0.00551
O32 0.00769 -0.00513 -0.00268
O33 0.00209 -0.00062 -0.00056
O34 -0.00299 0.01079 -0.00208
O35 0.00703 0.00349 -0.00013
O36 0.01019 0.04654 0.01083
Ti1 0.00464 0.01415 0.01332
Ti2 -0.00851 -0.01850 -0.01176
Ti3 0.01205 -0.00502 -0.00170
Ti4 -0.03797 0.05933 -0.02939
Ti5 0.01029 -0.02147 0.01405
Ti6 -0.00603 0.00641 0.00194
Ge1 0.01582 0.00007 -0.01227
Ge2 0.00609 -0.01293 0.01260
Ge3 0.00516 0.00992 0.00725
Ge4 -0.00867 -0.01369 -0.01283
Sr1 -0.00411 0.00794 -0.00359
Sr2 -0.00185 0.00353 -0.00567
Sr3 0.00027 -0.00029 -0.00050
Sr4 0.00771 0.00035 0.00419
Sr5 -0.00067 0.00122 0.00482
Sr6 -0.00359 -0.00368 0.00220
Sr7 -0.00167 0.00134 0.00600
Sr8 0.00642 0.00096 0.00126
Sr9 0.00808 -0.01230 -0.00608
Sr10 -0.00466 0.00786 -0.00707
Sr11 -0.00666 0.00767 -0.00226
Sr12 -0.00396 -0.00588 0.00425
Ru1 -0.05686 0.09268 -0.04457
Ru2 -0.00384 -0.00086 0.00545

O4 moved by 0.00751 0.01298 0.00000
O1 0.00075 0.00088 0.00334
O2 0.00300 -0.00177 -0.00106
O3 -0.00191 -0.01525 -0.00119
O4 0.01521 -0.18072 0.08513
O5 -0.00283 -0.00445 0.00410
O6 -0.00072 0.02971 0.00271
O7 0.00202 0.00024 0.00277
O8 -0.00246 0.00307 0.00176
O9 0.00156 0.00407 0.00163
O10 0.00060 0.00640 -0.00140
O11 -0.00938 -0.00651 0.00537
O12 -0.00003 -0.00120 -0.00007
O13 -0.00002 0.00229 -0.00322
O14 0.00261 0.00117 -0.00067
O15 -0.00180 0.00218 0.00003
O16 -0.00013 0.00027 0.00021
O17 0.00293 0.00148 -0.00390
O18 -0.00196 -0.00276 -0.00335
O19 -0.00881 0.01750 -0.01450
O20 0.00977 0.00884 -0.02788
O21 0.00361 -0.00994 0.00892
O22 -0.00049 -0.00151 0.00076
O23 -0.00176 -0.00118 0.00059
O24 -0.00134 -0.00046 -0.00231
O25 -0.01886 0.01497 -0.01582
O26 -0.00333 0.00236 0.00354
O27 0.00023 0.00347 0.00099
O28 -0.00169 0.00300 -0.00352
O29 0.00211 -0.00173 -0.00163
O30 0.00030 -0.00229 -0.00165
O31 0.00206 -0.00389 0.00154
O32 -0.00113 0.00151 -0.00768
O33 0.00225 0.00044 -0.00154
O34 0.00095 0.00992 -0.00204
O35 0.00580 0.00542 -0.00050
O36 0.00039 0.04208 0.00556
Ti1 -0.00131 0.00647 0.00360
Ti2 -0.00736 -0.01651 -0.00855
Ti3 0.00086 -0.00270 0.00172
Ti4 0.00512 0.04058 -0.01450
Ti5 0.00604 -0.01050 0.00744
Ti6 -0.00204 0.00470 0.00324
Ge1 0.00208 0.00089 -0.00267
Ge2 0.00359 -0.00608 0.00615
Ge3 0.00025 0.00106 -0.00129
Ge4 -0.00721 -0.01304 -0.00877
Sr1 -0.00559 0.00384 -0.00253
Sr2 0.00405 0.00386 -0.00273
Sr3 -0.00020 -0.00081 -0.00101
Sr4 0.00179 0.00090 0.00125
Sr5 0.00022 0.00146 0.00169
Sr6 -0.00222 -0.00320 0.00195
Sr7 -0.00021 0.00227 0.00304
Sr8 0.00171 0.00102 0.00070
Sr9 0.00628 -0.00570 -0.00324
Sr10 0.00289 0.00730 -0.00316
Sr11 -0.00521 0.00055 0.00062
Sr12 -0.00240 -0.00581 0.00293
Ru1 0.00694 0.06265 -0.02831
Ru2 -0.00555 -0.00081 0.00733

O4 moved by -0.00751 -0.01298 0.00000
O1 -0.00351 0.00057 -0.00391
O2 0.00044 -0.00118 -0.00187
O3 -0.00154 0.00726 -0.00523
O4 -0.01375 0.18066 -0.08564
O5 0.00212 0.00687 -0.00462
O6 0.00088 -0.02736 -0.00150
O7 -0.00099 -0.00197 -0.00246
O8 0.00384 -0.00193 -0.00182
O9 -0.00247 -0.00173 -0.00002
O10 -0.00191 -0.00499 -0.00065
O11 0.00450 0.00738 -0.00362
O12 -0.00248 0.00146 -0.00035
O13 -0.00354 0.00569 -0.00337
O14 0.00084 0.00180 -0.00234
O15 -0.00095 -0.00365 -0.00066
O16 0.00046 -0.00220 0.00149
O17 -0.00121 -0.00282 0.00425
O18 -0.00012 -0.00243 -0.00015
O19 0.01066 -0.01522 0.01200
O20 -0.01287 -0.00797 0.02925
O21 -0.00138 0.01338 -0.00557
O22 -0.00201 0.00125 -0.00112
O23 -0.00362 0.00008 0.00127
O24 -0.00010 -0.00105 0.00022
O25 0.01809 -0.01725 0.01751
O26 0.00462 -0.00353 -0.00353
O27 0.00084 -0.00171 -0.00062
O28 0.00185 -0.00619 0.00488
O29 -0.00279 -0.00059 0.00118
O30 0.00134 0.00178 0.00114
O31 -0.00005 0.00065 0.00147
O32 -0.00194 -0.00247 0.00945
O33 -0.00049 -0.00268 -0.00094
O34 -0.00312 -0.00470 -0.00150
O35 -0.00411 -0.00411 0.00087
O36 -0.00018 -0.03941 -0.00385
Ti1 0.00094 -0.00190 0.00357
Ti2 0.00585 0.01323 0.00710
Ti3 -0.00114 -0.00191 0.00559
Ti4 -0.00203 -0.04529 0.01009
Ti5 -0.00757 0.01396 -0.00903
Ti6 0.00681 0.00132 -0.00597
Ge1 -0.00005 0.00081 0.00127
Ge2 -0.00468 0.00763 -0.00511
Ge3 0.00193 -0.00293 -0.00022
Ge4 0.00619 0.01158 0.00974
Sr1 0.00684 -0.00375 0.00175
Sr2 -0.00450 -0.00575 0.00338
Sr3 0.00011 0.00237 -0.00018
Sr4 0.00016 -0.00107 0.00103
Sr5 0.00027 -0.00114 -0.00247
Sr6 0.00253 0.00472 -0.00179
Sr7 -0.00170 -0.00050 -0.00245
Sr8 0.00036 -0.00082 0.00159
Sr9 -0.00642 0.00423 0.00204
Sr10 -0.00340 -0.00557 0.00412
Sr11 0.00247 -0.00294 0.00008
Sr12 0.00274 0.00435 -0.00267
Ru1 -0.00125 -0.06130 0.03282
Ru2 0.01018 -0.00101 -0.00401

O4 moved by -0.00503 0.00000 0.01413
O1 -0.00051 0.00268 -0.00113
O2 0.00206 -0.00098 -0.00137
O3 0.01244 -0.00026 0.01167
O4 -0.02831 0.10437 -0.17079
O5 -0.00146 0.00762 -0.01006
O6 -0.00273 -0.00433 -0.00838
O7 0.00079 0.00207 -0.00130
O8 0.00327 0.00060 -0.00136
O9 -0.00125 0.00001 0.00030
O10 -0.00249 0.00054 -0.00241
O11 -0.00923 0.00877 -0.00998
O12 -0.00212 0.00001 -0.00160
O13 -0.00449 0.00533 -0.00312
O14 0.00380 0.00264 -0.00234
O15 -0.00267 -0.00280 -0.00092
O16 -0.00080 -0.00102 0.00505
O17 -0.00214 -0.00249 0.00495
O18 0.00107 -0.00114 0.00195
O19 0.01032 -0.01519 0.01140
O20 -0.01880 -0.02195 0.03555
O21 0.02119 0.00673 0.02154
O22 0.00287 -0.00057 0.00593
O23 -0.00391 0.00056 0.00528
O24 0.00071 0.00016 0.00174
O25 0.01866 -0.02338 0.00840
O26 0.00316 -0.00068 -0.00128
O27 -0.00094 -0.00056 0.00005
O28 0.00078 -0.00647 0.00934
O29 -0.00318 -0.00051 0.00458
O30 -0.00015 0.00051 0.00392
O31 -0.00076 -0.00169 0.00242
O32 -0.00204 -0.01030 0.01080
O33 0.00036 -0.00135 -0.00071
O34 -0.00216 0.00153 -0.00296
O35 0.00001 -0.00070 -0.00098
O36 -0.00114 -0.00360 -0.00995
Ti1 -0.00574 -0.00490 -0.00633
Ti2 0.00127 0.00119 0.00604
Ti3 -0.00007 -0.00248 0.00842
Ti4 0.00376 -0.01825 0.03952
Ti5 -0.00556 0.01160 -0.01213
Ti6 0.00873 0.00351 -0.01084
Ge1 0.00303 0.00144 0.00096
Ge2 -0.00282 0.00577 -0.00599
Ge3 -0.00420 -0.00927 -0.00849
Ge4 0.00024 0.00126 0.00529
Sr1 0.00108 -0.00060 0.00750
Sr2 0.00169 -0.00728 0.00145
Sr3 -0.00057 0.00043 -0.00222
Sr4 -0.00161 0.00044 0.00179
Sr5 0.00089 0.00020 -0.00562
Sr6 0.00166 0.00268 -0.00052
Sr7 -0.00121 0.00151 -0.00609
Sr8 -0.00174 -0.00014 0.00123
Sr9 -0.00175 -0.00001 0.00327
Sr10 -0.00017 -0.00187 0.00075
Sr11 -0.00048 -0.00080 0.00755
Sr12 0.00153 0.00293 -0.00046
Ru1 -0.00167 -0.03209 0.07011
Ru2 0.01350 0.00054 -0.00951

O4 moved by 0.00503 0.00000 -0.01413
O1 -0.00223 -0.00117 0.00047
O2 0.00139 -0.00196 -0.00162
O3 -0.01570 -0.00751 -0.01818
O4 0.02983 -0.10391 0.17083
O5 0.00088 -0.00528 0.00961
O6 0.00285 0.00754 0.00977
O7 0.00025 -0.00386 0.00172
O8 -0.00194 0.00052 0.00138
O9 0.00036 0.00240 0.00137
O10 0.00115 0.00092 0.00034
O11 0.00446 -0.00784 0.01160
O12 -0.00039 0.00028 0.00117
O13 0.00105 0.00261 -0.00346
O14 -0.00035 0.00031 -0.00061
O15 -0.00005 0.00130 0.00035
O16 0.00114 -0.00097 -0.00337
O17 0.00385 0.00115 -0.00459
O18 -0.00316 -0.00405 -0.00547
O19 -0.00852 0.01746 -0.01401
O20 0.01588 0.02339 -0.03455
O21 -0.01939 -0.00345 -0.01854
O22 -0.00540 0.00033 -0.00633
O23 -0.00147 -0.00168 -0.00345
O24 -0.00214 -0.00167 -0.00381
O25 -0.01939 0.02079 -0.00682
O26 -0.00182 -0.00045 0.00122
O27 0.00196 0.00232 0.00028
O28 -0.00069 0.00337 -0.00789
O29 0.00253 -0.00185 -0.00497
O30 0.00178 -0.00101 -0.00442
O31 0.00272 -0.00154 0.00054
O32 -0.00109 0.00890 -0.00888
O33 0.00140 -0.00092 -0.00183
O34 0.00009 0.00357 -0.00055
O35 0.00168 0.00202 0.00134
O36 0.00140 0.00511 0.01162
Ti1 0.00535 0.00939 0.01354
Ti2 -0.00286 -0.00467 -0.00777
Ti3 -0.00034 -0.00207 -0.00121
Ti4 -0.00058 0.01442 -0.04320
Ti5 0.00402 -0.00815 0.01055
Ti6 -0.00388 0.00255 0.00815
Ge1 -0.00097 0.00023 -0.00221
Ge2 0.00176 -0.00422 0.00697
Ge3 0.00642 0.00753 0.00696
Ge4 -0.00123 -0.00266 -0.00408
Sr1 -0.00042 0.00037 -0.00830
Sr2 -0.00191 0.00513 -0.00134
Sr3 0.00046 0.00112 0.00102
Sr4 0.00359 -0.00065 0.00043
Sr5 -0.00042 0.00012 0.00472
Sr6 -0.00136 -0.00120 0.00078
Sr7 -0.00070 0.00024 0.00671
Sr8 0.00373 0.00034 0.00107
Sr9 0.00164 -0.00150 -0.00447
Sr10 -0.00057 0.00398 0.00100
Sr11 -0.00156 -0.00113 -0.00682
Sr12 -0.00119 -0.00438 0.00064
Ru1 0.00710 0.03242 -0.06625
Ru2 -0.00900 -0.00236 0.01281

O5 moved by 0.00751 -0.01298 0.00000
O1 -0.00042 -0.00206 -0.00049
O2 -0.00193 -0.00139 -0.00092
O3 -0.00021 -0.01317 -0.02162
O4 0.01337 -0.00282 -0.00222
O5 -0.16631 0.08120 0.08364
O6 0.00268 0.01090 0.00615
O7 0.00398 -0.00219 0.00101
O8 -0.00303 0.00034 -0.00012
O9 -0.00117 -0.00032 0.00137
O10 -0.00309 0.00124 -0.00085
O11 0.00011 -0.00244 0.00091
O12 -0.00207 0.01217 0.00549
O13 -0.01300 0.00644 0.00614
O14 0.02199 0.00293 -0.01725
O15 -0.00067 -0.01457 -0.02840
O16 -0.00200 0.00183 -0.00329
O17 0.00204 -0.00272 -0.00355
O18 -0.00246 -0.00411 -0.00367
O19 0.00217 -0.00355 -0.00117
O20 0.00122 -0.00139 0.00125
O21 0.00438 0.00284 0.00220
O22 -0.00238 0.00301 -0.00385
O23 0.00160 -0.00013 0.00009
O24 -0.00017 -0.00212 -0.00324
O25 -0.01032 0.00299 0.00483
O26 -0.00007 -0.00293 0.00374
O27 -0.00017 -0.00050 0.00068
O28 0.00076 -0.00352 0.00147
O29 -0.00092 -0.00279 -0.00155
O30 0.00134 -0.00081 -0.00096
O31 0.00339 -0.00290 0.00364
O32 0.01831 0.01045 -0.01860
O33 0.00523 0.00099 0.00273
O34 0.03490 -0.01767 0.00313
O35 0.00671 -0.00435 0.00035
O36 0.00203 -0.00518 0.00059
Ti1 0.00674 0.00872 0.01122
Ti2 -0.00198 -0.00387 -0.00382
Ti3 0.03908 -0.03193 -0.01005
Ti4 -0.00579 0.00573 -0.00448
Ti5 0.00031 0.00262 -0.00017
Ti6 -0.00957 0.00074 0.00451
Ge1 0.00148 -0.00107 -0.00503
Ge2 0.00668 0.00868 0.00880
Ge3 -0.00829 -0.00226 0.00534
Ge4 -0.00890 0.01140 -0.00958
Sr1 0.00292 0.00345 -0.00126
Sr2 0.00214 -0.00624 -0.00224
Sr3 -0.00067 0.00160 -0.00058
Sr4 0.00211 -0.00160 0.00265
Sr5 0.00167 -0.00375 0.00579
Sr6 0.00107 -0.00052 0.00059
Sr7 -0.00140 0.00183 0.00060
Sr8 0.00474 -0.00624 -0.00283
Sr9 0.00701 0.00149 -0.00335
Sr10 -0.00318 0.00511 0.00026
Sr11 -0.00778 -0.00253 -0.00254
Sr12 -0.00357 0.00447 0.00270
Ru1 0.05799 -0.04109 -0.01374
Ru2 0.00139 0.00160 -0.00046

O5 moved by -0.00751 0.01298 0.00000
O1 -0.00233 0.00358 -0.00007
O2 0.00541 -0.00158 -0.00203
O3 -0.00291 0.00550 0.01531
O4 -0.01227 0.00351 0.00175
O5 0.16495 -0.07823 -0.08371
O6 -0.00272 -0.00789 -0.00478
O7 -0.00295 0.00042 -0.00064
O8 0.00437 0.00082 0.00009
O9 0.00025 0.00266 0.00020
O10 0.00168 0.00021 -0.00122
O11 -0.00554 0.00347 0.00091
O12 -0.00088 -0.01215 -0.00597
O13 0.00959 0.00102 -0.01226
O14 -0.01846 -0.00005 0.01425
O15 -0.00211 0.01310 0.02758
O16 0.00234 -0.00375 0.00495
O17 -0.00034 0.00137 0.00391
O18 0.00037 -0.00106 0.00016
O19 -0.00039 0.00581 -0.00137
O20 -0.00419 0.00239 0.00014
O21 -0.00241 0.00043 0.00080
O22 -0.00016 -0.00326 0.00346
O23 -0.00693 -0.00099 0.00171
O24 -0.00123 0.00061 0.00115
O25 0.00945 -0.00543 -0.00315
O26 0.00141 0.00181 -0.00372
O27 0.00119 0.00225 -0.00026
O28 -0.00065 0.00029 0.00006
O29 0.00017 0.00039 0.00128
O30 0.00033 0.00030 0.00048
O31 -0.00139 -0.00040 -0.00063
O32 -0.02144 -0.01170 0.02008
O33 -0.00345 -0.00320 -0.00522
O34 -0.03641 0.02269 -0.00669
O35 -0.00498 0.00577 0.00000
O36 -0.00169 0.00715 0.00107
Ti1 -0.00707 -0.00427 -0.00418
Ti2 0.00042 0.00044 0.00230
Ti3 -0.03684 0.02805 0.01537
Ti4 0.01053 -0.01185 0.00197
Ti5 -0.00193 0.00094 -0.00156
Ti6 0.01416 0.00526 -0.00715
Ge1 0.00078 0.00296 0.00363
Ge2 -0.00773 -0.00725 -0.00775
Ge3 0.01055 0.00052 -0.00681
Ge4 0.00789 -0.01294 0.01060
Sr1 -0.00253 -0.00277 0.00049
Sr2 -0.00283 0.00457 0.00301
Sr3 0.00056 -0.00005 -0.00062
Sr4 -0.00003 0.00145 -0.00036
Sr5 -0.00112 0.00402 -0.00676
Sr6 -0.00078 0.00191 -0.00039
Sr7 -0.00055 -0.00005 0.00004
Sr8 -0.00261 0.00647 0.00532
Sr9 -0.00720 -0.00387 0.00220
Sr10 0.00276 -0.00345 0.00046
Sr11 0.00587 0.00073 0.00315
Sr12 0.00389 -0.00594 -0.00245
Ru1 -0.05490 0.04242 0.01812
Ru2 0.00302 -0.00315 0.00365

O5 moved by 0.00751 0.01298 0.00000
O1 -0.00204 0.00205 0.00017
O2 0.00105 0.00050 0.00204
O3 -0.01147 -0.00933 -0.00070
O4 -0.00240 -0.00494 0.00386
O5 -0.16255 -0.07670 0.07929
O6 0.02457 0.01449 0.00157
O7 0.00384 -0.00202 0.00156
O8 0.00096 0.00276 0.00238
O9 0.00104 0.00482 0.00140
O10 0.00080 0.00724 -0.00172
O11 0.00247 0.00588 0.00094
O12 0.03489 0.02095 0.00319
O13 -0.00224 0.01825 -0.03069
O14 0.01957 0.00133 -0.01512
O15 -0.01301 -0.00386 0.00722
O16 0.00005 0.00019 -0.00031
O17 0.00037 0.00015 -0.00044
O18 -0.00073 -0.00096 -0.00120
O19 0.00030 0.00214 -0.00033
O20 -0.00438 0.00060 0.00129
O21 0.00383 0.00252 0.00204
O22 -0.00084 0.00096 -0.00208
O23 0.00173 -0.00103 0.00022
O24 -0.00101 -0.00282 -0.00348
O25 0.00097 0.00031 -0.00725
O26 -0.00128 -0.00063 -0.00011
O27 0.00094 0.00260 -0.00040
O28 -0.00201 0.00152 -0.00218
O29 0.00013 -0.00016 -0.00213
O30 -0.00018 -0.00284 -0.00276
O31 0.00542 -0.00436 0.00536
O32 0.02190 -0.00835 -0.01534
O33 0.00331 0.00006 0.00017
O34 -0.00397 -0.00733 0.00319
O35 0.00487 0.00467 -0.00004
O36 -0.00159 0.00141 0.00101
Ti1 0.00159 0.00196 0.00402
Ti2 -0.00984 -0.01447 -0.00804
Ti3 0.04008 0.02147 -0.00848
Ti4 0.00182 -0.00227 -0.00361
Ti5 0.00344 -0.00249 0.00496
Ti6 -0.00935 0.00548 0.00524
Ge1 -0.00619 -0.01031 -0.01008
Ge2 0.00043 -0.00069 0.00013
Ge3 -0.00736 0.00091 0.00412
Ge4 -0.00135 0.00007 -0.00184
Sr1 0.00653 -0.00205 -0.00212
Sr2 0.00090 0.00486 -0.00265
Sr3 -0.00074 -0.00017 -0.00072
Sr4 -0.00145 -0.00450 0.00356
Sr5 0.00217 0.00226 0.00346
Sr6 -0.00154 -0.00344 0.00148
Sr7 -0.00142 0.00073 0.00041
Sr8 0.00424 0.00560 -0.00255
Sr9 0.00310 -0.00497 -0.00006
Sr10 0.00029 0.00223 0.00041
Sr11 -0.00821 0.00202 -0.00261
Sr12 0.00076 0.00026 0.00058
Ru1 0.04936 0.03672 -0.02515
Ru2 0.00941 -0.00927 0.00884

O5 moved by -0.00751 -0.01298 0.00000
O1 -0.00071 -0.00056 -0.00075
O2 0.00237 -0.00347 -0.00497
O3 0.00788 0.00138 -0.00583
O4 0.00414 0.00547 -0.00442
O5 0.16163 0.07866 -0.07985
O6 -0.02511 -0.01169 -0.00027
O7 -0.00283 0.00028 -0.00121
O8 0.00042 -0.00159 -0.00246
O9 -0.00197 -0.00245 0.00020
O10 -0.00224 -0.00574 -0.00035
O11 -0.00776 -0.00480 0.00088
O12 -0.03672 -0.02045 -0.00361
O13 -0.00121 -0.01040 0.02391
O14 -0.01615 0.00169 0.01217
O15 0.01028 0.00267 -0.00747
O16 0.00031 -0.00214 0.00202
O17 0.00131 -0.00144 0.00088
O18 -0.00136 -0.00423 -0.00232
O19 0.00150 0.00014 -0.00223
O20 0.00133 0.00037 0.00014
O21 -0.00183 0.00074 0.00096
O22 -0.00171 -0.00121 0.00165
O23 -0.00709 -0.00009 0.00158
O24 -0.00043 0.00133 0.00143
O25 -0.00191 -0.00271 0.00910
O26 0.00263 -0.00050 0.00009
O27 0.00011 -0.00082 0.00083
O28 0.00208 -0.00466 0.00361
O29 -0.00080 -0.00222 0.00173
O30 0.00183 0.00230 0.00223
O31 -0.00343 0.00107 -0.00231
O32 -0.02503 0.00755 0.01697
O33 -0.00156 -0.00230 -0.00270
O34 0.00142 0.01276 -0.00675
O35 -0.00329 -0.00327 0.00042
O36 0.00193 0.00057 0.00069
Ti1 -0.00190 0.00263 0.00320
Ti2 0.00841 0.01109 0.00656
Ti3 -0.03845 -0.02682 0.01405
Ti4 0.00283 -0.00375 0.00100
Ti5 -0.00503 0.00597 -0.00668
Ti6 0.01404 0.00061 -0.00789
Ge1 0.00843 0.01204 0.00852
Ge2 -0.00158 0.00203 0.00088
Ge3 0.00965 -0.00261 -0.00560
Ge4 0.00038 -0.00172 0.00297
Sr1 -0.00606 0.00263 0.00130
Sr2 -0.00155 -0.00660 0.00332
Sr3 0.00062 0.00171 -0.00046
Sr4 0.00349 0.00432 -0.00123
Sr5 -0.00166 -0.00195 -0.00431
Sr6 0.00189 0.00493 -0.00132
Sr7 -0.00051 0.00104 0.00022
Sr8 -0.00218 -0.00541 0.00500
Sr9 -0.00332 0.00247 -0.00109
Sr10 -0.00081 -0.00047 0.00041
Sr11 0.00639 -0.00377 0.00326
Sr12 -0.00041 -0.00177 -0.00037
Ru1 -0.04584 -0.03430 0.02967
Ru2 -0.00487 0.00749 -0.00550

O5 moved by -0.00503 0.00000 0.01413
O1 -0.00179 0.00278 -0.00053
O2 0.00571 -0.00065 -0.00405
O3 -0.00337 0.01854 0.02289
O4 -0.00032 0.00665 -0.01019
O5 0.26342 -0.00146 -0.24555
O6 -0.01450 -0.01500 -0.01156
O7 -0.00388 0.00191 -0.00170
O8 0.00533 0.00150 -0.00203
O9 -0.00110 -0.00139 -0.00088
O10 -0.00032 -0.00324 -0.00204
O11 -0.00641 -0.00075 -0.00041
O12 -0.01601 -0.01838 -0.01554
O13 -0.00170 -0.02885 0.03344
O14 -0.03460 0.00018 0.02622
O15 -0.00393 0.02862 0.03634
O16 0.00332 -0.00446 0.00886
O17 -0.00192 0.00145 0.00798
O18 0.00036 -0.00096 0.00107
O19 0.00035 0.00605 -0.00278
O20 0.00068 0.00012 -0.00088
O21 -0.00310 -0.00082 0.00069
O22 -0.00092 -0.00338 0.00757
O23 -0.00681 -0.00055 0.00862
O24 -0.00119 0.00151 0.00549
O25 -0.00233 -0.00999 0.01020
O26 0.00216 -0.00049 -0.00163
O27 0.00076 0.00071 0.00082
O28 0.00241 -0.00553 0.00547
O29 -0.00344 -0.00071 0.00753
O30 0.00216 0.00298 0.00601
O31 -0.00278 0.00231 -0.00228
O32 -0.05003 -0.00064 0.02556
O33 -0.00291 -0.00445 -0.00457
O34 -0.01340 0.01824 -0.01824
O35 -0.00378 0.00105 -0.00118
O36 -0.00013 0.00424 -0.00057
Ti1 -0.00721 -0.00957 -0.01097
Ti2 0.00471 0.00790 0.01046
Ti3 -0.05161 0.00507 0.05414
Ti4 0.00678 -0.00950 0.00663
Ti5 -0.00443 0.00914 -0.01245
Ti6 0.02093 0.00277 -0.01908
Ge1 0.00431 0.00745 0.00991
Ge2 -0.01053 -0.01173 -0.01209
Ge3 0.01636 -0.00067 -0.01379
Ge4 0.00515 -0.00758 0.01016
Sr1 -0.00411 -0.00100 0.00825
Sr2 -0.00867 -0.00051 0.00400
Sr3 0.00058 0.00105 -0.00217
Sr4 0.00312 0.00464 -0.00109
Sr5 -0.00035 0.00247 -0.01506
Sr6 0.00060 0.00464 -0.00123
Sr7 -0.00121 -0.00025 -0.00168
Sr8 -0.00525 0.00147 0.00458
Sr9 -0.00606 -0.00051 0.00794
Sr10 0.00300 -0.00476 0.00031
Sr11 0.00732 -0.00190 0.00679
Sr12 0.00419 -0.00599 -0.00103
Ru1 -0.07644 -0.00293 0.08931
Ru2 -0.00719 0.01314 -0.01008

O5 moved by 0.00503 0.00000 -0.01413
O1 -0.00097 -0.00120 -0.00015
O2 -0.00221 -0.00230 0.00101
O3 0.00056 -0.02556 -0.02914
O4 0.00233 -0.00630 0.00958
O5 -0.26347 0.00435 0.24547
O6 0.01420 0.01778 0.01282
O7 0.00496 -0.00370 0.00209
O8 -0.00401 -0.00033 0.00206
O9 0.00018 0.00378 0.00255
O10 -0.00108 0.00468 -0.00002
O11 0.00104 0.00184 0.00222
O12 0.01307 0.01855 0.01545
O13 -0.00180 0.03739 -0.04061
O14 0.03857 0.00280 -0.02970
O15 0.00108 -0.03081 -0.03753
O16 -0.00300 0.00255 -0.00722
O17 0.00365 -0.00284 -0.00774
O18 -0.00243 -0.00417 -0.00455
O19 0.00143 -0.00384 0.00032
O20 -0.00379 0.00086 0.00247
O21 0.00512 0.00413 0.00240
O22 -0.00157 0.00317 -0.00801
O23 0.00149 -0.00056 -0.00678
O24 -0.00018 -0.00307 -0.00765
O25 0.00125 0.00747 -0.00859
O26 -0.00085 -0.00061 0.00159
O27 0.00025 0.00103 -0.00046
O28 -0.00239 0.00247 -0.00409
O29 0.00276 -0.00162 -0.00791
O30 -0.00053 -0.00353 -0.00653
O31 0.00479 -0.00559 0.00526
O32 0.04654 -0.00060 -0.02434
O33 0.00468 0.00219 0.00202
O34 0.01091 -0.01304 0.01507
O35 0.00542 0.00027 0.00156
O36 0.00050 -0.00228 0.00223
Ti1 0.00672 0.01381 0.01808
Ti2 -0.00627 -0.01129 -0.01209
Ti3 0.06054 -0.00971 -0.05198
Ti4 -0.00214 0.00355 -0.00949
Ti5 0.00289 -0.00570 0.01100
Ti6 -0.01632 0.00325 0.01651
Ge1 -0.00211 -0.00567 -0.01128
Ge2 0.00958 0.01328 0.01316
Ge3 -0.01433 -0.00104 0.01236
Ge4 -0.00614 0.00604 -0.00900
Sr1 0.00470 0.00123 -0.00906
Sr2 0.00774 -0.00120 -0.00371
Sr3 -0.00071 0.00048 0.00098
Sr4 -0.00110 -0.00488 0.00332
Sr5 0.00093 -0.00216 0.01410
Sr6 -0.00037 -0.00330 0.00149
Sr7 -0.00073 0.00202 0.00232
Sr8 0.00773 -0.00122 -0.00150
Sr9 0.00587 -0.00139 -0.00905
Sr10 -0.00337 0.00637 0.00049
Sr11 -0.00938 0.00007 -0.00624
Sr12 -0.00389 0.00458 0.00119
Ru1 0.07169 0.00455 -0.08032
Ru2 0.01191 -0.01507 0.01346

O6 moved by 0.00751 -0.01298 0.00000
O1 -0.00188 -0.00252 0.00078
O2 -0.00212 -0.00466 0.00188
O3 -0.02169 -0.02162 -0.02423
O4 0.00270 -0.02942 0.00438
O5 -0.00612 0.00569 0.00518
O6 0.00997 0.17716 0.08142
O7 0.00162 0.01016 0.00570
O8 0.01078 -0.00754 -0.02617
O9 -0.01185 -0.01785 -0.01429
O10 -0.00142 -0.03904 0.00303
O11 0.00270 -0.00413 0.00016
O12 -0.00003 -0.00669 -0.00033
O13 -0.00225 0.00248 -0.00308
O14 0.00206 0.00194 -0.00083
O15 0.00083 0.00194 -0.00032
O16 -0.00004 0.00286 -0.00255
O17 0.00103 -0.00028 0.00034
O18 -0.00234 -0.00830 -0.00676
O19 0.00445 -0.00337 -0.00055
O20 -0.00280 -0.00110 0.00249
O21 0.00280 0.00122 0.00390
O22 -0.00220 -0.00044 -0.00172
O23 -0.00145 0.00015 -0.00010
O24 -0.00019 0.00045 -0.00023
O25 0.00149 0.00854 0.00610
O26 0.00182 -0.00052 0.00080
O27 0.00270 0.00043 0.00390
O28 -0.00037 -0.00168 -0.00013
O29 0.00000 -0.00286 -0.00249
O30 -0.00052 -0.00459 -0.00485
O31 0.00283 -0.00343 0.00136
O32 0.00800 -0.00628 -0.01817
O33 0.00240 0.00160 -0.00068
O34 -0.00039 0.00422 -0.00173
O35 -0.00846 0.00527 0.00464
O36 0.00129 -0.00547 0.00046
Ti1 0.00788 0.01545 0.01199
Ti2 0.01301 -0.02283 0.00034
Ti3 0.00209 -0.00301 0.00113
Ti4 -0.00580 0.01334 -0.01015
Ti5 -0.00178 -0.00101 -0.00251
Ti6 -0.00649 0.00168 0.00765
Ge1 -0.00535 0.01321 -0.00996
Ge2 -0.00914 0.00038 0.00757
Ge3 0.00069 -0.00370 -0.00037
Ge4 0.00150 -0.00082 -0.00271
Sr1 0.00641 0.00543 -0.00336
Sr2 0.00265 -0.00817 -0.00032
Sr3 0.00100 -0.00016 0.00258
Sr4 -0.00127 0.00507 0.00403
Sr5 0.00045 -0.00162 0.00235
Sr6 0.00382 -0.00501 -0.00562
Sr7 -0.00111 0.00227 -0.00008
Sr8 0.00182 -0.00137 0.00067
Sr9 -0.00647 -0.00481 -0.00322
Sr10 -0.00324 0.00600 0.00200
Sr11 -0.00460 -0.00345 -0.00047
Sr12 0.00118 -0.00140 0.00069
Ru1 0.00238 -0.06288 -0.02544
Ru2 0.00705 0.00510 0.00582

O6 moved by -0.00751 0.01298 0.00000
O1 -0.00086 0.00402 -0.00140
O2 0.00555 0.00172 -0.00481
O3 0.01832 0.01395 0.01782
O4 -0.00087 0.03065 -0.00477
O5 0.00524 -0.00346 -0.00564
O6 -0.01072 -0.17419 -0.08078
O7 -0.00037 -0.01204 -0.00505
O8 -0.00941 0.00872 0.02588
O9 0.01098 0.02015 0.01592
O10 -0.00012 0.03977 -0.00507
O11 -0.00803 0.00525 0.00166
O12 -0.00260 0.00688 -0.00013
O13 -0.00131 0.00548 -0.00349
O14 0.00138 0.00099 -0.00215
O15 -0.00358 -0.00341 -0.00030
O16 0.00037 -0.00480 0.00423
O17 0.00070 -0.00104 0.00000
O18 0.00025 0.00311 0.00322
O19 -0.00266 0.00562 -0.00200
O20 -0.00024 0.00203 -0.00097
O21 -0.00080 0.00201 -0.00092
O22 -0.00036 0.00019 0.00129
O23 -0.00392 -0.00130 0.00195
O24 -0.00122 -0.00196 -0.00181
O25 -0.00256 -0.01079 -0.00462
O26 -0.00053 -0.00062 -0.00077
O27 -0.00164 0.00139 -0.00345
O28 0.00055 -0.00149 0.00152
O29 -0.00069 0.00055 0.00204
O30 0.00214 0.00409 0.00435
O31 -0.00082 0.00015 0.00169
O32 -0.01108 0.00534 0.02000
O33 -0.00063 -0.00388 -0.00184
O34 -0.00172 0.00097 -0.00180
O35 0.01044 -0.00374 -0.00429
O36 -0.00086 0.00746 0.00125
Ti1 -0.00822 -0.01091 -0.00478
Ti2 -0.01565 0.01848 -0.00305
Ti3 -0.00229 -0.00155 0.00612
Ti4 0.01051 -0.01944 0.00757
Ti5 0.00025 0.00437 0.00087
Ti6 0.01123 0.00439 -0.01036
Ge1 0.00754 -0.01146 0.00839
Ge2 0.00809 0.00109 -0.00648
Ge3 0.00150 0.00211 -0.00113
Ge4 -0.00263 -0.00067 0.00380
Sr1 -0.00590 -0.00573 0.00255
Sr2 -0.00307 0.00658 0.00097
Sr3 -0.00108 0.00170 -0.00381
Sr4 0.00329 -0.00525 -0.00170
Sr5 0.00002 0.00196 -0.00317
Sr6 -0.00355 0.00637 0.00596
Sr7 -0.00081 -0.00051 0.00073
Sr8 0.00022 0.00159 0.00161
Sr9 0.00713 0.00275 0.00199
Sr10 0.00276 -0.00429 -0.00125
Sr11 0.00196 0.00219 0.00117
Sr12 -0.00090 -0.00010 -0.00046
Ru1 0.00370 0.06548 0.03013
Ru2 -0.00244 -0.00693 -0.00250

O6 moved by 0.00751 0.01298 0.00000
O1 -0.00056 0.00912 -0.00483
O2 0.00785 0.00370 -0.00621
O3 0.02228 0.03909 0.03850
O4 -0.00802 0.03359 -0.01030
O5 0.03302 0.00959 -0.01088
O6 -0.15469 -0.27097 -0.16014
O7 0.01285 -0.01691 0.02145
O8 -0.01871 0.00308 0.02116
O9 0.02096 0.03907 0.03142
O10 -0.00893 0.04684 -0.00984
O11 -0.00924 0.00385 0.00170
O12 0.00331 0.00958 0.00022
O13 -0.00107 0.00854 -0.00530
O14 0.00679 0.00007 -0.00272
O15 -0.00271 -0.00489 -0.00298
O16 -0.00070 -0.00501 0.00360
O17 0.00016 -0.00168 0.00113
O18 0.00155 0.00620 0.00438
O19 -0.00277 0.00496 -0.00272
O20 -0.00001 0.00275 -0.00157
O21 -0.00154 -0.00145 -0.00092
O22 0.00115 -0.00010 0.00345
O23 -0.00518 -0.00282 0.00412
O24 0.00294 -0.00116 0.00475
O25 0.00705 -0.01644 0.01360
O26 0.00224 -0.00141 -0.00049
O27 -0.00289 -0.00122 -0.00422
O28 0.00213 -0.00294 0.00410
O29 -0.00210 0.00212 0.00420
O30 0.00326 0.00670 0.00546
O31 -0.00032 -0.00102 0.00105
O32 -0.02010 -0.00147 0.01564
O33 0.00086 -0.00541 -0.00496
O34 0.00501 -0.00175 -0.00079
O35 0.04315 0.01560 -0.00862
O36 0.00567 0.00955 0.00147
Ti1 -0.01303 -0.02249 -0.01168
Ti2 0.00874 0.01379 -0.00678
Ti3 -0.02069 -0.00270 0.01525
Ti4 0.01242 -0.02104 0.01029
Ti5 -0.00588 0.01307 -0.00882
Ti6 0.01414 0.00564 -0.01021
Ge1 0.00879 -0.01349 0.01191
Ge2 0.01034 0.00125 -0.00657
Ge3 -0.00431 0.01066 -0.00922
Ge4 -0.01646 -0.00128 0.01253
Sr1 -0.00793 -0.01401 0.00556
Sr2 0.00481 0.00805 0.00189
Sr3 -0.00014 0.00063 -0.00681
Sr4 0.00457 -0.00602 -0.00284
Sr5 0.00113 0.00215 -0.00530
Sr6 0.00314 0.00600 0.01249
Sr7 -0.00125 0.00006 0.00035
Sr8 -0.00577 0.00179 -0.00046
Sr9 0.00964 0.00594 0.00247
Sr10 0.00407 -0.00401 -0.00098
Sr11 0.00119 0.01082 0.00408
Sr12 -0.00651 -0.00053 -0.00318
Ru1 0.06047 0.10150 0.05897
Ru2 -0.00419 -0.01311 -0.00692

O6 moved by -0.00751 -0.01298 0.00000
O1 -0.00221 -0.00750 0.00424
O2 -0.00431 -0.00663 0.00327
O3 -0.02467 -0.04571 -0.04450
O4 0.00947 -0.03254 0.00982
O5 -0.03338 -0.00691 0.01086
O6 0.15244 0.27007 0.15752
O7 -0.01168 0.01554 -0.02099
O8 0.02028 -0.00157 -0.02105
O9 -0.02233 -0.03748 -0.03036
O10 0.00787 -0.04632 0.00807
O11 0.00393 -0.00280 0.00011
O12 -0.00581 -0.00949 -0.00066
O13 -0.00236 -0.00072 -0.00130
O14 -0.00337 0.00286 -0.00020
O15 -0.00007 0.00339 0.00240
O16 0.00104 0.00315 -0.00201
O17 0.00154 0.00035 -0.00084
O18 -0.00358 -0.01125 -0.00782
O19 0.00454 -0.00268 0.00022
O20 -0.00307 -0.00176 0.00307
O21 0.00350 0.00468 0.00396
O22 -0.00361 -0.00020 -0.00377
O23 -0.00008 0.00170 -0.00234
O24 -0.00434 -0.00036 -0.00686
O25 -0.00830 0.01383 -0.01237
O26 -0.00098 0.00033 0.00049
O27 0.00394 0.00303 0.00465
O28 -0.00212 -0.00016 -0.00269
O29 0.00133 -0.00449 -0.00451
O30 -0.00167 -0.00738 -0.00613
O31 0.00242 -0.00234 0.00198
O32 0.01731 -0.00014 -0.01505
O33 0.00098 0.00326 0.00248
O34 -0.00720 0.00699 -0.00274
O35 -0.04240 -0.01439 0.00927
O36 -0.00544 -0.00757 0.00018
Ti1 0.01253 0.02666 0.01851
Ti2 -0.01304 -0.02185 0.00072
Ti3 0.02054 -0.00175 -0.00807
Ti4 -0.00765 0.01499 -0.01290
Ti5 0.00442 -0.00977 0.00735
Ti6 -0.00986 0.00040 0.00785
Ge1 -0.00677 0.01539 -0.01353
Ge2 -0.01139 0.00014 0.00763
Ge3 0.00650 -0.01231 0.00772
Ge4 0.01563 -0.00035 -0.01160
Sr1 0.00854 0.01391 -0.00637
Sr2 -0.00510 -0.00928 -0.00158
Sr3 0.00000 0.00086 0.00565
Sr4 -0.00259 0.00585 0.00515
Sr5 -0.00053 -0.00178 0.00431
Sr6 -0.00316 -0.00515 -0.01180
Sr7 -0.00071 0.00171 0.00029
Sr8 0.00782 -0.00147 0.00280
Sr9 -0.00949 -0.00772 -0.00364
Sr10 -0.00440 0.00570 0.00173
Sr11 -0.00359 -0.01246 -0.00354
Sr12 0.00689 -0.00097 0.00344
Ru1 -0.05114 -0.09098 -0.04693
Ru2 0.00891 0.01148 0.01039

O6 moved by -0.00503 0.00000 0.01413
O1 -0.00244 0.00293 -0.00107
O2 0.00412 -0.00091 -0.00304
O3 0.01669 0.02195 0.00827
O4 -0.00206 0.00442 -0.00934
O5 -0.00363 -0.00561 -0.00839
O6 -0.02534 -0.09768 -0.16481
O7 0.02073 -0.00558 0.02021
O8 -0.01363 0.02027 0.03068
O9 0.01095 0.01982 0.01511
O10 -0.00167 0.00691 -0.01158
O11 -0.00397 0.00182 -0.00038
O12 -0.00255 0.00078 -0.00172
O13 -0.00226 0.00386 -0.00274
O14 0.00370 0.00030 -0.00170
O15 -0.00503 -0.00252 0.00008
O16 -0.00123 -0.00301 0.00760
O17 0.00050 -0.00129 0.00319
O18 -0.00120 0.00217 0.00734
O19 -0.00215 0.00380 -0.00159
O20 -0.00142 -0.00019 0.00017
O21 0.00101 -0.00131 0.00067
O22 0.00045 -0.00091 0.00283
O23 -0.00432 -0.00165 0.00600
O24 0.00399 0.00009 0.00539
O25 0.01388 -0.00683 0.01643
O26 0.00163 -0.00089 -0.00064
O27 0.00068 -0.00130 -0.00136
O28 0.00194 -0.00339 0.00397
O29 -0.00194 0.00025 0.00313
O30 0.00076 0.00363 0.00808
O31 -0.00022 -0.00090 0.00156
O32 -0.01413 0.01364 0.02493
O33 -0.00167 -0.00211 -0.00106
O34 -0.00181 0.00255 -0.00330
O35 -0.00171 -0.00512 -0.01007
O36 -0.00112 0.00182 -0.00065
Ti1 -0.00595 -0.00840 -0.00722
Ti2 -0.01082 -0.00420 0.02286
Ti3 0.00134 -0.00084 0.00672
Ti4 0.00531 -0.00653 0.00465
Ti5 -0.00813 0.01038 -0.01039
Ti6 0.01498 0.00193 -0.01624
Ge1 0.00256 -0.00168 0.00529
Ge2 0.01133 -0.00018 -0.01141
Ge3 -0.00431 0.00737 -0.00942
Ge4 0.00011 -0.00111 0.00430
Sr1 -0.00137 -0.00108 0.00362
Sr2 0.00184 0.00685 0.00089
Sr3 -0.00064 -0.00011 -0.00713
Sr4 0.00208 -0.00401 -0.00001
Sr5 0.00053 0.00052 -0.00710
Sr6 0.00002 0.00399 0.00169
Sr7 -0.00134 0.00132 -0.00139
Sr8 -0.00149 0.00073 0.00178
Sr9 0.00291 -0.00113 0.00812
Sr10 0.00186 -0.00249 0.00030
Sr11 -0.00139 -0.00001 0.00848
Sr12 -0.00246 -0.00135 -0.00016
Ru1 0.00891 0.03472 0.06332
Ru2 -0.00142 -0.00447 -0.00381

O6 moved by 0.00503 0.00000 -0.01413
O1 -0.00034 -0.00143 0.00042
O2 -0.00067 -0.00206 0.00004
O3 -0.01997 -0.02962 -0.01471
O4 0.00370 -0.00417 0.00885
O5 0.00278 0.00793 0.00811
O6 0.02471 0.09984 0.16625
O7 -0.01994 0.00384 -0.01990
O8 0.01519 -0.01959 -0.03126
O9 -0.01184 -0.01743 -0.01355
O10 0.00023 -0.00508 0.00953
O11 -0.00137 -0.00070 0.00220
O12 0.00000 -0.00051 0.00129
O13 -0.00117 0.00406 -0.00385
O14 -0.00029 0.00265 -0.00123
O15 0.00233 0.00106 -0.00063
O16 0.00157 0.00108 -0.00593
O17 0.00124 -0.00004 -0.00282
O18 -0.00091 -0.00743 -0.01087
O19 0.00397 -0.00158 -0.00088
O20 -0.00166 0.00119 0.00136
O21 0.00098 0.00460 0.00239
O22 -0.00299 0.00066 -0.00324
O23 -0.00106 0.00053 -0.00419
O24 -0.00542 -0.00161 -0.00746
O25 -0.01455 0.00450 -0.01471
O26 -0.00032 -0.00026 0.00061
O27 0.00037 0.00307 0.00172
O28 -0.00184 0.00024 -0.00253
O29 0.00123 -0.00262 -0.00352
O30 0.00088 -0.00410 -0.00858
O31 0.00221 -0.00236 0.00142
O32 0.01091 -0.01407 -0.02289
O33 0.00341 -0.00016 -0.00151
O34 -0.00029 0.00264 -0.00023
O35 0.00370 0.00658 0.01034
O36 0.00148 0.00015 0.00233
Ti1 0.00564 0.01296 0.01448
Ti2 0.00830 -0.00060 -0.02503
Ti3 -0.00158 -0.00375 0.00038
Ti4 -0.00066 0.00055 -0.00745
Ti5 0.00654 -0.00688 0.00877
Ti6 -0.01016 0.00410 0.01357
Ge1 -0.00030 0.00335 -0.00664
Ge2 -0.01248 0.00166 0.01246
Ge3 0.00656 -0.00909 0.00792
Ge4 -0.00119 -0.00037 -0.00311
Sr1 0.00186 0.00077 -0.00445
Sr2 -0.00209 -0.00811 -0.00089
Sr3 0.00056 0.00167 0.00595
Sr4 -0.00004 0.00383 0.00226
Sr5 -0.00004 -0.00022 0.00624
Sr6 0.00006 -0.00289 -0.00069
Sr7 -0.00058 0.00043 0.00203
Sr8 0.00354 -0.00052 0.00057
Sr9 -0.00289 -0.00050 -0.00933
Sr10 -0.00235 0.00417 0.00054
Sr11 -0.00069 -0.00164 -0.00782
Sr12 0.00276 -0.00011 0.00034
Ru1 -0.00302 -0.03123 -0.05963
Ru2 0.00600 0.00263 0.00706

O7 moved by 0.00751 -0.01298 0.00000
O1 -0.00199 -0.00176 0.00140
O2 0.00079 -0.00471 0.00240
O3 -0.00074 -0.00316 -0.00122
O4 -0.00285 0.00211 -0.00414
O5 0.00515 0.00108 -0.00315
O6 0.01098 0.01863 0.01968
O7 -0.12961 0.22639 -0.10833
O8 0.04073 -0.01173 -0.00779
O9 -0.00958 -0.04546 -0.00798
O10 0.01694 -0.02874 0.02384
O11 0.00291 -0.00414 -0.00228
O12 0.00018 -0.00748 -0.00340
O13 0.00325 -0.00493 -0.00154
O14 0.05568 -0.01865 -0.00987
O15 0.00474 0.00317 0.00062
O16 0.00003 0.00388 -0.00286
O17 0.00289 0.00036 0.00055
O18 0.00072 -0.00554 -0.00377
O19 0.00742 -0.00836 0.00003
O20 -0.00632 -0.00158 0.00172
O21 -0.00707 -0.05501 -0.00720
O22 0.00290 -0.00794 0.00710
O23 -0.02177 -0.00462 0.02515
O24 0.01231 0.01366 0.02214
O25 0.00235 -0.00135 0.00486
O26 -0.00039 0.00102 0.00051
O27 0.00442 0.00328 0.00549
O28 -0.00286 0.00092 -0.00227
O29 -0.00018 -0.00305 -0.00018
O30 -0.00349 -0.00519 -0.00389
O31 0.00093 -0.00395 0.00129
O32 -0.00490 0.00078 0.00203
O33 -0.00011 0.00330 0.00028
O34 -0.00163 0.00673 -0.00509
O35 -0.01716 0.00108 0.01739
O36 -0.00374 -0.00304 -0.00221
Ti1 -0.00260 0.00949 -0.00074
Ti2 0.01901 -0.03782 0.00536
Ti3 -0.02370 -0.00058 0.01853
Ti4 0.01335 0.01660 0.01380
Ti5 -0.00595 -0.01081 -0.00914
Ti6 0.01650 0.00019 -0.00580
Ge1 -0.00748 0.01493 -0.00903
Ge2 -0.01670 -0.00034 0.00892
Ge3 0.02204 -0.03767 0.00809
Ge4 0.00982 -0.00349 -0.00267
Sr1 0.00386 0.00509 -0.00234
Sr2 0.00713 -0.00957 0.00253
Sr3 0.00449 -0.00689 0.00646
Sr4 -0.00644 0.01211 0.00292
Sr5 -0.00387 0.00129 -0.00341
Sr6 -0.00031 -0.00085 -0.00426
Sr7 0.00023 0.00508 -0.00296
Sr8 -0.00020 0.00105 -0.00174
Sr9 -0.00594 -0.00174 -0.00325
Sr10 0.00062 0.00173 0.00124
Sr11 0.00196 -0.00637 0.00893
Sr12 0.00418 -0.01112 0.00272
Ru1 -0.00110 -0.00849 -0.00346
Ru2 0.01012 0.01218 0.00989

O7 moved by -0.00751 0.01298 0.00000
O1 -0.00075 0.00327 -0.00201
O2 0.00260 0.00173 -0.00529
O3 -0.00268 -0.00478 -0.00542
O4 0.00452 -0.00167 0.00365
O5 -0.00590 0.00131 0.00278
O6 -0.01115 -0.01522 -0.01844
O7 0.13180 -0.22982 0.11047
O8 -0.03853 0.01274 0.00752
O9 0.00830 0.04677 0.00929
O10 -0.01800 0.02963 -0.02546
O11 -0.00819 0.00522 0.00410
O12 -0.00273 0.00763 0.00297
O13 -0.00673 0.01277 -0.00512
O14 -0.05334 0.02191 0.00702
O15 -0.00746 -0.00464 -0.00124
O16 0.00026 -0.00576 0.00450
O17 -0.00114 -0.00168 -0.00019
O18 -0.00282 0.00033 0.00019
O19 -0.00554 0.01061 -0.00255
O20 0.00329 0.00258 -0.00028
O21 0.00931 0.05941 0.01035
O22 -0.00539 0.00759 -0.00747
O23 0.01642 0.00323 -0.02311
O24 -0.01351 -0.01527 -0.02399
O25 -0.00324 -0.00104 -0.00319
O26 0.00171 -0.00215 -0.00048
O27 -0.00332 -0.00144 -0.00501
O28 0.00288 -0.00396 0.00364
O29 -0.00048 0.00067 -0.00025
O30 0.00506 0.00457 0.00333
O31 0.00106 0.00062 0.00179
O32 0.00183 -0.00180 -0.00057
O33 0.00189 -0.00553 -0.00276
O34 -0.00044 -0.00157 0.00157
O35 0.01869 0.00060 -0.01719
O36 0.00411 0.00503 0.00391
Ti1 0.00230 -0.00490 0.00798
Ti2 -0.01764 0.02925 -0.00236
Ti3 0.02348 -0.00390 -0.01136
Ti4 -0.00877 -0.02268 -0.01652
Ti5 0.00430 0.01405 0.00738
Ti6 -0.01160 0.00588 0.00304
Ge1 0.00962 -0.01307 0.00738
Ge2 0.01551 0.00178 -0.00769
Ge3 -0.02385 0.04285 -0.01620
Ge4 -0.01090 0.00201 0.00371
Sr1 -0.00328 -0.00535 0.00144
Sr2 -0.00738 0.00800 -0.00170
Sr3 -0.00438 0.00804 -0.00808
Sr4 0.00843 -0.01224 -0.00057
Sr5 0.00435 -0.00097 0.00258
Sr6 0.00064 0.00227 0.00446
Sr7 -0.00217 -0.00327 0.00361
Sr8 0.00223 -0.00082 0.00397
Sr9 0.00577 0.00015 0.00201
Sr10 -0.00111 -0.00004 -0.00045
Sr11 -0.00412 0.00499 -0.00780
Sr12 -0.00410 0.00952 -0.00247
Ru1 0.00570 0.01042 0.00682
Ru2 -0.00540 -0.01386 -0.00632

O7 moved by 0.00751 0.01298 0.00000
O1 -0.00091 0.00344 -0.00319
O2 0.00207 0.00039 -0.00395
O3 -0.00124 -0.00298 -0.00307
O4 0.00315 0.00087 0.00347
O5 0.00095 0.00123 0.00051
O6 0.00210 -0.00890 0.00781
O7 -0.01383 -0.16179 0.05676
O8 -0.00812 -0.00503 0.00452
O9 -0.00117 0.04172 0.00463
O10 -0.01015 0.01539 -0.01329
O11 -0.00628 0.00353 0.00352
O12 -0.00234 0.00295 0.00001
O13 -0.00031 0.01007 -0.00410
O14 -0.00739 -0.00308 0.00127
O15 0.00003 -0.00216 -0.00006
O16 0.00230 -0.00451 0.00114
O17 0.00239 -0.00074 0.00060
O18 -0.00198 -0.00198 -0.00195
O19 0.00136 0.00887 -0.00237
O20 0.00320 0.00473 -0.00045
O21 0.00083 0.05259 0.00731
O22 -0.00511 0.00286 -0.00391
O23 0.01036 0.00995 -0.03239
O24 0.00231 -0.00870 0.00799
O25 0.00104 -0.00291 0.00312
O26 0.00053 -0.00087 0.00064
O27 -0.00048 0.00137 -0.00083
O28 0.00165 -0.00075 0.00336
O29 -0.00074 0.00003 -0.00007
O30 0.00513 0.00499 0.00181
O31 0.00094 0.00115 -0.00057
O32 0.00127 -0.00084 -0.00055
O33 0.00083 -0.00578 -0.00463
O34 0.00093 -0.00010 -0.00200
O35 0.01041 0.00743 -0.02365
O36 0.00433 0.00637 0.00289
Ti1 0.00183 -0.00229 0.00632
Ti2 0.01321 0.02673 -0.00310
Ti3 0.00079 -0.00219 0.00159
Ti4 -0.00790 -0.02212 -0.01343
Ti5 -0.00307 0.00308 -0.00422
Ti6 -0.01096 0.00414 0.00734
Ge1 0.00704 -0.00697 0.00383
Ge2 0.00123 0.00145 -0.00083
Ge3 0.01242 0.03310 -0.00738
Ge4 -0.00896 0.00049 0.00596
Sr1 -0.00237 -0.00515 0.00142
Sr2 -0.00606 0.00227 -0.00084
Sr3 0.00341 0.00784 -0.00382
Sr4 0.00758 -0.00455 0.00017
Sr5 -0.00025 0.00047 -0.00037
Sr6 0.00119 0.00257 0.00285
Sr7 -0.00204 -0.00388 0.00308
Sr8 0.00298 0.00084 0.00304
Sr9 0.00081 -0.00002 -0.00056
Sr10 -0.00087 -0.00079 -0.00055
Sr11 0.00308 0.00575 -0.00337
Sr12 -0.00626 0.00194 -0.00133
Ru1 -0.00033 0.00192 -0.00119
Ru2 -0.00457 -0.01344 -0.00498

O7 moved by -0.00751 -0.01298 0.00000
O1 -0.00183 -0.00197 0.00262
O2 0.00135 -0.00334 0.00101
O3 -0.00219 -0.00498 -0.00360
O4 -0.00147 -0.00042 -0.00391
O5 -0.00161 0.00115 -0.00087
O6 -0.00231 0.01191 -0.00672
O7 0.01503 0.15977 -0.05601
O8 0.00914 0.00639 -0.00452
O9 0.00036 -0.04013 -0.00303
O10 0.00876 -0.01403 0.01130
O11 0.00090 -0.00241 -0.00167
O12 -0.00021 -0.00275 -0.00045
O13 -0.00300 -0.00221 -0.00254
O14 0.01111 0.00586 -0.00425
O15 -0.00277 0.00068 -0.00054
O16 -0.00196 0.00254 0.00054
O17 -0.00067 -0.00059 -0.00027
O18 -0.00013 -0.00319 -0.00157
O19 0.00032 -0.00655 -0.00017
O20 -0.00623 -0.00371 0.00189
O21 0.00104 -0.04815 -0.00421
O22 0.00257 -0.00315 0.00351
O23 -0.01565 -0.01106 0.03381
O24 -0.00360 0.00733 -0.00993
O25 -0.00196 0.00052 -0.00151
O26 0.00078 -0.00026 -0.00063
O27 0.00153 0.00045 0.00123
O28 -0.00162 -0.00233 -0.00198
O29 0.00009 -0.00242 -0.00033
O30 -0.00350 -0.00554 -0.00237
O31 0.00105 -0.00443 0.00358
O32 -0.00428 -0.00018 0.00196
O33 0.00095 0.00352 0.00212
O34 -0.00302 0.00532 -0.00153
O35 -0.00875 -0.00606 0.02424
O36 -0.00398 -0.00440 -0.00116
Ti1 -0.00215 0.00687 0.00093
Ti2 -0.01365 -0.03142 0.00272
Ti3 -0.00124 -0.00235 0.00570
Ti4 0.01254 0.01595 0.01064
Ti5 0.00148 0.00026 0.00258
Ti6 0.01564 0.00193 -0.00994
Ge1 -0.00481 0.00869 -0.00532
Ge2 -0.00216 0.00004 0.00186
Ge3 -0.01144 -0.03370 0.00456
Ge4 0.00792 -0.00199 -0.00493
Sr1 0.00288 0.00488 -0.00232
Sr2 0.00640 -0.00338 0.00159
Sr3 -0.00347 -0.00639 0.00248
Sr4 -0.00553 0.00434 0.00214
Sr5 0.00073 -0.00018 -0.00049
Sr6 -0.00089 -0.00113 -0.00261
Sr7 0.00012 0.00565 -0.00240
Sr8 -0.00093 -0.00063 -0.00076
Sr9 -0.00089 -0.00155 -0.00063
Sr10 0.00038 0.00247 0.00135
Sr11 -0.00507 -0.00740 0.00413
Sr12 0.00578 -0.00391 0.00158
Ru1 0.00494 0.00009 0.00458
Ru2 0.00918 0.01169 0.00845

O7 moved by -0.00503 0.00000 0.01413
O1 -0.00325 -0.00059 0.00687
O2 0.00103 -0.00281 0.00167
O3 -0.00020 -0.00176 -0.00025
O4 0.00130 0.00226 -0.00171
O5 -0.00052 0.00152 -0.00061
O6 0.02073 0.00803 0.02089
O7 -0.00047 0.06635 -0.15527
O8 -0.00358 0.00785 -0.00988
O9 -0.00203 -0.00399 -0.01075
O10 0.00791 -0.01250 0.01040
O11 -0.00087 0.00064 0.00046
O12 -0.00236 -0.00111 -0.00025
O13 -0.00367 0.00417 -0.00499
O14 -0.00403 0.00752 -0.01042
O15 -0.00297 -0.00133 -0.00222
O16 -0.00363 0.00056 0.00096
O17 0.00234 0.00028 -0.00061
O18 -0.00139 -0.00140 -0.00111
O19 -0.00046 0.00101 -0.00243
O20 -0.00168 -0.00045 -0.00071
O21 0.00126 -0.00524 -0.00830
O22 0.00197 -0.00457 0.00152
O23 -0.02309 -0.02490 0.04220
O24 0.02380 0.00568 0.02459
O25 0.00406 -0.00316 0.00701
O26 0.00010 0.00036 0.00357
O27 0.00353 0.00337 0.00454
O28 -0.00026 0.00175 -0.00096
O29 -0.00039 -0.00040 0.00035
O30 -0.00272 -0.00329 -0.00109
O31 -0.00034 -0.00383 0.00907
O32 -0.00606 -0.00007 0.00682
O33 -0.00054 0.00174 0.00628
O34 -0.00488 0.00371 -0.00106
O35 -0.01207 -0.01753 0.02874
O36 -0.00274 -0.00125 0.00027
Ti1 -0.00120 0.00328 -0.00190
Ti2 -0.00960 -0.00707 0.02997
Ti3 0.00408 -0.00308 0.00642
Ti4 0.00435 -0.00086 0.00500
Ti5 -0.00907 -0.00904 -0.01185
Ti6 0.02167 0.00389 -0.01871
Ge1 -0.00297 0.00575 -0.00757
Ge2 0.00095 -0.00044 0.00310
Ge3 -0.00548 -0.00770 0.03507
Ge4 0.01101 -0.00124 -0.01081
Sr1 0.00127 0.00343 -0.00053
Sr2 0.00213 0.00019 0.00896
Sr3 0.00187 -0.00703 -0.00307
Sr4 -0.00033 -0.00001 0.00349
Sr5 -0.00092 0.00151 0.00006
Sr6 -0.00072 0.00048 -0.00572
Sr7 -0.00115 0.00440 0.00024
Sr8 -0.00049 0.00154 -0.00455
Sr9 -0.00167 -0.00066 -0.00064
Sr10 0.00025 0.00042 -0.00107
Sr11 -0.00086 -0.00586 0.00244
Sr12 0.00113 -0.00113 0.00905
Ru1 -0.00269 -0.00728 -0.00744
Ru2 0.00462 -0.00009 0.00641

O7 moved by 0.00503 0.00000 -0.01413
O1 0.00052 0.00199 -0.00746
O2 0.00238 -0.00015 -0.00461
O3 -0.00322 -0.00617 -0.00639
O4 0.00033 -0.00170 0.00115
O5 -0.00012 0.00086 0.00017
O6 -0.02045 -0.00486 -0.01940
O7 0.00197 -0.06894 0.15620
O8 0.00454 -0.00656 0.00996
O9 0.00115 0.00678 0.01233
O10 -0.00932 0.01397 -0.01238
O11 -0.00446 0.00051 0.00130
O12 -0.00022 0.00134 -0.00023
O13 0.00026 0.00377 -0.00165
O14 0.00765 -0.00464 0.00736
O15 0.00022 -0.00016 0.00163
O16 0.00401 -0.00253 0.00080
O17 -0.00064 -0.00162 0.00100
O18 -0.00069 -0.00379 -0.00237
O19 0.00220 0.00124 -0.00008
O20 -0.00139 0.00146 0.00217
O21 0.00072 0.00820 0.01133
O22 -0.00451 0.00430 -0.00188
O23 0.01817 0.02449 -0.04135
O24 -0.02557 -0.00725 -0.02686
O25 -0.00497 0.00077 -0.00538
O26 0.00120 -0.00151 -0.00360
O27 -0.00249 -0.00158 -0.00414
O28 0.00033 -0.00491 0.00245
O29 -0.00030 -0.00201 -0.00071
O30 0.00442 0.00283 0.00064
O31 0.00233 0.00062 -0.00606
O32 0.00309 -0.00093 -0.00538
O33 0.00232 -0.00398 -0.00880
O34 0.00274 0.00149 -0.00252
O35 0.01358 0.01845 -0.02788
O36 0.00303 0.00315 0.00136
Ti1 0.00087 0.00133 0.00908
Ti2 0.00896 0.00214 -0.03085
Ti3 -0.00444 -0.00150 0.00096
Ti4 0.00043 -0.00514 -0.00749
Ti5 0.00752 0.01254 0.01019
Ti6 -0.01719 0.00211 0.01612
Ge1 0.00521 -0.00407 0.00617
Ge2 -0.00191 0.00196 -0.00220
Ge3 0.00648 0.00774 -0.03748
Ge4 -0.01195 -0.00024 0.01191
Sr1 -0.00077 -0.00370 -0.00029
Sr2 -0.00248 -0.00176 -0.00821
Sr3 -0.00177 0.00823 0.00112
Sr4 0.00236 -0.00020 -0.00119
Sr5 0.00142 -0.00123 -0.00096
Sr6 0.00100 0.00099 0.00593
Sr7 -0.00077 -0.00265 0.00035
Sr8 0.00257 -0.00134 0.00687
Sr9 0.00157 -0.00088 -0.00050
Sr10 -0.00075 0.00126 0.00188
Sr11 -0.00136 0.00459 -0.00090
Sr12 -0.00094 -0.00041 -0.00883
Ru1 0.00722 0.00909 0.01080
Ru2 -0.00010 -0.00179 -0.00320

O8 moved by 0.00751 -0.01298 0.00000
O1 -0.00289 0.00354 -0.00348
O2 0.00282 -0.00328 -0.00422
O3 -0.00483 -0.00903 -0.00765
O4 0.00397 -0.00588 0.00222
O5 -0.00370 0.00110 0.00022
O6 0.00039 -0.01219 -0.02502
O7 0.03123 -0.01799 0.00245
O8 -0.12990 0.09251 0.04919
O9 -0.00096 0.01212 0.00493
O10 -0.01080 0.00497 0.00463
O11 -0.00326 -0.00170 0.00472
O12 -0.00198 -0.00129 0.00066
O13 -0.00344 0.00328 -0.00334
O14 0.00617 -0.00376 -0.00139
O15 -0.00032 0.00973 0.00259
O16 -0.00898 0.00149 0.00923
O17 0.00457 0.00154 -0.00302
O18 0.00133 -0.01895 -0.03262
O19 0.04773 -0.02731 0.00573
O20 0.00441 -0.00426 -0.00043
O21 0.00261 -0.00626 0.00040
O22 -0.00047 -0.00373 -0.00070
O23 -0.00192 -0.00319 0.00393
O24 0.00190 -0.00001 0.00152
O25 -0.00115 -0.00032 0.00027
O26 0.00215 0.00001 0.00163
O27 0.00103 0.00157 0.00093
O28 0.00075 -0.00124 0.00117
O29 -0.00379 -0.00196 -0.00060
O30 0.00087 -0.00088 0.00096
O31 0.00185 -0.00388 0.00274
O32 -0.00129 -0.00201 -0.00034
O33 0.00159 -0.00164 -0.00220
O34 0.00157 0.00179 -0.00081
O35 0.01618 0.00164 -0.01126
O36 0.00398 0.00273 0.00357
Ti1 0.00908 0.01341 0.01437
Ti2 0.01622 -0.02777 0.00055
Ti3 0.00023 -0.00300 0.00069
Ti4 -0.01086 0.01644 -0.01410
Ti5 -0.00382 -0.00076 -0.00077
Ti6 0.00212 0.00571 -0.00366
Ge1 0.00103 0.00171 -0.00199
Ge2 0.02472 -0.02602 -0.00616
Ge3 -0.00608 0.01142 -0.00769
Ge4 -0.00740 -0.00400 0.00356
Sr1 0.00065 -0.00093 0.00028
Sr2 0.00512 0.00157 -0.00042
Sr3 0.00390 -0.00602 -0.00409
Sr4 0.00643 0.00492 -0.00018
Sr5 0.00133 0.00033 0.00042
Sr6 0.00055 -0.00310 0.00358
Sr7 -0.00459 0.00434 0.00261
Sr8 0.00057 0.00104 0.00098
Sr9 0.00250 -0.00748 -0.00527
Sr10 -0.00035 0.00182 -0.00023
Sr11 -0.00341 0.00349 0.00191
Sr12 -0.00686 -0.00397 -0.00074
Ru1 0.00908 0.01113 0.00868
Ru2 0.00241 -0.00152 0.00100

O8 moved by -0.00751 0.01298 0.00000
O1 0.00016 -0.00205 0.00288
O2 0.00065 0.00036 0.00119
O3 0.00137 0.00110 0.00103
O4 -0.00229 0.00637 -0.00269
O5 0.00306 0.00124 -0.00065
O6 -0.00026 0.01537 0.02670
O7 -0.03081 0.01645 -0.00207
O8 0.13034 -0.09143 -0.04867
O9 0.00041 -0.00964 -0.00332
O10 0.00942 -0.00321 -0.00703
O11 -0.00216 0.00284 -0.00284
O12 -0.00060 0.00153 -0.00107
O13 -0.00003 0.00464 -0.00328
O14 -0.00284 0.00665 -0.00154
O15 -0.00274 -0.01138 -0.00323
O16 0.00935 -0.00364 -0.00738
O17 -0.00292 -0.00286 0.00341
O18 -0.00342 0.01367 0.02870
O19 -0.04478 0.02900 -0.00815
O20 -0.00738 0.00526 0.00189
O21 -0.00061 0.00953 0.00261
O22 -0.00208 0.00349 0.00023
O23 -0.00340 0.00205 -0.00215
O24 -0.00334 -0.00153 -0.00362
O25 0.00025 -0.00210 0.00139
O26 -0.00082 -0.00116 -0.00163
O27 -0.00001 0.00021 -0.00056
O28 -0.00063 -0.00190 0.00024
O29 0.00311 -0.00038 0.00016
O30 0.00079 0.00037 -0.00149
O31 0.00015 0.00059 0.00030
O32 -0.00178 0.00102 0.00186
O33 0.00020 -0.00060 -0.00028
O34 -0.00370 0.00341 -0.00273
O35 -0.01458 -0.00025 0.01169
O36 -0.00362 -0.00076 -0.00184
Ti1 -0.00943 -0.00888 -0.00708
Ti2 -0.01925 0.02397 -0.00109
Ti3 -0.00047 -0.00142 0.00663
Ti4 0.01546 -0.02238 0.01130
Ti5 0.00226 0.00429 -0.00087
Ti6 0.00251 0.00044 0.00096
Ge1 0.00130 -0.00011 0.00055
Ge2 -0.02401 0.02801 0.00577
Ge3 0.00834 -0.01315 0.00631
Ge4 0.00635 0.00250 -0.00253
Sr1 -0.00019 0.00061 -0.00113
Sr2 -0.00567 -0.00219 0.00124
Sr3 -0.00413 0.00756 0.00276
Sr4 -0.00431 -0.00600 0.00243
Sr5 -0.00079 -0.00001 -0.00127
Sr6 -0.00024 0.00457 -0.00335
Sr7 0.00266 -0.00258 -0.00192
Sr8 0.00146 -0.00084 0.00132
Sr9 -0.00246 0.00591 0.00419
Sr10 -0.00014 -0.00012 0.00101
Sr11 0.00149 -0.00525 -0.00131
Sr12 0.00717 0.00249 0.00097
Ru1 -0.00453 -0.00931 -0.00540
Ru2 0.00213 -0.00036 0.00235

O8 moved by 0.00751 0.01298 0.00000
O1 -0.00075 0.00166 -0.00161
O2 0.00191 0.00100 -0.00355
O3 -0.00084 -0.00202 -0.00253
O4 0.00053 0.00111 0.00107
O5 -0.00042 0.00354 0.00314
O6 -0.00968 -0.00190 0.00774
O7 0.00067 -0.01166 0.00465
O8 -0.13195 -0.09270 0.05657
O9 0.03417 0.01829 0.00182
O10 0.00062 0.01198 -0.02426
O11 -0.00570 0.00134 0.00045
O12 0.00104 0.00677 0.00144
O13 -0.00096 0.01115 -0.00470
O14 0.00799 0.00595 -0.00274
O15 0.04189 0.02454 0.00589
O16 0.00286 0.01582 -0.03296
O17 0.00470 -0.00296 -0.00303
O18 -0.00859 -0.00430 0.00550
O19 0.00135 -0.00947 0.00167
O20 0.00037 0.00372 0.00068
O21 -0.00134 0.00204 0.00164
O22 -0.00212 0.00202 -0.00031
O23 -0.00648 -0.00051 0.00115
O24 0.00040 -0.00124 -0.00056
O25 -0.00005 -0.00173 0.00139
O26 0.00212 -0.00115 0.00151
O27 -0.00117 -0.00032 -0.00155
O28 0.00212 -0.00213 0.00227
O29 0.00044 0.00032 0.00081
O30 0.00316 0.00632 0.00198
O31 -0.00049 0.00104 -0.00061
O32 -0.00109 0.00140 -0.00170
O33 -0.00049 -0.00404 -0.00438
O34 0.00294 0.00037 0.00115
O35 0.01766 -0.00080 -0.01207
O36 0.00306 0.00189 0.00189
Ti1 -0.00072 -0.00118 0.00245
Ti2 0.01538 0.02606 -0.00106
Ti3 -0.01179 -0.02035 -0.00835
Ti4 0.00269 -0.00224 -0.00429
Ti5 -0.00377 0.00436 -0.00058
Ti6 0.00992 -0.00847 0.00759
Ge1 0.00678 -0.00778 0.00484
Ge2 0.02478 0.02758 -0.00685
Ge3 0.00086 0.00086 -0.00226
Ge4 -0.00811 0.00203 0.00392
Sr1 -0.00284 -0.00497 0.00134
Sr2 0.00518 -0.00359 -0.00071
Sr3 0.00417 0.00773 -0.00392
Sr4 0.00687 -0.00472 -0.00008
Sr5 -0.00307 -0.00328 0.00178
Sr6 0.00030 0.00495 0.00451
Sr7 -0.00014 0.00051 0.00114
Sr8 0.00105 -0.00061 0.00062
Sr9 0.00321 0.00618 -0.00495
Sr10 -0.00068 -0.00020 0.00003
Sr11 -0.00062 0.00020 0.00119
Sr12 -0.00688 0.00247 -0.00096
Ru1 0.00212 -0.00060 -0.00095
Ru2 -0.00258 -0.01025 -0.00244

O8 moved by -0.00751 -0.01298 0.00000
O1 -0.00198 -0.00020 0.00104
O2 0.00149 -0.00394 0.00063
O3 -0.00260 -0.00591 -0.00413
O4 0.00111 -0.00058 -0.00157
O5 -0.00033 -0.00117 -0.00346
O6 0.00975 0.00476 -0.00664
O7 0.00071 0.00973 -0.00426
O8 0.13290 0.09390 -0.05617
O9 -0.03585 -0.01619 -0.00019
O10 -0.00200 -0.01050 0.02241
O11 0.00038 -0.00020 0.00136
O12 -0.00357 -0.00650 -0.00182
O13 -0.00245 -0.00322 -0.00197
O14 -0.00446 -0.00305 -0.00025
O15 -0.04358 -0.02552 -0.00641
O16 -0.00254 -0.01768 0.03422
O17 -0.00305 0.00160 0.00341
O18 0.00651 -0.00071 -0.00887
O19 0.00012 0.01188 -0.00421
O20 -0.00347 -0.00264 0.00077
O21 0.00334 0.00124 0.00139
O22 -0.00043 -0.00224 -0.00015
O23 0.00110 -0.00063 0.00067
O24 -0.00181 -0.00027 -0.00151
O25 -0.00087 -0.00065 0.00022
O26 -0.00080 -0.00001 -0.00152
O27 0.00221 0.00210 0.00195
O28 -0.00209 -0.00096 -0.00085
O29 -0.00108 -0.00270 -0.00122
O30 -0.00151 -0.00687 -0.00255
O31 0.00249 -0.00431 0.00363
O32 -0.00192 -0.00243 0.00310
O33 0.00228 0.00179 0.00188
O34 -0.00503 0.00479 -0.00465
O35 -0.01610 0.00210 0.01252
O36 -0.00275 0.00003 -0.00022
Ti1 0.00036 0.00565 0.00474
Ti2 -0.01850 -0.02925 0.00066
Ti3 0.01140 0.01569 0.01545
Ti4 0.00208 -0.00393 0.00169
Ti5 0.00222 -0.00091 -0.00104
Ti6 -0.00526 0.01454 -0.01020
Ge1 -0.00456 0.00949 -0.00635
Ge2 -0.02410 -0.02661 0.00653
Ge3 0.00132 -0.00249 0.00075
Ge4 0.00708 -0.00350 -0.00290
Sr1 0.00337 0.00469 -0.00225
Sr2 -0.00560 0.00295 0.00147
Sr3 -0.00441 -0.00618 0.00258
Sr4 -0.00488 0.00361 0.00242
Sr5 0.00358 0.00356 -0.00260
Sr6 0.00001 -0.00350 -0.00430
Sr7 -0.00177 0.00124 -0.00050
Sr8 0.00099 0.00081 0.00167
Sr9 -0.00320 -0.00771 0.00388
Sr10 0.00019 0.00189 0.00078
Sr11 -0.00135 -0.00195 -0.00055
Sr12 0.00719 -0.00392 0.00119
Ru1 0.00256 0.00254 0.00434
Ru2 0.00715 0.00843 0.00589

O8 moved by -0.00503 0.00000 0.01413
O1 0.00007 -0.00225 0.00759
O2 -0.00262 -0.00209 0.00900
O3 0.00234 0.00329 0.00387
O4 -0.00092 0.00445 -0.00321
O5 0.00303 0.00179 -0.00276
O6 -0.00143 0.03332 0.03663
O7 -0.01267 0.01509 -0.01316
O8 0.18627 0.00510 -0.20235
O9 -0.01609 -0.01580 -0.01392
O10 -0.00398 -0.02558 0.03086
O11 0.00146 -0.00127 -0.00098
O12 -0.00221 -0.00468 -0.00172
O13 -0.00144 0.00101 -0.00423
O14 -0.00296 0.00223 -0.00224
O15 -0.02235 -0.01920 -0.01409
O16 -0.00622 -0.03821 0.04791
O17 -0.00796 -0.00046 0.00501
O18 -0.00648 0.03214 0.04045
O19 -0.02084 0.02090 -0.01581
O20 -0.00419 0.00102 -0.00027
O21 0.00108 0.00509 0.00028
O22 -0.00127 0.00272 -0.00025
O23 0.00127 -0.00137 -0.00162
O24 -0.00116 -0.00077 -0.00250
O25 0.00056 -0.00192 0.00410
O26 0.00263 -0.00052 0.00375
O27 0.00200 0.00101 0.00451
O28 -0.00062 -0.00079 -0.00048
O29 0.00394 0.00066 -0.00076
O30 -0.00186 -0.00719 -0.00332
O31 0.00236 -0.00492 0.00520
O32 -0.00639 -0.00156 0.01023
O33 0.00208 0.00186 0.00651
O34 -0.00470 0.00576 -0.00398
O35 -0.03075 0.00132 0.02362
O36 -0.00336 -0.00195 -0.00131
Ti1 -0.01183 -0.01559 -0.01520
Ti2 -0.01772 -0.00446 0.02959
Ti3 0.00455 0.00709 0.01548
Ti4 0.00776 -0.01302 0.01126
Ti5 0.00158 0.00161 -0.00639
Ti6 -0.00633 0.02167 -0.01815
Ge1 -0.00516 0.01419 -0.01196
Ge2 -0.02349 0.00008 0.03945
Ge3 0.00399 -0.00898 0.00758
Ge4 0.01041 -0.00054 -0.01051
Sr1 0.00353 0.00451 -0.00207
Sr2 -0.00601 0.00137 0.01009
Sr3 -0.01104 0.00047 0.00191
Sr4 -0.00529 -0.00153 0.01132
Sr5 0.00384 0.00274 -0.00187
Sr6 0.00283 0.00004 -0.01307
Sr7 0.00276 -0.00124 -0.00091
Sr8 0.00013 -0.00019 -0.00042
Sr9 -0.00817 -0.00111 0.00524
Sr10 -0.00046 0.00110 -0.00082
Sr11 0.00153 -0.00514 -0.00145
Sr12 0.00793 -0.00079 0.00333
Ru1 -0.00635 -0.01543 -0.01124
Ru2 0.00440 0.00492 0.00816

O8 moved by 0.00503 0.00000 -0.01413
O1 -0.00284 0.00369 -0.00813
O2 0.00604 -0.00091 -0.01190
O3 -0.00575 -0.01119 -0.01049
O4 0.00254 -0.00388 0.00262
O5 -0.00363 0.00057 0.00227
O6 0.00152 -0.02945 -0.03451
O7 0.01398 -0.01685 0.01326
O8 -0.18789 -0.00389 0.20440
O9 0.01541 0.01808 0.01511
O10 0.00259 0.02643 -0.03232
O11 -0.00675 0.00240 0.00272
O12 -0.00035 0.00484 0.00122
O13 -0.00197 0.00687 -0.00240
O14 0.00637 0.00071 -0.00071
O15 0.01932 0.01759 0.01361
O16 0.00672 0.03712 -0.04712
O17 0.00957 -0.00088 -0.00454
O18 0.00455 -0.03805 -0.04473
O19 0.02234 -0.01852 0.01344
O20 0.00109 -0.00003 0.00173
O21 0.00091 -0.00179 0.00275
O22 -0.00127 -0.00299 -0.00011
O23 -0.00664 0.00025 0.00350
O24 -0.00026 -0.00074 0.00044
O25 -0.00144 -0.00049 -0.00244
O26 -0.00132 -0.00063 -0.00377
O27 -0.00092 0.00080 -0.00409
O28 0.00068 -0.00235 0.00193
O29 -0.00468 -0.00304 0.00045
O30 0.00350 0.00669 0.00286
O31 -0.00037 0.00168 -0.00220
O32 0.00335 0.00059 -0.00875
O33 -0.00033 -0.00407 -0.00897
O34 0.00253 -0.00053 0.00039
O35 0.03189 0.00003 -0.02279
O36 0.00362 0.00385 0.00293
Ti1 0.01158 0.02023 0.02237
Ti2 0.01032 0.00088 -0.02760
Ti3 -0.00480 -0.01148 -0.00800
Ti4 -0.00296 0.00682 -0.01369
Ti5 -0.00315 0.00189 0.00469
Ti6 0.01108 -0.01574 0.01546
Ge1 0.00725 -0.01234 0.01045
Ge2 0.03147 0.00135 -0.04392
Ge3 -0.00175 0.00727 -0.00915
Ge4 -0.01125 -0.00095 0.01154
Sr1 -0.00298 -0.00473 0.00125
Sr2 0.00550 -0.00281 -0.00930
Sr3 0.01062 0.00106 -0.00367
Sr4 0.00729 0.00110 -0.00902
Sr5 -0.00333 -0.00243 0.00094
Sr6 -0.00254 0.00141 0.01321
Sr7 -0.00470 0.00300 0.00148
Sr8 0.00191 0.00040 0.00273
Sr9 0.00835 -0.00045 -0.00582
Sr10 -0.00002 0.00057 0.00163
Sr11 -0.00344 0.00332 0.00214
Sr12 -0.00754 -0.00068 -0.00308
Ru1 0.01076 0.01709 0.01450
Ru2 0.00021 -0.00669 -0.00489

O9 moved by 0.00751 -0.01298 0.00000
O1 -0.00156 0.00378 -0.00293
O2 0.00233 -0.00092 -0.00186
O3 -0.00387 -0.00828 -0.00643
O4 0.00038 -0.00121 0.00027
O5 -0.00182 -0.00077 0.00131
O6 -0.01150 -0.01747 -0.01448
O7 0.00022 -0.04168 0.00417
O8 -0.00672 0.00759 0.00468
O9 0.01709 0.18913 0.09125
O10 0.00127 0.01302 0.00618
O11 -0.00195 0.00090 0.00176
O12 0.00026 -0.00090 0.00241
O13 -0.00234 -0.02472 -0.00184
O14 0.00677 -0.00312 -0.00214
O15 0.00001 -0.00643 -0.00052
O16 -0.00016 -0.00362 0.00176
O17 0.00174 -0.00041 0.00088
O18 -0.00028 -0.00078 -0.00188
O19 0.00190 0.00255 -0.00115
O20 -0.00453 0.00614 0.00499
O21 0.00322 -0.00547 0.00142
O22 -0.00008 -0.00147 -0.00080
O23 -0.00665 -0.00352 0.00443
O24 0.00141 -0.00068 0.00283
O25 -0.00099 -0.00067 -0.00017
O26 0.00082 -0.00019 -0.00008
O27 0.00103 0.00204 0.00094
O28 0.00010 0.00918 0.00302
O29 0.00038 -0.00311 -0.00904
O30 -0.01803 -0.01648 -0.01714
O31 0.00031 -0.00190 0.00023
O32 0.00007 -0.00204 -0.00238
O33 -0.00022 -0.00661 -0.00629
O34 0.00220 -0.00133 -0.00109
O35 0.01075 -0.00633 -0.02518
O36 0.00233 0.00364 0.00091
Ti1 -0.00395 0.00157 0.00937
Ti2 0.00288 -0.05251 -0.01959
Ti3 -0.00696 0.01210 -0.00394
Ti4 0.00363 -0.00322 -0.00352
Ti5 -0.00100 -0.00243 -0.00151
Ti6 0.00923 0.01548 0.00717
Ge1 0.00065 -0.00122 -0.00111
Ge2 0.00103 0.00087 -0.00154
Ge3 -0.00541 0.01129 -0.01003
Ge4 -0.00902 -0.00102 0.00728
Sr1 0.00433 -0.00563 -0.00358
Sr2 0.00610 0.00418 -0.00206
Sr3 0.00271 -0.00513 -0.00431
Sr4 -0.00372 -0.00142 0.00142
Sr5 -0.00238 0.00393 0.00175
Sr6 0.00137 -0.00028 0.00287
Sr7 -0.00002 -0.00007 -0.00007
Sr8 0.00113 0.00122 0.00072
Sr9 0.00046 -0.00155 -0.00032
Sr10 -0.00063 -0.00025 0.00228
Sr11 -0.00318 0.00427 0.00325
Sr12 -0.00570 -0.00514 -0.00250
Ru1 0.00702 0.00893 0.00892
Ru2 0.00752 -0.06179 -0.02908

O9 moved by -0.00751 0.01298 0.00000
O1 -0.00119 -0.00230 0.00230
O2 0.00112 -0.00200 -0.00113
O3 0.00034 0.00032 -0.00017
O4 0.00128 0.00173 -0.00075
O5 0.00110 0.00308 -0.00172
O6 0.01158 0.02068 0.01586
O7 0.00096 0.04062 -0.00377
O8 0.00757 -0.00669 -0.00463
O9 -0.01792 -0.18732 -0.08974
O10 -0.00294 -0.01135 -0.00860
O11 -0.00342 0.00026 0.00010
O12 -0.00279 0.00119 -0.00276
O13 -0.00113 0.03184 -0.00458
O14 -0.00332 0.00605 -0.00082
O15 -0.00287 0.00486 -0.00011
O16 0.00047 0.00165 -0.00005
O17 -0.00005 -0.00093 -0.00054
O18 -0.00183 -0.00438 -0.00164
O19 -0.00015 -0.00028 -0.00137
O20 0.00151 -0.00512 -0.00345
O21 -0.00114 0.00877 0.00161
O22 -0.00245 0.00124 0.00034
O23 0.00133 0.00239 -0.00263
O24 -0.00283 -0.00085 -0.00493
O25 0.00009 -0.00172 0.00179
O26 0.00051 -0.00097 0.00006
O27 -0.00003 -0.00027 -0.00062
O28 -0.00003 -0.01239 -0.00177
O29 -0.00107 0.00074 0.00836
O30 0.01952 0.01607 0.01655
O31 0.00169 -0.00137 0.00280
O32 -0.00315 0.00109 0.00393
O33 0.00202 0.00436 0.00379
O34 -0.00427 0.00648 -0.00238
O35 -0.00899 0.00761 0.02568
O36 -0.00197 -0.00171 0.00080
Ti1 0.00359 0.00296 -0.00204
Ti2 -0.00258 0.05043 0.01986
Ti3 0.00657 -0.01644 0.01099
Ti4 0.00104 -0.00286 0.00080
Ti5 -0.00055 0.00595 -0.00006
Ti6 -0.00455 -0.00946 -0.00989
Ge1 0.00165 0.00277 -0.00032
Ge2 -0.00188 0.00059 0.00253
Ge3 0.00762 -0.01299 0.00864
Ge4 0.00789 -0.00047 -0.00622
Sr1 -0.00389 0.00514 0.00287
Sr2 -0.00655 -0.00578 0.00284
Sr3 -0.00281 0.00671 0.00294
Sr4 0.00649 0.00065 0.00083
Sr5 0.00287 -0.00357 -0.00251
Sr6 -0.00105 0.00178 -0.00259
Sr7 -0.00195 0.00184 0.00072
Sr8 0.00088 -0.00102 0.00157
Sr9 -0.00050 0.00001 -0.00087
Sr10 0.00013 0.00196 -0.00154
Sr11 0.00125 -0.00601 -0.00264
Sr12 0.00523 0.00408 0.00269
Ru1 -0.00242 -0.00706 -0.00560
Ru2 -0.00403 0.05941 0.03114

O9 moved by 0.00751 0.01298 0.00000
O1 -0.00205 -0.00204 0.00132
O2 -0.00051 -0.00352 0.00079
O3 0.00184 0.00344 0.00125
O4 0.00213 0.00360 -0.00132
O5 0.00195 0.00438 -0.00214
O6 0.02204 0.04011 0.03182
O7 -0.00900 0.04539 -0.00907
O8 0.04258 0.01413 -0.00934
O9 -0.17289 -0.29715 -0.17816
O10 0.00969 -0.01679 0.01858
O11 0.00070 -0.00081 0.00049
O12 -0.00421 -0.00235 -0.00292
O13 -0.00798 0.03756 -0.00974
O14 -0.00478 0.00424 -0.00100
O15 0.00432 0.00727 -0.00009
O16 0.00063 0.00638 -0.00371
O17 0.00265 -0.00131 0.00018
O18 -0.00098 -0.00629 -0.00520
O19 0.00580 -0.00178 -0.00094
O20 0.01140 0.00457 -0.00132
O21 0.00274 0.00938 0.00155
O22 -0.00214 0.00005 -0.00029
O23 0.00348 0.00364 -0.00454
O24 -0.00416 -0.00371 -0.00503
O25 0.00164 -0.00325 0.00450
O26 0.00023 -0.00162 0.00104
O27 0.00428 0.00048 0.00573
O28 0.00972 -0.01552 0.01690
O29 -0.00955 -0.00565 0.00374
O30 0.02091 0.03804 0.03704
O31 0.00301 -0.00204 0.00479
O32 -0.00581 0.00276 0.00728
O33 0.00336 0.00689 0.00452
O34 -0.00386 0.00558 -0.00300
O35 -0.01779 -0.00089 0.01656
O36 -0.00042 -0.00161 -0.00041
Ti1 0.00694 0.00404 -0.00167
Ti2 0.04411 0.07686 0.04192
Ti3 0.00828 -0.01826 0.01387
Ti4 -0.00976 -0.00441 0.00426
Ti5 -0.00649 0.01368 -0.00953
Ti6 -0.00876 -0.02027 -0.01645
Ge1 -0.00330 0.01150 -0.00855
Ge2 -0.01580 -0.00030 0.01194
Ge3 0.00932 -0.01357 0.01247
Ge4 0.00794 -0.00112 -0.00598
Sr1 0.00203 0.00476 0.00612
Sr2 -0.00836 -0.01226 0.00515
Sr3 0.00448 0.00741 0.00660
Sr4 0.00752 0.00790 0.00349
Sr5 0.00422 -0.00383 -0.00296
Sr6 0.00029 0.00059 -0.00503
Sr7 -0.00647 0.00175 0.00009
Sr8 0.00038 -0.00041 0.00125
Sr9 -0.00596 -0.00082 -0.00383
Sr10 0.00121 0.00177 -0.00446
Sr11 0.00244 -0.00580 -0.00388
Sr12 0.00412 0.00765 0.00330
Ru1 -0.00499 -0.01482 -0.01333
Ru2 0.05764 0.08640 0.04530

O9 moved by -0.00751 -0.01298 0.00000
O1 -0.00071 0.00352 -0.00191
O2 0.00395 0.00059 -0.00375
O3 -0.00524 -0.01121 -0.00772
O4 -0.00050 -0.00300 0.00079
O5 -0.00256 -0.00202 0.00169
O6 -0.02151 -0.03629 -0.03001
O7 0.00968 -0.04638 0.00917
O8 -0.04036 -0.01287 0.00903
O9 0.17171 0.29902 0.17998
O10 -0.01139 0.01793 -0.02090
O11 -0.00607 0.00195 0.00131
O12 0.00170 0.00265 0.00250
O13 0.00481 -0.03018 0.00342
O14 0.00821 -0.00127 -0.00197
O15 -0.00696 -0.00880 -0.00052
O16 -0.00030 -0.00835 0.00538
O17 -0.00092 -0.00005 0.00020
O18 -0.00114 0.00106 0.00168
O19 -0.00398 0.00398 -0.00158
O20 -0.01455 -0.00363 0.00272
O21 -0.00078 -0.00599 0.00147
O22 -0.00042 -0.00025 -0.00011
O23 -0.00887 -0.00477 0.00636
O24 0.00272 0.00213 0.00295
O25 -0.00250 0.00081 -0.00281
O26 0.00111 0.00045 -0.00103
O27 -0.00324 0.00129 -0.00536
O28 -0.00952 0.01252 -0.01546
O29 0.00879 0.00360 -0.00386
O30 -0.01947 -0.03887 -0.03814
O31 -0.00103 -0.00119 -0.00180
O32 0.00276 -0.00372 -0.00578
O33 -0.00161 -0.00924 -0.00708
O34 0.00180 -0.00045 -0.00052
O35 0.01931 0.00183 -0.01644
O36 0.00078 0.00356 0.00208
Ti1 -0.00715 0.00044 0.00875
Ti2 -0.04119 -0.07266 -0.03587
Ti3 -0.00876 0.01381 -0.00671
Ti4 0.01442 -0.00173 -0.00687
Ti5 0.00484 -0.01006 0.00779
Ti6 0.01354 0.02640 0.01386
Ge1 0.00554 -0.00987 0.00713
Ge2 0.01462 0.00186 -0.01076
Ge3 -0.00699 0.01176 -0.01383
Ge4 -0.00905 -0.00034 0.00706
Sr1 -0.00180 -0.00556 -0.00629
Sr2 0.00788 0.01055 -0.00434
Sr3 -0.00435 -0.00546 -0.00835
Sr4 -0.00513 -0.00831 -0.00115
Sr5 -0.00377 0.00417 0.00213
Sr6 0.00005 0.00093 0.00524
Sr7 0.00451 -0.00002 0.00052
Sr8 0.00163 0.00061 0.00104
Sr9 0.00582 -0.00067 0.00260
Sr10 -0.00172 -0.00011 0.00517
Sr11 -0.00431 0.00403 0.00450
Sr12 -0.00416 -0.00896 -0.00307
Ru1 0.00942 0.01647 0.01650
Ru2 -0.05759 -0.09562 -0.04915

O9 moved by -0.00503 0.00000 0.01413
O1 -0.00280 -0.00042 0.00565
O2 0.00071 -0.00253 0.00300
O3 -0.00116 -0.00142 0.00284
O4 -0.00006 0.00087 -0.00083
O5 0.00050 0.00074 -0.00141
O6 0.01146 0.02021 0.01510
O7 -0.00071 0.00409 -0.01124
O8 -0.00628 -0.00812 -0.01120
O9 -0.03184 -0.10872 -0.17629
O10 0.02037 -0.00430 0.01979
O11 -0.00053 -0.00059 0.00009
O12 -0.00108 -0.00298 -0.00182
O13 -0.00466 0.01057 -0.01211
O14 0.00061 0.00280 -0.00261
O15 -0.00334 -0.00047 -0.00175
O16 -0.00127 0.00059 0.00060
O17 0.00170 -0.00109 -0.00005
O18 -0.00240 -0.00215 -0.00053
O19 0.00017 0.00122 -0.00258
O20 -0.00247 -0.00619 -0.00958
O21 -0.00013 0.00263 0.00028
O22 -0.00164 -0.00012 0.00063
O23 -0.00002 -0.00034 -0.00049
O24 0.00007 -0.00297 -0.00226
O25 0.00154 -0.00321 0.00382
O26 0.00077 -0.00098 0.00293
O27 0.00504 0.00157 0.00638
O28 0.01393 -0.00457 0.01613
O29 -0.00140 0.00746 0.00923
O30 0.01998 0.02177 0.00746
O31 0.00239 -0.00262 0.00420
O32 -0.00456 0.00085 0.00483
O33 0.00040 0.00347 0.00834
O34 -0.00390 0.00504 -0.00232
O35 -0.01405 0.02089 0.03118
O36 -0.00365 -0.00105 0.00040
Ti1 0.00570 0.00109 -0.00692
Ti2 0.00290 0.02339 0.05043
Ti3 0.00261 -0.00555 0.01067
Ti4 0.00215 -0.00235 0.00380
Ti5 -0.00802 0.00943 -0.00991
Ti6 -0.00190 -0.00673 -0.01266
Ge1 -0.00466 0.00940 -0.00863
Ge2 0.00104 -0.00014 0.00203
Ge3 0.00198 -0.00286 0.00420
Ge4 0.01169 -0.00181 -0.01089
Sr1 0.00159 0.00570 0.00319
Sr2 -0.00208 -0.00169 0.00398
Sr3 0.00074 0.00417 -0.00227
Sr4 0.00222 -0.00053 0.00789
Sr5 0.00192 -0.00156 -0.00124
Sr6 -0.00048 -0.00030 -0.00640
Sr7 -0.00381 0.00120 0.00040
Sr8 0.00026 0.00086 -0.00043
Sr9 -0.00243 -0.00152 -0.00019
Sr10 0.00082 0.00067 -0.00461
Sr11 0.00004 -0.00481 -0.00040
Sr12 0.00098 0.00014 0.00841
Ru1 -0.00072 -0.00501 -0.00573
Ru2 -0.00425 0.02890 0.06941

O9 moved by 0.00503 0.00000 -0.01413
O1 0.00007 0.00192 -0.00627
O2 0.00275 -0.00042 -0.00597
O3 -0.00231 -0.00656 -0.00945
O4 0.00167 -0.00038 0.00029
O5 -0.00117 0.00159 0.00096
O6 -0.01140 -0.01705 -0.01358
O7 0.00183 -0.00631 0.01162
O8 0.00705 0.00908 0.01137
O9 0.03096 0.11103 0.17741
O10 -0.02160 0.00581 -0.02185
O11 -0.00484 0.00172 0.00172
O12 -0.00147 0.00321 0.00136
O13 0.00118 -0.00262 0.00553
O14 0.00284 0.00012 -0.00035
O15 0.00052 -0.00106 0.00114
O16 0.00163 -0.00255 0.00115
O17 -0.00002 -0.00024 0.00044
O18 0.00033 -0.00299 -0.00294
O19 0.00157 0.00108 0.00007
O20 -0.00066 0.00718 0.01114
O21 0.00211 0.00057 0.00273
O22 -0.00089 -0.00014 -0.00103
O23 -0.00534 -0.00076 0.00236
O24 -0.00149 0.00149 0.00024
O25 -0.00246 0.00083 -0.00219
O26 0.00054 -0.00016 -0.00298
O27 -0.00402 0.00020 -0.00602
O28 -0.01405 0.00157 -0.01486
O29 0.00082 -0.01019 -0.01005
O30 -0.01851 -0.02251 -0.00791
O31 -0.00039 -0.00066 -0.00119
O32 0.00151 -0.00183 -0.00335
O33 0.00140 -0.00566 -0.01090
O34 0.00180 0.00016 -0.00124
O35 0.01565 -0.01914 -0.03040
O36 0.00397 0.00301 0.00126
Ti1 -0.00616 0.00348 0.01421
Ti2 -0.00279 -0.02445 -0.05105
Ti3 -0.00293 0.00103 -0.00336
Ti4 0.00265 -0.00370 -0.00644
Ti5 0.00653 -0.00601 0.00831
Ti6 0.00657 0.01274 0.00995
Ge1 0.00691 -0.00770 0.00722
Ge2 -0.00192 0.00159 -0.00118
Ge3 0.00019 0.00123 -0.00583
Ge4 -0.01273 0.00032 0.01202
Sr1 -0.00139 -0.00650 -0.00328
Sr2 0.00159 0.00003 -0.00319
Sr3 -0.00064 -0.00226 0.00022
Sr4 -0.00009 0.00019 -0.00568
Sr5 -0.00140 0.00186 0.00036
Sr6 0.00077 0.00176 0.00664
Sr7 0.00193 0.00057 0.00024
Sr8 0.00177 -0.00067 0.00274
Sr9 0.00236 -0.00004 -0.00093
Sr10 -0.00128 0.00105 0.00545
Sr11 -0.00198 0.00307 0.00109
Sr12 -0.00081 -0.00155 -0.00823
Ru1 0.00531 0.00688 0.00915
Ru2 0.00795 -0.03227 -0.06676

O10 moved by 0.00751 -0.01298 0.00000
O1 -0.00161 0.00555 -0.00401
O2 -0.01780 -0.00601 0.02264
O3 -0.00586 -0.00923 -0.00738
O4 0.00667 -0.00805 0.00102
O5 -0.00683 -0.00066 0.00134
O6 -0.01054 -0.04322 -0.00898
O7 0.01688 -0.03033 0.02263
O8 -0.01690 0.00015 0.01594
O9 0.01044 0.01820 0.02052
O10 -0.13491 0.22687 -0.11237
O11 0.05323 -0.02053 -0.00825
O12 -0.01042 -0.05710 -0.01000
O13 -0.00482 0.00626 -0.00692
O14 0.00700 -0.00299 -0.00464
O15 -0.00543 -0.00497 -0.00375
O16 -0.00048 -0.00341 0.00206
O17 -0.00011 0.00089 0.00079
O18 -0.00187 0.00174 -0.00027
O19 0.00028 0.00507 -0.00442
O20 0.00318 0.00063 -0.00207
O21 0.00224 -0.00594 -0.00181
O22 -0.00147 -0.00241 -0.00015
O23 -0.00331 -0.00363 0.00449
O24 0.00294 0.00129 0.00385
O25 -0.00355 0.00187 -0.00191
O26 0.00274 0.00047 0.00048
O27 0.01392 0.01507 0.02396
O28 0.00278 -0.00166 0.00497
O29 -0.00318 -0.00060 0.00061
O30 0.00220 0.00060 0.00183
O31 0.00505 -0.00950 0.00871
O32 -0.00059 -0.00309 -0.00043
O33 0.00283 -0.00398 -0.00316
O34 0.00518 -0.00651 -0.00027
O35 0.03976 -0.01260 -0.00762
O36 0.00624 0.00487 0.00162
Ti1 0.01370 -0.00049 -0.00084
Ti2 0.01750 -0.02925 0.00431
Ti3 0.01122 0.01774 0.01794
Ti4 -0.02082 -0.00135 0.01354
Ti5 -0.00581 -0.01107 -0.00884
Ti6 -0.00078 0.00992 -0.00526
Ge1 0.02711 -0.04429 0.01482
Ge2 0.00952 -0.00206 -0.00243
Ge3 -0.00734 0.01213 -0.00895
Ge4 -0.01642 -0.00215 0.00856
Sr1 0.00683 -0.00879 0.00213
Sr2 0.00265 0.00390 -0.00065
Sr3 -0.00036 -0.00053 -0.00529
Sr4 0.00417 -0.00523 0.01039
Sr5 0.00133 0.00078 0.00032
Sr6 0.00523 -0.00700 0.00581
Sr7 -0.00216 0.00191 -0.00256
Sr8 0.00212 0.00405 -0.00185
Sr9 0.00350 -0.01089 0.00212
Sr10 -0.00440 0.00198 -0.00304
Sr11 -0.00722 0.01080 0.00188
Sr12 -0.00614 -0.00131 -0.00235
Ru1 0.01320 0.01648 0.01321
Ru2 -0.00050 -0.00836 -0.00211

O10 moved by -0.00751 0.01298 0.00000
O1 -0.00109 -0.00412 0.00344
O2 0.02122 0.00332 -0.02579
O3 0.00251 0.00141 0.00079
O4 -0.00497 0.00862 -0.00152
O5 0.00614 0.00306 -0.00172
O6 0.01092 0.04724 0.01066
O7 -0.01616 0.02913 -0.02261
O8 0.01840 0.00068 -0.01578
O9 -0.01116 -0.01622 -0.01876
O10 0.13217 -0.22275 0.10841
O11 -0.05743 0.02131 0.00993
O12 0.00762 0.05625 0.00944
O13 0.00137 0.00172 0.00026
O14 -0.00364 0.00597 0.00168
O15 0.00265 0.00343 0.00312
O16 0.00082 0.00144 -0.00037
O17 0.00181 -0.00225 -0.00047
O18 -0.00021 -0.00694 -0.00329
O19 0.00148 -0.00279 0.00190
O20 -0.00615 0.00037 0.00350
O21 -0.00024 0.00929 0.00483
O22 -0.00108 0.00222 -0.00033
O23 -0.00201 0.00254 -0.00274
O24 -0.00441 -0.00285 -0.00600
O25 0.00268 -0.00435 0.00358
O26 -0.00146 -0.00165 -0.00050
O27 -0.01308 -0.01317 -0.02376
O28 -0.00274 -0.00146 -0.00358
O29 0.00254 -0.00177 -0.00103
O30 -0.00057 -0.00113 -0.00236
O31 -0.00312 0.00634 -0.00574
O32 -0.00248 0.00208 0.00191
O33 -0.00105 0.00175 0.00069
O34 -0.00738 0.01169 -0.00324
O35 -0.03892 0.01411 0.00824
O36 -0.00593 -0.00294 0.00008
Ti1 -0.01422 0.00503 0.00819
Ti2 -0.02190 0.03052 -0.01055
Ti3 -0.01142 -0.02224 -0.01065
Ti4 0.02542 -0.00475 -0.01614
Ti5 0.00433 0.01478 0.00733
Ti6 0.00546 -0.00390 0.00261
Ge1 -0.02079 0.03873 -0.00965
Ge2 -0.01052 0.00355 0.00351
Ge3 0.00964 -0.01397 0.00765
Ge4 0.01553 0.00072 -0.00767
Sr1 -0.00655 0.00838 -0.00302
Sr2 -0.00319 -0.00559 0.00148
Sr3 0.00022 0.00211 0.00413
Sr4 -0.00192 0.00467 -0.00852
Sr5 -0.00081 -0.00049 -0.00117
Sr6 -0.00517 0.00886 -0.00509
Sr7 0.00024 -0.00017 0.00327
Sr8 -0.00007 -0.00388 0.00413
Sr9 -0.00338 0.00946 -0.00333
Sr10 0.00394 -0.00032 0.00382
Sr11 0.00530 -0.01262 -0.00129
Sr12 0.00651 -0.00011 0.00262
Ru1 -0.00877 -0.01481 -0.01007
Ru2 0.00506 0.00647 0.00548

O10 moved by 0.00751 0.01298 0.00000
O1 0.00089 -0.00257 -0.00003
O2 0.01550 0.01002 -0.03478
O3 0.00282 0.00217 -0.00036
O4 0.00201 0.00599 -0.00097
O5 0.00528 0.00531 -0.00163
O6 0.00167 0.04269 0.00634
O7 -0.00797 0.01332 -0.01043
O8 0.00952 0.00744 -0.02259
O9 0.00153 -0.01109 0.00816
O10 -0.01599 -0.15509 0.05388
O11 -0.01262 -0.00401 0.00385
O12 -0.00052 0.04999 0.00646
O13 0.00078 0.00394 0.00020
O14 -0.00148 0.00427 0.00105
O15 0.00283 0.00471 0.00204
O16 0.00063 0.00149 -0.00173
O17 0.00063 -0.00105 0.00092
O18 -0.00126 -0.00712 -0.00507
O19 0.00278 -0.00145 -0.00169
O20 -0.00023 0.00049 0.00129
O21 0.00000 0.00443 0.00182
O22 -0.00112 0.00278 -0.00241
O23 -0.00258 0.00113 -0.00132
O24 -0.00149 -0.00026 -0.00168
O25 0.00135 -0.00112 0.00395
O26 0.00228 -0.00077 0.00037
O27 0.00281 -0.00753 0.00814
O28 0.00142 -0.00328 0.00293
O29 0.00275 -0.00130 -0.00146
O30 0.00085 0.00043 -0.00032
O31 -0.00287 0.00144 -0.00220
O32 -0.00250 0.00113 0.00190
O33 -0.00007 -0.00066 -0.00158
O34 -0.00035 0.01002 -0.00298
O35 -0.00666 -0.00489 0.00437
O36 0.00170 -0.00049 0.00106
Ti1 -0.01412 0.00294 0.01256
Ti2 0.01156 0.02579 -0.00591
Ti3 -0.01077 -0.02131 -0.00810
Ti4 0.00367 -0.00286 -0.00352
Ti5 -0.00319 0.00362 -0.00440
Ti6 0.00503 -0.00110 0.00104
Ge1 0.01301 0.03439 -0.00627
Ge2 -0.00837 0.00211 0.00561
Ge3 0.00675 -0.00783 0.00356
Ge4 0.00059 0.00006 -0.00046
Sr1 -0.00745 0.00141 -0.00159
Sr2 -0.00226 -0.00525 0.00167
Sr3 0.00089 0.00245 0.00198
Sr4 0.00516 0.00585 -0.00311
Sr5 -0.00046 -0.00131 -0.00147
Sr6 0.00335 0.00810 -0.00192
Sr7 0.00096 0.00152 0.00216
Sr8 -0.00020 -0.00450 0.00361
Sr9 -0.00394 0.00312 -0.00204
Sr10 -0.00059 0.00099 0.00069
Sr11 0.00484 -0.00471 -0.00039
Sr12 0.00088 -0.00006 0.00006
Ru1 -0.00690 -0.01456 -0.00854
Ru2 -0.00076 0.00061 -0.00078

O10 moved by -0.00751 -0.01298 0.00000
O1 -0.00363 0.00409 -0.00058
O2 -0.01216 -0.01302 0.03227
O3 -0.00627 -0.01007 -0.00622
O4 -0.00046 -0.00542 0.00042
O5 -0.00596 -0.00295 0.00121
O6 -0.00165 -0.03880 -0.00488
O7 0.00903 -0.01499 0.01078
O8 -0.00818 -0.00631 0.02237
O9 -0.00217 0.01357 -0.00615
O10 0.01408 0.15730 -0.05651
O11 0.00696 0.00532 -0.00200
O12 -0.00192 -0.05093 -0.00699
O13 -0.00425 0.00407 -0.00689
O14 0.00494 -0.00132 -0.00404
O15 -0.00559 -0.00623 -0.00270
O16 -0.00029 -0.00343 0.00339
O17 0.00109 -0.00031 -0.00058
O18 -0.00084 0.00194 0.00155
O19 -0.00100 0.00367 -0.00082
O20 -0.00285 0.00050 0.00017
O21 0.00199 -0.00112 0.00121
O22 -0.00142 -0.00302 0.00200
O23 -0.00276 -0.00225 0.00313
O24 0.00007 -0.00128 -0.00040
O25 -0.00224 -0.00133 -0.00225
O26 -0.00097 -0.00040 -0.00035
O27 -0.00191 0.00919 -0.00790
O28 -0.00132 0.00013 -0.00150
O29 -0.00343 -0.00105 0.00107
O30 0.00080 -0.00092 -0.00018
O31 0.00486 -0.00466 0.00519
O32 -0.00059 -0.00211 -0.00039
O33 0.00187 -0.00160 -0.00094
O34 -0.00164 -0.00491 -0.00052
O35 0.00868 0.00602 -0.00403
O36 -0.00137 0.00242 0.00063
Ti1 0.01380 0.00159 -0.00537
Ti2 -0.01417 -0.02827 0.00307
Ti3 0.01048 0.01690 0.01549
Ti4 0.00120 -0.00321 0.00081
Ti5 0.00163 0.00003 0.00276
Ti6 -0.00030 0.00714 -0.00371
Ge1 -0.00946 -0.03396 0.00624
Ge2 0.00733 -0.00061 -0.00453
Ge3 -0.00453 0.00613 -0.00502
Ge4 -0.00176 -0.00155 0.00156
Sr1 0.00721 -0.00225 0.00079
Sr2 0.00177 0.00354 -0.00085
Sr3 -0.00099 -0.00089 -0.00320
Sr4 -0.00308 -0.00618 0.00529
Sr5 0.00098 0.00160 0.00062
Sr6 -0.00309 -0.00655 0.00229
Sr7 -0.00291 0.00023 -0.00150
Sr8 0.00222 0.00470 -0.00135
Sr9 0.00470 -0.00413 0.00081
Sr10 0.00013 0.00070 0.00011
Sr11 -0.00678 0.00296 0.00102
Sr12 -0.00061 -0.00138 0.00016
Ru1 0.01144 0.01630 0.01174
Ru2 0.00530 -0.00260 0.00410

O10 moved by -0.00503 0.00000 0.01413
O1 -0.00535 0.00240 -0.00052
O2 -0.01961 -0.02709 0.03989
O3 -0.00511 -0.00728 -0.00493
O4 -0.00159 0.00076 -0.00184
O5 -0.00051 -0.00004 -0.00140
O6 -0.00159 -0.00420 -0.01006
O7 0.00944 -0.01573 0.01164
O8 -0.01276 -0.01730 0.02769
O9 0.02072 0.00625 0.02169
O10 -0.00291 0.06808 -0.15817
O11 -0.00922 0.00719 -0.00811
O12 -0.00110 -0.00564 -0.00984
O13 -0.00141 0.00569 -0.00386
O14 0.00366 0.00136 -0.00185
O15 -0.00422 -0.00299 -0.00086
O16 -0.00202 -0.00197 0.00843
O17 0.00039 0.00020 0.00401
O18 -0.00232 0.00038 0.00590
O19 -0.00298 0.00233 -0.00040
O20 -0.00230 0.00054 0.00101
O21 -0.00026 0.00007 0.00153
O22 -0.00235 -0.00289 0.00711
O23 -0.00330 -0.00197 0.00415
O24 0.00235 0.00141 0.00347
O25 -0.00012 0.00203 -0.00062
O26 0.00228 0.00027 -0.00076
O27 0.02551 0.00666 0.02606
O28 0.00484 -0.00369 0.00718
O29 -0.00483 -0.00122 0.00499
O30 0.00241 0.00179 0.00257
O31 0.00408 -0.00591 0.00294
O32 -0.00169 0.00038 0.00086
O33 0.00039 0.00008 -0.00072
O34 -0.00226 0.00246 -0.00294
O35 -0.00263 0.00756 -0.01064
O36 -0.00129 0.00057 -0.00100
Ti1 0.01924 0.00325 -0.01382
Ti2 -0.00990 -0.00378 0.03088
Ti3 0.00141 0.00015 0.00932
Ti4 0.00698 -0.00410 0.00123
Ti5 -0.00933 -0.00899 -0.01197
Ti6 0.00149 0.00372 -0.00668
Ge1 -0.00461 -0.00719 0.03494
Ge2 0.01100 -0.00002 -0.01132
Ge3 -0.00342 0.00436 -0.00830
Ge4 0.00065 -0.00211 0.00361
Sr1 0.00267 0.00070 0.00847
Sr2 0.00078 0.00277 0.00040
Sr3 -0.00058 0.00065 -0.00698
Sr4 0.00258 -0.00685 0.00041
Sr5 0.00077 -0.00028 -0.00209
Sr6 0.00142 -0.00555 0.00032
Sr7 -0.00242 0.00235 -0.00530
Sr8 0.00074 0.00348 0.00128
Sr9 0.00047 -0.00119 0.00867
Sr10 -0.00142 0.00223 0.00095
Sr11 -0.00210 -0.00083 0.00276
Sr12 -0.00212 -0.00048 0.00000
Ru1 0.00513 0.00368 0.00731
Ru2 -0.00175 -0.00651 -0.00678

O10 moved by 0.00503 0.00000 -0.01413
O1 0.00256 -0.00089 -0.00016
O2 0.02262 0.02342 -0.04194
O3 0.00165 -0.00070 -0.00179
O4 0.00323 -0.00025 0.00133
O5 -0.00014 0.00242 0.00101
O6 0.00160 0.00695 0.01151
O7 -0.00844 0.01405 -0.01137
O8 0.01429 0.01887 -0.02819
O9 -0.02189 -0.00392 -0.02017
O10 0.00133 -0.06613 0.15570
O11 0.00368 -0.00601 0.01005
O12 -0.00143 0.00620 0.00943
O13 -0.00199 0.00219 -0.00274
O14 -0.00026 0.00156 -0.00104
O15 0.00151 0.00155 0.00031
O16 0.00234 0.00011 -0.00675
O17 0.00134 -0.00154 -0.00363
O18 0.00022 -0.00558 -0.00941
O19 0.00480 -0.00011 -0.00206
O20 -0.00078 0.00047 0.00048
O21 0.00229 0.00323 0.00155
O22 -0.00020 0.00259 -0.00752
O23 -0.00203 0.00085 -0.00235
O24 -0.00378 -0.00293 -0.00555
O25 -0.00079 -0.00439 0.00220
O26 -0.00095 -0.00142 0.00072
O27 -0.02413 -0.00484 -0.02548
O28 -0.00480 0.00056 -0.00575
O29 0.00408 -0.00118 -0.00535
O30 -0.00076 -0.00231 -0.00309
O31 -0.00210 0.00268 0.00002
O32 -0.00134 -0.00136 0.00055
O33 0.00137 -0.00232 -0.00184
O34 0.00020 0.00272 -0.00058
O35 0.00471 -0.00637 0.01091
O36 0.00163 0.00138 0.00267
Ti1 -0.01935 0.00136 0.02100
Ti2 0.00732 0.00183 -0.03340
Ti3 -0.00179 -0.00477 -0.00225
Ti4 -0.00225 -0.00192 -0.00404
Ti5 0.00775 0.01248 0.01037
Ti6 0.00322 0.00227 0.00409
Ge1 0.00800 0.00722 -0.03560
Ge2 -0.01215 0.00150 0.01234
Ge3 0.00565 -0.00606 0.00678
Ge4 -0.00176 0.00058 -0.00239
Sr1 -0.00229 -0.00109 -0.00929
Sr2 -0.00126 -0.00447 0.00036
Sr3 0.00049 0.00088 0.00581
Sr4 -0.00030 0.00624 0.00109
Sr5 -0.00025 0.00056 0.00122
Sr6 -0.00137 0.00744 0.00078
Sr7 0.00045 -0.00058 0.00592
Sr8 0.00129 -0.00326 0.00107
Sr9 -0.00044 -0.00025 -0.00986
Sr10 0.00095 -0.00054 -0.00011
Sr11 0.00018 -0.00092 -0.00212
Sr12 0.00241 -0.00098 0.00016
Ru1 -0.00051 -0.00177 -0.00381
Ru2 0.00635 0.00473 0.01011

O11 moved by 0.00751 -0.01298 0.00000
O1 -0.00044 0.00152 -0.00027
O2 0.00571 0.00072 -0.00490
O3 0.00032 -0.00366 -0.00215
O4 0.03562 -0.01685 0.00071
O5 0.00161 -0.00225 -0.00030
O6 0.00059 -0.00589 -0.00091
O7 0.00296 -0.00734 0.00193
O8 0.00020 -0.00168 0.00366
O9 0.00251 0.00279 0.00406
O10 0.04361 -0.02594 0.00539
O11 -0.14054 0.09507 0.05882
O12 -0.00120 0.01006 0.00245
O13 0.00026 0.00344 -0.00261
O14 -0.00111 0.00058 -0.00188
O15 -0.00184 -0.00200 0.00064
O16 0.00106 -0.00296 0.00190
O17 0.00184 -0.00245 -0.00212
O18 -0.00030 -0.00160 -0.00090
O19 -0.00881 0.00508 0.00529
O20 0.01630 0.00147 -0.01190
O21 0.00248 -0.00896 -0.02077
O22 -0.00267 0.00086 -0.00176
O23 -0.00246 -0.00292 -0.00088
O24 -0.00220 -0.00335 -0.00320
O25 0.00172 -0.00773 0.00322
O26 -0.00306 -0.00061 0.00002
O27 0.00317 -0.01558 -0.03232
O28 -0.00196 0.00101 -0.00185
O29 0.00399 -0.00079 -0.00087
O30 0.00132 0.00011 0.00029
O31 -0.00687 -0.00042 0.00969
O32 -0.00098 -0.00198 0.00206
O33 0.00004 -0.00304 -0.00129
O34 -0.00325 0.00209 -0.00172
O35 0.00690 -0.00397 -0.00102
O36 -0.00026 0.01027 0.00446
Ti1 -0.00427 -0.00037 0.00478
Ti2 -0.01278 0.01662 -0.01294
Ti3 0.00030 -0.00254 0.00101
Ti4 0.01810 -0.02794 -0.00334
Ti5 0.00656 0.01318 0.00819
Ti6 0.00161 0.00594 -0.00326
Ge1 0.02974 -0.02542 -0.01053
Ge2 -0.00086 0.00143 -0.00110
Ge3 0.00641 0.00753 0.00423
Ge4 -0.00038 -0.00214 -0.00038
Sr1 -0.00630 -0.00329 -0.00122
Sr2 -0.00311 0.00359 0.00202
Sr3 -0.00008 0.00119 -0.00117
Sr4 0.00431 -0.00713 -0.00320
Sr5 -0.00008 0.00136 -0.00091
Sr6 -0.00309 0.00398 0.00241
Sr7 -0.00096 -0.00311 0.00414
Sr8 0.00182 0.00064 0.00197
Sr9 0.00512 0.00166 -0.00154
Sr10 0.00426 -0.00610 -0.00215
Sr11 0.00451 0.00298 -0.00087
Sr12 0.00065 -0.00165 0.00072
Ru1 -0.00182 0.01047 -0.00252
Ru2 -0.00391 -0.00399 0.00462

O11 moved by -0.00751 0.01298 0.00000
O1 -0.00232 -0.00005 -0.00034
O2 -0.00223 -0.00369 0.00192
O3 -0.00371 -0.00422 -0.00447
O4 -0.03323 0.01710 -0.00123
O5 -0.00222 0.00471 -0.00009
O6 -0.00053 0.00904 0.00237
O7 -0.00195 0.00560 -0.00159
O8 0.00119 0.00281 -0.00373
O9 -0.00344 -0.00044 -0.00246
O10 -0.04616 0.02798 -0.00756
O11 0.13579 -0.09404 -0.05749
O12 -0.00105 -0.00964 -0.00284
O13 -0.00366 0.00447 -0.00402
O14 0.00451 0.00240 -0.00107
O15 -0.00088 0.00052 -0.00125
O16 -0.00073 0.00104 -0.00024
O17 -0.00018 0.00108 0.00255
O18 -0.00178 -0.00359 -0.00260
O19 0.01057 -0.00308 -0.00748
O20 -0.01921 -0.00052 0.01328
O21 -0.00052 0.01223 0.02358
O22 0.00011 -0.00109 0.00133
O23 -0.00287 0.00182 0.00266
O24 0.00078 0.00184 0.00113
O25 -0.00263 0.00531 -0.00154
O26 0.00441 -0.00056 -0.00004
O27 -0.00211 0.01742 0.03311
O28 0.00202 -0.00416 0.00329
O29 -0.00463 -0.00159 0.00046
O30 0.00031 -0.00065 -0.00083
O31 0.00884 -0.00266 -0.00683
O32 -0.00209 0.00099 -0.00058
O33 0.00174 0.00082 -0.00120
O34 0.00114 0.00311 -0.00181
O35 -0.00531 0.00527 0.00141
O36 0.00027 -0.00848 -0.00280
Ti1 0.00394 0.00490 0.00244
Ti2 0.01131 -0.02022 0.01144
Ti3 -0.00068 -0.00215 0.00617
Ti4 -0.01201 0.02225 -0.00048
Ti5 -0.00810 -0.00966 -0.00987
Ti6 0.00315 0.00000 0.00065
Ge1 -0.02922 0.02651 0.01048
Ge2 -0.00028 0.00017 0.00212
Ge3 -0.00417 -0.00928 -0.00567
Ge4 -0.00060 0.00075 0.00148
Sr1 0.00682 0.00302 0.00036
Sr2 0.00260 -0.00528 -0.00118
Sr3 -0.00005 0.00035 0.00000
Sr4 -0.00242 0.00695 0.00538
Sr5 0.00060 -0.00108 0.00005
Sr6 0.00341 -0.00252 -0.00224
Sr7 -0.00097 0.00486 -0.00351
Sr8 0.00019 -0.00047 0.00034
Sr9 -0.00532 -0.00210 0.00040
Sr10 -0.00462 0.00780 0.00311
Sr11 -0.00639 -0.00570 0.00147
Sr12 -0.00029 0.00022 -0.00050
Ru1 0.00638 -0.00864 0.00575
Ru2 0.00846 0.00217 -0.00124

O11 moved by 0.00751 0.01298 0.00000
O1 0.00126 0.00032 0.00205
O2 0.00592 -0.00378 -0.00503
O3 -0.00122 -0.00470 -0.00322
O4 0.00028 -0.01044 0.00361
O5 0.00566 0.00600 -0.00123
O6 -0.00173 0.00213 0.00053
O7 0.00004 0.00030 0.00102
O8 -0.00244 0.00137 -0.00061
O9 0.00070 0.00111 0.00133
O10 0.00011 -0.01004 0.00185
O11 -0.13777 -0.09265 0.05626
O12 0.04296 0.02786 0.00716
O13 0.00175 0.00181 -0.00011
O14 0.00119 0.00358 0.00227
O15 0.00131 0.00559 0.00169
O16 -0.00150 0.00172 -0.00147
O17 0.00098 0.00166 -0.00154
O18 -0.00247 -0.00354 -0.00340
O19 0.00250 0.01204 -0.02426
O20 0.01655 -0.00074 -0.01225
O21 -0.00857 -0.00244 0.00781
O22 -0.00047 -0.00110 0.00058
O23 -0.00134 0.00115 -0.00183
O24 0.00021 0.00141 0.00024
O25 -0.00045 -0.00055 0.00205
O26 0.00134 0.00206 0.00311
O27 -0.00823 -0.00128 0.00873
O28 0.00075 -0.00198 0.00105
O29 0.00405 -0.00165 -0.00090
O30 -0.00141 -0.00272 -0.00274
O31 0.00405 0.01492 -0.02941
O32 -0.00516 0.00015 0.00068
O33 0.00183 0.00260 -0.00145
O34 0.00036 0.01053 -0.00299
O35 0.00555 0.00597 0.00000
O36 0.03105 0.01768 0.00371
Ti1 -0.00440 0.00497 0.00484
Ti2 -0.00056 -0.00066 -0.00307
Ti3 -0.01284 -0.02072 -0.00868
Ti4 0.01686 0.02383 -0.00291
Ti5 -0.00123 -0.00083 -0.00370
Ti6 0.01104 -0.00663 0.00840
Ge1 0.03039 0.02822 -0.01056
Ge2 0.00507 -0.00786 0.00600
Ge3 0.00051 -0.00159 -0.00200
Ge4 -0.00773 -0.01333 -0.00641
Sr1 -0.00655 0.00290 -0.00119
Sr2 0.00029 0.00015 0.00133
Sr3 -0.00062 -0.00058 -0.00089
Sr4 0.00428 0.00684 -0.00349
Sr5 0.00048 -0.00040 -0.00081
Sr6 0.00126 0.00025 0.00082
Sr7 -0.00095 0.00505 0.00433
Sr8 -0.00288 -0.00330 0.00335
Sr9 0.00571 -0.00154 -0.00188
Sr10 0.00427 0.00794 -0.00274
Sr11 0.00442 -0.00659 -0.00108
Sr12 -0.00285 -0.00516 0.00174
Ru1 0.00260 0.00158 0.00101
Ru2 -0.00416 0.00311 0.00420

O11 moved by -0.00751 -0.01298 0.00000
O1 -0.00399 0.00114 -0.00262
O2 -0.00244 0.00085 0.00205
O3 -0.00225 -0.00323 -0.00340
O4 0.00101 0.01106 -0.00411
O5 -0.00642 -0.00360 0.00084
O6 0.00182 0.00102 0.00089
O7 0.00103 -0.00208 -0.00065
O8 0.00374 -0.00023 0.00060
O9 -0.00158 0.00128 0.00033
O10 -0.00120 0.01136 -0.00389
O11 0.13345 0.09350 -0.05507
O12 -0.04665 -0.02817 -0.00770
O13 -0.00524 0.00617 -0.00655
O14 0.00230 -0.00061 -0.00528
O15 -0.00408 -0.00709 -0.00235
O16 0.00183 -0.00366 0.00316
O17 0.00075 -0.00301 0.00186
O18 0.00037 -0.00165 -0.00013
O19 -0.00075 -0.00977 0.02150
O20 -0.01948 0.00176 0.01366
O21 0.01053 0.00594 -0.00449
O22 -0.00206 0.00087 -0.00099
O23 -0.00405 -0.00225 0.00371
O24 -0.00164 -0.00294 -0.00233
O25 -0.00047 -0.00184 -0.00040
O26 -0.00004 -0.00323 -0.00307
O27 0.00924 0.00286 -0.00850
O28 -0.00065 -0.00116 0.00033
O29 -0.00469 -0.00070 0.00045
O30 0.00306 0.00220 0.00222
O31 -0.00206 -0.01830 0.03286
O32 0.00212 -0.00111 0.00081
O33 -0.00005 -0.00485 -0.00103
O34 -0.00245 -0.00535 -0.00052
O35 -0.00374 -0.00469 0.00035
O36 -0.03010 -0.01550 -0.00200
Ti1 0.00405 -0.00039 0.00239
Ti2 -0.00110 -0.00271 0.00135
Ti3 0.01262 0.01626 0.01606
Ti4 -0.01078 -0.03022 -0.00088
Ti5 -0.00025 0.00443 0.00209
Ti6 -0.00631 0.01267 -0.01110
Ge1 -0.03005 -0.02592 0.01068
Ge2 -0.00610 0.00936 -0.00491
Ge3 0.00162 -0.00023 0.00050
Ge4 0.00666 0.01183 0.00738
Sr1 0.00706 -0.00320 0.00035
Sr2 -0.00074 -0.00188 -0.00053
Sr3 0.00051 0.00213 -0.00031
Sr4 -0.00239 -0.00705 0.00566
Sr5 0.00002 0.00069 -0.00002
Sr6 -0.00097 0.00125 -0.00059
Sr7 -0.00098 -0.00327 -0.00369
Sr8 0.00491 0.00349 -0.00110
Sr9 -0.00576 0.00111 0.00064
Sr10 -0.00465 -0.00624 0.00367
Sr11 -0.00643 0.00390 0.00175
Sr12 0.00315 0.00370 -0.00148
Ru1 0.00199 0.00018 0.00232
Ru2 0.00873 -0.00493 -0.00081

O11 moved by -0.00503 0.00000 0.01413
O1 -0.00179 0.00014 -0.00126
O2 -0.00763 -0.00141 0.00377
O3 -0.00219 -0.00402 -0.00387
O4 -0.01557 0.01722 -0.01421
O5 -0.00295 0.00075 -0.00113
O6 0.00049 0.00470 0.00004
O7 -0.00068 0.00399 -0.00125
O8 0.00495 -0.00125 -0.00174
O9 -0.00141 0.00003 -0.00108
O10 -0.02159 0.01982 -0.01537
O11 0.19794 -0.00124 -0.21457
O12 -0.02102 -0.01851 -0.01467
O13 -0.00379 0.00580 -0.00490
O14 0.00586 0.00350 -0.00335
O15 -0.00276 -0.00555 -0.00193
O16 0.00172 -0.00420 0.00477
O17 -0.00400 -0.00120 0.01059
O18 -0.00002 -0.00295 0.00258
O19 -0.00294 -0.02539 0.02973
O20 -0.03799 0.00047 0.02599
O21 -0.00236 0.02769 0.03190
O22 -0.00030 0.00023 0.00402
O23 -0.00746 0.00018 0.01122
O24 0.00079 0.00258 0.00299
O25 -0.00299 0.00567 -0.00249
O26 0.00478 0.00007 -0.00255
O27 -0.00596 0.03866 0.04747
O28 0.00255 -0.00461 0.00727
O29 -0.00459 -0.00123 0.00741
O30 0.00327 0.00188 0.00540
O31 -0.00572 -0.03727 0.04419
O32 0.00306 -0.00208 -0.00062
O33 0.00069 -0.00434 -0.00183
O34 -0.00089 -0.00092 -0.00286
O35 -0.00377 -0.00018 -0.00050
O36 -0.01340 -0.01368 -0.01215
Ti1 0.00481 0.00257 -0.00383
Ti2 0.00383 -0.01129 0.01019
Ti3 0.00437 0.00673 0.01497
Ti4 -0.00268 -0.00561 0.02690
Ti5 -0.01020 -0.01680 -0.01758
Ti6 -0.00829 0.01867 -0.01790
Ge1 -0.04206 0.00003 0.05205
Ge2 -0.00641 0.01437 -0.01075
Ge3 -0.00463 -0.01452 -0.01176
Ge4 0.00215 0.00775 0.00876
Sr1 0.00761 -0.00006 0.00249
Sr2 0.00291 -0.00548 -0.00165
Sr3 -0.00052 0.00196 -0.00210
Sr4 -0.00849 -0.00008 0.00658
Sr5 -0.00056 -0.00084 -0.00174
Sr6 0.00359 -0.00121 -0.00096
Sr7 0.00225 0.00084 -0.01331
Sr8 0.00516 0.00206 0.00005
Sr9 -0.00607 -0.00142 0.01003
Sr10 -0.01078 0.00077 0.00425
Sr11 -0.00708 -0.00001 0.01085
Sr12 0.00343 0.00391 -0.00159
Ru1 0.00388 -0.00528 0.00798
Ru2 0.01143 -0.00042 -0.00904

O11 moved by 0.00503 0.00000 -0.01413
O1 -0.00096 0.00135 0.00063
O2 0.01117 -0.00154 -0.00686
O3 -0.00127 -0.00393 -0.00279
O4 0.01699 -0.01677 0.01408
O5 0.00234 0.00160 0.00071
O6 -0.00041 -0.00160 0.00137
O7 0.00175 -0.00584 0.00172
O8 -0.00369 0.00240 0.00181
O9 0.00055 0.00240 0.00279
O10 0.02048 -0.01847 0.01317
O11 -0.19979 0.00246 0.21418
O12 0.01877 0.01891 0.01413
O13 0.00040 0.00208 -0.00165
O14 -0.00249 -0.00054 0.00047
O15 0.00003 0.00415 0.00141
O16 -0.00137 0.00222 -0.00306
O17 0.00572 -0.00009 -0.01028
O18 -0.00212 -0.00226 -0.00614
O19 0.00470 0.02834 -0.03289
O20 0.03568 0.00051 -0.02510
O21 0.00432 -0.02508 -0.02948
O22 -0.00229 -0.00045 -0.00448
O23 0.00213 -0.00135 -0.00945
O24 -0.00220 -0.00405 -0.00503
O25 0.00208 -0.00804 0.00407
O26 -0.00343 -0.00122 0.00247
O27 0.00684 -0.03607 -0.04621
O28 -0.00244 0.00147 -0.00587
O29 0.00404 -0.00113 -0.00790
O30 -0.00160 -0.00240 -0.00593
O31 0.00755 0.03324 -0.04041
O32 -0.00607 0.00110 0.00202
O33 0.00109 0.00207 -0.00074
O34 -0.00120 0.00613 -0.00067
O35 0.00549 0.00153 0.00087
O36 0.01348 0.01561 0.01411
Ti1 -0.00517 0.00199 0.01118
Ti2 -0.00549 0.00795 -0.01209
Ti3 -0.00479 -0.01143 -0.00797
Ti4 0.01312 -0.00040 -0.03328
Ti5 0.00856 0.02019 0.01598
Ti6 0.01292 -0.01253 0.01528
Ge1 0.03455 0.00154 -0.04761
Ge2 0.00551 -0.01304 0.01185
Ge3 0.00698 0.01294 0.01031
Ge4 -0.00321 -0.00923 -0.00760
Sr1 -0.00717 -0.00024 -0.00337
Sr2 -0.00344 0.00385 0.00240
Sr3 0.00039 -0.00041 0.00090
Sr4 0.01024 -0.00012 -0.00492
Sr5 0.00107 0.00112 0.00090
Sr6 -0.00327 0.00268 0.00125
Sr7 -0.00417 0.00093 0.01404
Sr8 -0.00312 -0.00187 0.00231
Sr9 0.00599 0.00011 -0.01123
Sr10 0.01062 0.00092 -0.00285
Sr11 0.00518 -0.00199 -0.01021
Sr12 -0.00316 -0.00543 0.00175
Ru1 0.00065 0.00715 -0.00456
Ru2 -0.00709 -0.00140 0.01240

O12 moved by 0.00751 -0.01298 0.00000
O1 0.00141 -0.00194 -0.00051
O2 0.01442 -0.01198 -0.03309
O3 0.00070 -0.00038 -0.00270
O4 0.00252 0.00131 0.00001
O5 -0.01098 0.00758 0.00520
O6 0.00061 -0.00560 -0.00034
O7 0.00478 -0.00680 0.00225
O8 -0.00303 -0.00258 0.00254
O9 0.00189 0.00059 0.00456
O10 0.00055 -0.04942 0.00489
O11 -0.01319 0.00436 0.00385
O12 -0.01519 0.16017 0.05419
O13 0.00031 0.01423 0.00374
O14 0.01151 -0.00526 -0.02604
O15 -0.01184 -0.01607 -0.01362
O16 -0.00105 -0.00148 -0.00035
O17 0.00114 -0.00264 -0.00231
O18 -0.00131 -0.00556 -0.00421
O19 -0.00013 -0.00206 -0.00084
O20 -0.00031 0.00044 0.00140
O21 0.00294 0.00446 0.00120
O22 -0.00158 0.00512 -0.00385
O23 -0.00298 -0.00020 0.00162
O24 -0.00022 -0.00347 -0.00396
O25 -0.00132 -0.00135 0.00032
O26 -0.00064 -0.00297 0.00217
O27 -0.00345 -0.00222 -0.00358
O28 0.00053 -0.00273 0.00111
O29 0.00297 -0.00062 -0.00184
O30 0.00241 0.00159 0.00210
O31 0.00343 0.00712 0.01009
O32 -0.00125 -0.00053 0.00216
O33 0.00308 -0.00238 0.00227
O34 -0.00111 -0.03471 0.00208
O35 0.00700 -0.00473 -0.00084
O36 0.00210 -0.00623 0.00074
Ti1 -0.01282 -0.00071 0.01335
Ti2 -0.01085 0.01796 -0.01329
Ti3 0.01584 -0.03436 0.00018
Ti4 0.00371 -0.00319 -0.00410
Ti5 0.00170 0.00631 0.00168
Ti6 0.00045 0.00109 -0.00501
Ge1 0.01412 -0.03111 -0.00535
Ge2 0.00581 0.00924 0.00548
Ge3 -0.00745 -0.00231 0.00497
Ge4 -0.00839 0.01256 -0.00729
Sr1 -0.00775 -0.00182 -0.00172
Sr2 0.00071 -0.00174 0.00055
Sr3 -0.00087 0.00264 -0.00147
Sr4 0.00515 -0.00689 -0.00236
Sr5 0.00128 -0.00182 0.00235
Sr6 -0.00069 0.00584 0.00269
Sr7 0.00098 0.00014 0.00219
Sr8 0.00453 -0.00713 -0.00275
Sr9 0.00645 0.00419 -0.00150
Sr10 -0.00081 0.00031 0.00061
Sr11 -0.00593 -0.00536 -0.00120
Sr12 -0.00255 0.00467 0.00220
Ru1 0.00338 0.00021 0.00010
Ru2 -0.00069 -0.00179 -0.00082

O12 moved by -0.00751 0.01298 0.00000
O1 -0.00416 0.00342 -0.00005
O2 -0.01107 0.00906 0.03054
O3 -0.00411 -0.00757 -0.00393
O4 -0.00089 -0.00078 -0.00053
O5 0.01062 -0.00494 -0.00559
O6 -0.00046 0.00882 0.00181
O7 -0.00375 0.00506 -0.00190
O8 0.00439 0.00373 -0.00258
O9 -0.00282 0.00173 -0.00301
O10 -0.00188 0.05210 -0.00703
O11 0.00754 -0.00343 -0.00201
O12 0.01231 -0.16006 -0.05497
O13 -0.00348 -0.00642 -0.01003
O14 -0.00803 0.00822 0.02283
O15 0.00906 0.01443 0.01291
O16 0.00138 -0.00042 0.00201
O17 0.00058 0.00129 0.00265
O18 -0.00079 0.00037 0.00069
O19 0.00191 0.00426 -0.00166
O20 -0.00275 0.00055 0.00003
O21 -0.00094 -0.00115 0.00182
O22 -0.00097 -0.00535 0.00342
O23 -0.00236 -0.00090 0.00016
O24 -0.00120 0.00195 0.00186
O25 0.00043 -0.00104 0.00133
O26 0.00195 0.00182 -0.00215
O27 0.00448 0.00394 0.00394
O28 -0.00046 -0.00046 0.00035
O29 -0.00367 -0.00177 0.00147
O30 -0.00075 -0.00211 -0.00259
O31 -0.00156 -0.01027 -0.00721
O32 -0.00179 -0.00045 -0.00069
O33 -0.00129 0.00017 -0.00473
O34 -0.00107 0.03919 -0.00557
O35 -0.00530 0.00607 0.00121
O36 -0.00187 0.00810 0.00092
Ti1 0.01253 0.00528 -0.00615
Ti2 0.00932 -0.02158 0.01179
Ti3 -0.01729 0.02845 0.00576
Ti4 0.00112 -0.00285 0.00139
Ti5 -0.00327 -0.00279 -0.00333
Ti6 0.00426 0.00482 0.00235
Ge1 -0.01063 0.03402 0.00529
Ge2 -0.00685 -0.00776 -0.00440
Ge3 0.00967 0.00056 -0.00640
Ge4 0.00734 -0.01401 0.00824
Sr1 0.00754 0.00204 0.00090
Sr2 -0.00123 0.00002 0.00025
Sr3 0.00075 -0.00110 0.00029
Sr4 -0.00306 0.00681 0.00454
Sr5 -0.00075 0.00208 -0.00322
Sr6 0.00100 -0.00438 -0.00251
Sr7 -0.00292 0.00165 -0.00153
Sr8 -0.00255 0.00723 0.00518
Sr9 -0.00657 -0.00573 0.00030
Sr10 0.00036 0.00140 0.00018
Sr11 0.00485 0.00303 0.00181
Sr12 0.00287 -0.00611 -0.00194
Ru1 0.00107 0.00161 0.00326
Ru2 0.00521 0.00015 0.00411

O12 moved by 0.00751 0.01298 0.00000
O1 -0.00349 0.00197 -0.00058
O2 -0.01625 0.00242 0.02117
O3 -0.00271 -0.00875 -0.00649
O4 0.00500 -0.00278 0.00065
O5 0.04510 0.01589 -0.00836
O6 0.00528 0.01067 0.00253
O7 -0.00337 0.00361 -0.00289
O8 0.00595 0.00544 -0.00299
O9 -0.00425 -0.00087 -0.00328
O10 -0.01036 0.05766 -0.00983
O11 0.05299 0.02279 -0.00732
O12 -0.13450 -0.22961 -0.10989
O13 0.00897 -0.01232 0.01504
O14 -0.01590 0.00132 0.01628
O15 0.01681 0.02761 0.02433
O16 0.00411 -0.00259 0.00573
O17 -0.00003 0.00255 0.00391
O18 -0.00091 -0.00008 -0.00162
O19 0.00229 0.00873 -0.00461
O20 0.00388 0.00041 -0.00239
O21 0.00061 -0.00251 -0.00166
O22 -0.00189 -0.00517 0.00159
O23 -0.00297 -0.00216 0.00101
O24 -0.00124 0.00177 0.00072
O25 0.00075 0.00014 0.00105
O26 0.00192 0.00277 -0.00216
O27 0.00476 0.00853 0.00748
O28 0.00099 -0.00235 0.00270
O29 -0.00431 -0.00266 0.00156
O30 0.00360 -0.00047 0.00333
O31 0.01405 -0.01717 0.02559
O32 0.00469 -0.00130 -0.00203
O33 -0.00259 -0.00288 -0.00480
O34 -0.00984 0.04324 -0.00991
O35 -0.00576 0.00404 0.00101
O36 0.00505 0.01116 0.00193
Ti1 0.01277 0.00716 -0.00223
Ti2 0.01000 -0.02199 0.01412
Ti3 0.01169 0.03336 0.00603
Ti4 -0.02113 -0.00412 0.01385
Ti5 -0.00402 -0.00492 -0.00515
Ti6 -0.00493 0.01542 -0.00797
Ge1 0.02532 0.04346 0.01379
Ge2 -0.00906 -0.01371 -0.00747
Ge3 0.01114 0.00212 -0.00394
Ge4 0.00850 -0.01514 0.00944
Sr1 0.00734 0.00795 0.00166
Sr2 -0.00585 0.00028 -0.00198
Sr3 0.00096 -0.00040 0.00015
Sr4 0.00421 0.00606 0.00877
Sr5 0.00009 0.00167 -0.00446
Sr6 0.00105 -0.00399 -0.00292
Sr7 -0.00227 0.00005 -0.00249
Sr8 0.00485 0.00732 0.00888
Sr9 -0.00704 -0.01326 0.00114
Sr10 -0.00406 0.00040 -0.00306
Sr11 0.00377 0.00992 0.00270
Sr12 0.00365 -0.00626 -0.00193
Ru1 -0.01262 0.00135 0.00956
Ru2 -0.00081 0.00820 -0.00338

O12 moved by -0.00751 -0.01298 0.00000
O1 0.00078 -0.00052 -0.00001
O2 0.01969 -0.00562 -0.02433
O3 -0.00063 0.00093 -0.00009
O4 -0.00335 0.00329 -0.00115
O5 -0.04692 -0.01370 0.00829
O6 -0.00532 -0.00753 -0.00108
O7 0.00438 -0.00534 0.00326
O8 -0.00470 -0.00434 0.00297
O9 0.00331 0.00317 0.00489
O10 0.00869 -0.05510 0.00765
O11 -0.05720 -0.02132 0.00902
O12 0.13099 0.22842 0.10787
O13 -0.01215 0.02047 -0.02147
O14 0.01951 0.00197 -0.01910
O15 -0.01995 -0.02970 -0.02539
O16 -0.00382 0.00070 -0.00413
O17 0.00177 -0.00392 -0.00361
O18 -0.00119 -0.00515 -0.00197
O19 -0.00051 -0.00657 0.00209
O20 -0.00684 0.00059 0.00379
O21 0.00136 0.00575 0.00467
O22 -0.00065 0.00495 -0.00205
O23 -0.00239 0.00106 0.00077
O24 -0.00018 -0.00325 -0.00279
O25 -0.00164 -0.00255 0.00061
O26 -0.00060 -0.00393 0.00220
O27 -0.00379 -0.00687 -0.00715
O28 -0.00093 -0.00081 -0.00125
O29 0.00367 0.00027 -0.00196
O30 -0.00197 -0.00005 -0.00387
O31 -0.01229 0.01379 -0.02280
O32 -0.00786 0.00031 0.00352
O33 0.00440 0.00070 0.00233
O34 0.00806 -0.03892 0.00667
O35 0.00748 -0.00271 -0.00063
O36 -0.00465 -0.00931 -0.00024
Ti1 -0.01328 -0.00263 0.00958
Ti2 -0.01147 0.01849 -0.01569
Ti3 -0.01476 -0.04329 -0.00352
Ti4 0.02572 -0.00186 -0.01644
Ti5 0.00243 0.00845 0.00351
Ti6 0.00973 -0.00961 0.00543
Ge1 -0.01921 -0.03487 -0.00868
Ge2 0.00810 0.01534 0.00871
Ge3 -0.00887 -0.00385 0.00250
Ge4 -0.00966 0.01379 -0.00857
Sr1 -0.00707 -0.00809 -0.00254
Sr2 0.00541 -0.00201 0.00282
Sr3 -0.00108 0.00195 -0.00132
Sr4 -0.00193 -0.00586 -0.00697
Sr5 0.00041 -0.00143 0.00362
Sr6 -0.00073 0.00550 0.00313
Sr7 0.00034 0.00175 0.00320
Sr8 -0.00303 -0.00752 -0.00616
Sr9 0.00697 0.01179 -0.00238
Sr10 0.00360 0.00131 0.00383
Sr11 -0.00548 -0.01184 -0.00209
Sr12 -0.00340 0.00483 0.00220
Ru1 0.01738 0.00041 -0.00646
Ru2 0.00532 -0.00991 0.00670

O12 moved by -0.00503 0.00000 0.01413
O1 -0.00403 0.00232 -0.00059
O2 -0.01863 0.02264 0.03833
O3 -0.00551 -0.00638 -0.00372
O4 -0.00081 0.00088 -0.00192
O5 -0.00332 -0.00703 -0.01169
O6 -0.00161 0.00122 -0.00092
O7 -0.00237 0.00144 -0.00045
O8 0.00246 0.00043 -0.00047
O9 -0.00009 -0.00080 -0.00069
O10 -0.00074 0.00767 -0.01075
O11 -0.00827 -0.00556 -0.00831
O12 -0.00354 -0.06616 -0.15447
O13 0.01834 -0.00256 0.01681
O14 -0.01057 0.01917 0.02638
O15 0.00763 0.01226 0.01125
O16 0.00331 -0.00313 0.00529
O17 0.00019 0.00070 0.00324
O18 -0.00215 -0.00031 0.00581
O19 -0.00021 0.00239 -0.00128
O20 -0.00164 0.00021 0.00046
O21 -0.00289 0.00068 0.00241
O22 -0.00268 -0.00315 0.00725
O23 -0.00318 -0.00140 0.00463
O24 -0.00269 0.00052 0.00596
O25 -0.00120 -0.00185 0.00151
O26 0.00017 -0.00111 -0.00027
O27 0.00378 0.00530 0.00187
O28 0.00151 -0.00372 0.00367
O29 -0.00534 -0.00187 0.00572
O30 0.00557 0.00176 0.00609
O31 0.02670 -0.00842 0.02934
O32 0.00103 -0.00141 -0.00031
O33 0.00126 -0.00371 -0.00283
O34 -0.00222 0.00670 -0.01232
O35 0.00012 0.00205 -0.00137
O36 -0.00199 0.00148 -0.00061
Ti1 0.01884 0.00280 -0.01378
Ti2 0.00151 -0.00372 0.00565
Ti3 -0.01278 0.00398 0.03393
Ti4 0.00633 -0.00261 0.00145
Ti5 -0.00181 0.00077 -0.00614
Ti6 -0.00702 0.01365 -0.01261
Ge1 -0.00436 0.00890 0.03557
Ge2 -0.00469 -0.00429 -0.00641
Ge3 0.01248 -0.00045 -0.01208
Ge4 0.00211 -0.00299 0.00577
Sr1 0.00301 -0.00110 0.00785
Sr2 -0.00191 -0.00101 0.00018
Sr3 0.00053 0.00118 -0.00230
Sr4 0.00120 0.00502 0.00310
Sr5 -0.00062 0.00035 -0.00598
Sr6 -0.00021 -0.00275 0.00005
Sr7 -0.00234 -0.00058 -0.00539
Sr8 0.00329 0.00767 -0.00090
Sr9 -0.00153 -0.00097 0.00171
Sr10 -0.00147 -0.00043 0.00099
Sr11 -0.00023 -0.00037 0.00951
Sr12 0.00124 -0.00427 -0.00001
Ru1 0.00479 0.00286 0.00403
Ru2 -0.00274 0.00711 -0.00731

O12 moved by 0.00503 0.00000 -0.01413
O1 0.00126 -0.00081 -0.00005
O2 0.02165 -0.02491 -0.04039
O3 0.00203 -0.00161 -0.00301
O4 0.00245 -0.00036 0.00140
O5 0.00307 0.00959 0.01122
O6 0.00169 0.00190 0.00235
O7 0.00345 -0.00325 0.00089
O8 -0.00115 0.00075 0.00052
O9 -0.00081 0.00323 0.00237
O10 -0.00066 -0.00646 0.00867
O11 0.00272 0.00660 0.01024
O12 0.00042 0.06555 0.15359
O13 -0.02197 0.01051 -0.02351
O14 0.01418 -0.01665 -0.02982
O15 -0.01038 -0.01378 -0.01195
O16 -0.00298 0.00120 -0.00361
O17 0.00153 -0.00204 -0.00289
O18 0.00006 -0.00481 -0.00932
O19 0.00202 -0.00016 -0.00118
O20 -0.00144 0.00079 0.00103
O21 0.00493 0.00262 0.00067
O22 0.00012 0.00291 -0.00767
O23 -0.00214 0.00028 -0.00280
O24 0.00125 -0.00211 -0.00803
O25 0.00027 -0.00054 0.00009
O26 0.00117 -0.00006 0.00023
O27 -0.00275 -0.00357 -0.00154
O28 -0.00146 0.00058 -0.00223
O29 0.00459 -0.00052 -0.00609
O30 -0.00392 -0.00227 -0.00660
O31 -0.02431 0.00508 -0.02607
O32 -0.00404 0.00040 0.00172
O33 0.00053 0.00145 0.00027
O34 0.00009 -0.00116 0.00883
O35 0.00158 -0.00070 0.00172
O36 0.00231 0.00049 0.00228
Ti1 -0.01893 0.00175 0.02096
Ti2 -0.00314 0.00028 -0.00744
Ti3 0.01154 -0.01001 -0.02744
Ti4 -0.00158 -0.00347 -0.00426
Ti5 0.00027 0.00277 0.00456
Ti6 0.01167 -0.00760 0.00998
Ge1 0.00780 -0.00536 -0.03607
Ge2 0.00363 0.00574 0.00740
Ge3 -0.01035 -0.00127 0.01057
Ge4 -0.00311 0.00144 -0.00458
Sr1 -0.00262 0.00092 -0.00866
Sr2 0.00140 -0.00068 0.00058
Sr3 -0.00064 0.00036 0.00110
Sr4 0.00115 -0.00470 -0.00173
Sr5 0.00117 -0.00007 0.00514
Sr6 0.00051 0.00418 0.00022
Sr7 0.00037 0.00234 0.00601
Sr8 -0.00146 -0.00780 0.00393
Sr9 0.00141 -0.00058 -0.00290
Sr10 0.00100 0.00212 -0.00015
Sr11 -0.00156 -0.00149 -0.00887
Sr12 -0.00092 0.00283 0.00019
Ru1 -0.00030 -0.00097 -0.00051
Ru2 0.00735 -0.00895 0.01062

O16 moved by 0.00751 -0.01298 0.00000
O1 -0.00460 0.00303 -0.00363
O2 0.00720 -0.00610 -0.00491
O3 -0.00527 -0.00845 -0.00663
O4 0.00093 -0.00121 -0.00072
O5 -0.00489 0.00257 0.00304
O6 -0.00026 0.00532 0.00170
O7 0.00043 0.00390 -0.00328
O8 -0.01924 -0.00293 0.02393
O9 -0.00443 -0.00353 -0.00279
O10 -0.00083 -0.00134 -0.00131
O11 -0.00365 -0.00251 0.00431
O12 0.00196 0.00215 0.00457
O13 -0.00458 0.00590 -0.00576
O14 0.00306 0.00248 -0.00066
O15 0.01181 0.01389 0.02283
O16 -0.13003 0.22947 -0.11433
O17 0.05369 -0.01990 -0.00875
O18 -0.01030 -0.06221 -0.01204
O19 0.00446 -0.00578 0.00525
O20 -0.00097 -0.00150 0.00024
O21 0.00264 -0.00170 -0.00065
O22 0.00474 -0.00965 0.00126
O23 0.03449 -0.01301 -0.00619
O24 0.00520 0.00323 -0.00006
O25 0.00038 0.00226 -0.00277
O26 0.00635 0.00009 -0.00252
O27 0.00182 -0.00612 -0.00290
O28 0.00523 -0.01036 0.00261
O29 -0.00526 -0.00341 0.00086
O30 -0.00760 -0.04563 -0.00786
O31 0.01632 -0.02917 0.02331
O32 -0.01932 -0.00172 0.01959
O33 0.01046 0.01387 0.01599
O34 0.00188 0.00296 0.00282
O35 -0.00264 0.00248 0.00228
O36 -0.00026 -0.00065 0.00067
Ti1 0.01139 0.02366 0.01906
Ti2 0.01269 -0.00498 -0.00505
Ti3 -0.00324 -0.01437 -0.00567
Ti4 0.00052 0.00450 -0.00412
Ti5 -0.02270 0.00266 0.01351
Ti6 0.01967 -0.01736 -0.00296
Ge1 -0.00660 0.01380 -0.00825
Ge2 0.03222 -0.05389 0.02583
Ge3 -0.01397 -0.00155 0.00689
Ge4 -0.00340 -0.00913 -0.00376
Sr1 0.00079 0.00113 0.00048
Sr2 0.00381 -0.00775 0.00727
Sr3 0.00596 -0.00883 0.00197
Sr4 0.00222 0.00399 -0.00203
Sr5 0.00460 -0.00971 0.00203
Sr6 0.00376 -0.00542 0.00821
Sr7 -0.00782 0.01250 0.00189
Sr8 -0.00484 -0.00042 -0.00100
Sr9 -0.00092 -0.00042 -0.00338
Sr10 0.00307 0.00591 -0.00154
Sr11 -0.00121 -0.00188 -0.00421
Sr12 -0.00388 0.00012 -0.00282
Ru1 0.00924 -0.00137 0.00028
Ru2 0.00969 0.01207 0.00980

O16 moved by -0.00751 0.01298 0.00000
O1 0.00184 -0.00150 0.00301
O2 -0.00383 0.00318 0.00194
O3 0.00179 0.00046 -0.00002
O4 0.00072 0.00172 0.00019
O5 0.00424 -0.00022 -0.00350
O6 0.00035 -0.00220 -0.00033
O7 0.00066 -0.00574 0.00370
O8 0.02061 0.00438 -0.02421
O9 0.00360 0.00602 0.00448
O10 -0.00059 0.00290 -0.00083
O11 -0.00168 0.00366 -0.00255
O12 -0.00456 -0.00197 -0.00507
O13 0.00116 0.00193 -0.00079
O14 0.00033 0.00045 -0.00230
O15 -0.01479 -0.01527 -0.02366
O16 0.12851 -0.22842 0.11319
O17 -0.05096 0.01825 0.00901
O18 0.00795 0.05586 0.00838
O19 -0.00275 0.00815 -0.00783
O20 -0.00211 0.00247 0.00127
O21 -0.00065 0.00499 0.00372
O22 -0.00739 0.00940 -0.00167
O23 -0.04069 0.01205 0.00825
O24 -0.00665 -0.00475 -0.00199
O25 -0.00133 -0.00459 0.00439
O26 -0.00497 -0.00124 0.00249
O27 -0.00077 0.00797 0.00329
O28 -0.00507 0.00728 -0.00118
O29 0.00456 0.00105 -0.00127
O30 0.00960 0.04616 0.00762
O31 -0.01462 0.02645 -0.02067
O32 0.01655 0.00038 -0.01801
O33 -0.00850 -0.01643 -0.01838
O34 -0.00400 0.00223 -0.00638
O35 0.00437 -0.00113 -0.00194
O36 0.00060 0.00261 0.00101
Ti1 -0.01162 -0.01906 -0.01177
Ti2 -0.01449 0.00147 0.00354
Ti3 0.00300 0.01006 0.01306
Ti4 0.00420 -0.01060 0.00146
Ti5 0.02106 0.00077 -0.01510
Ti6 -0.01772 0.02773 -0.00379
Ge1 0.00891 -0.01220 0.00694
Ge2 -0.02874 0.04790 -0.01753
Ge3 0.01634 -0.00011 -0.00853
Ge4 0.00235 0.00758 0.00484
Sr1 -0.00028 -0.00143 -0.00131
Sr2 -0.00456 0.00648 -0.00600
Sr3 -0.00631 0.01027 -0.00320
Sr4 -0.00018 -0.00423 0.00431
Sr5 -0.00386 0.01015 -0.00291
Sr6 -0.00322 0.00651 -0.00847
Sr7 0.00593 -0.01079 -0.00130
Sr8 0.00692 0.00066 0.00335
Sr9 0.00081 -0.00116 0.00226
Sr10 -0.00361 -0.00423 0.00236
Sr11 -0.00073 0.00015 0.00487
Sr12 0.00423 -0.00162 0.00301
Ru1 -0.00467 0.00320 0.00313
Ru2 -0.00526 -0.01403 -0.00670

O16 moved by 0.00751 0.01298 0.00000
O1 0.00085 0.00159 0.00313
O2 -0.00178 0.00146 0.00121
O3 0.00192 0.00101 -0.00120
O4 0.00052 0.00149 -0.00092
O5 0.00194 0.00096 -0.00094
O6 -0.00074 -0.00257 -0.00218
O7 0.00265 -0.00439 0.00034
O8 0.01409 0.01110 -0.03305
O9 0.00372 0.00643 0.00299
O10 -0.00078 0.00352 -0.00317
O11 -0.00246 0.00217 -0.00115
O12 -0.00179 0.00104 -0.00072
O13 -0.00015 0.00523 -0.00097
O14 0.00382 0.00146 -0.00148
O15 0.00210 -0.00886 0.00902
O16 -0.01409 -0.16296 0.05933
O17 -0.00798 -0.00491 0.00265
O18 -0.00058 0.04877 0.00493
O19 -0.00271 0.00356 -0.00454
O20 -0.00217 0.00164 0.00117
O21 0.00010 0.00222 0.00125
O22 -0.00046 0.00771 -0.00152
O23 -0.00981 -0.00597 0.00461
O24 0.00097 -0.00212 -0.00085
O25 0.00025 -0.00304 0.00092
O26 0.00171 -0.00071 0.00117
O27 -0.00054 0.00328 0.00032
O28 0.00147 0.00468 -0.00021
O29 0.00466 0.00313 -0.00156
O30 -0.00018 0.04016 0.00274
O31 -0.00713 0.01128 -0.00870
O32 0.00554 0.00708 -0.02378
O33 0.00295 -0.01174 0.00528
O34 0.00072 0.00102 0.00047
O35 0.00334 0.00008 -0.00082
O36 0.00091 0.00193 0.00141
Ti1 -0.01062 -0.01801 -0.00847
Ti2 -0.01369 -0.00042 0.00773
Ti3 -0.00366 -0.00177 0.00086
Ti4 0.00431 -0.00685 0.00061
Ti5 0.00030 0.00168 -0.00280
Ti6 0.01477 0.02883 -0.00324
Ge1 0.00640 -0.00616 0.00306
Ge2 0.00790 0.03878 -0.00924
Ge3 0.00187 -0.00031 -0.00138
Ge4 -0.00312 0.00102 -0.00180
Sr1 -0.00028 -0.00205 -0.00149
Sr2 0.00361 0.00606 -0.00211
Sr3 -0.00580 0.00378 -0.00179
Sr4 0.00000 -0.00480 0.00380
Sr5 -0.00537 0.00272 -0.00153
Sr6 0.00444 0.00693 -0.00372
Sr7 0.00512 -0.00303 -0.00042
Sr8 0.00149 0.00081 0.00076
Sr9 0.00186 0.00035 0.00111
Sr10 -0.00263 -0.00373 0.00209
Sr11 -0.00020 0.00071 0.00262
Sr12 -0.00056 -0.00026 0.00024
Ru1 -0.00261 0.00255 0.00470
Ru2 -0.00444 -0.01357 -0.00484

O16 moved by -0.00751 -0.01298 0.00000
O1 -0.00361 -0.00005 -0.00378
O2 0.00524 -0.00441 -0.00420
O3 -0.00535 -0.00899 -0.00549
O4 0.00112 -0.00098 0.00038
O5 -0.00260 0.00141 0.00053
O6 0.00079 0.00571 0.00360
O7 -0.00161 0.00265 0.00004
O8 -0.01283 -0.00995 0.03345
O9 -0.00461 -0.00402 -0.00132
O10 -0.00064 -0.00201 0.00111
O11 -0.00288 -0.00105 0.00296
O12 -0.00077 -0.00084 0.00028
O13 -0.00325 0.00264 -0.00561
O14 -0.00041 0.00147 -0.00144
O15 -0.00499 0.00725 -0.00976
O16 0.01409 0.16156 -0.05816
O17 0.00938 0.00373 -0.00226
O18 -0.00140 -0.05516 -0.00855
O19 0.00448 -0.00126 0.00200
O20 -0.00090 -0.00064 0.00030
O21 0.00191 0.00104 0.00176
O22 -0.00199 -0.00803 0.00112
O23 0.00476 0.00465 -0.00282
O24 -0.00241 0.00061 -0.00124
O25 -0.00115 0.00063 0.00073
O26 -0.00039 -0.00041 -0.00120
O27 0.00157 -0.00147 0.00009
O28 -0.00151 -0.00776 0.00163
O29 -0.00536 -0.00553 0.00118
O30 0.00172 -0.03990 -0.00323
O31 0.00912 -0.01445 0.01167
O32 -0.00855 -0.00810 0.02496
O33 -0.00094 0.00959 -0.00748
O34 -0.00280 0.00416 -0.00396
O35 -0.00166 0.00129 0.00122
O36 -0.00058 0.00002 0.00027
Ti1 0.01036 0.02271 0.01584
Ti2 0.01211 -0.00309 -0.00940
Ti3 0.00337 -0.00262 0.00638
Ti4 0.00040 0.00080 -0.00326
Ti5 -0.00171 0.00179 0.00111
Ti6 -0.01106 -0.02178 -0.00051
Ge1 -0.00418 0.00790 -0.00452
Ge2 -0.00759 -0.03841 0.01170
Ge3 0.00024 -0.00141 -0.00006
Ge4 0.00205 -0.00266 0.00282
Sr1 0.00079 0.00177 0.00063
Sr2 -0.00417 -0.00764 0.00307
Sr3 0.00479 -0.00283 0.00065
Sr4 0.00203 0.00460 -0.00153
Sr5 0.00669 -0.00193 0.00064
Sr6 -0.00407 -0.00560 0.00381
Sr7 -0.00706 0.00481 0.00105
Sr8 0.00051 -0.00058 0.00155
Sr9 -0.00199 -0.00191 -0.00227
Sr10 0.00215 0.00542 -0.00126
Sr11 -0.00171 -0.00246 -0.00200
Sr12 0.00091 -0.00122 -0.00002
Ru1 0.00717 -0.00070 -0.00132
Ru2 0.00897 0.01167 0.00806

O16 moved by -0.00503 0.00000 0.01413
O1 -0.00081 0.00318 -0.00099
O2 0.00361 -0.00145 -0.00188
O3 -0.00359 -0.00547 -0.00335
O4 0.00007 0.00013 0.00404
O5 -0.00451 0.00238 0.00521
O6 -0.00012 0.00509 0.00790
O7 -0.00335 0.00086 0.00022
O8 -0.02118 -0.02488 0.04259
O9 -0.00396 -0.00195 -0.00020
O10 -0.00191 -0.00155 0.00691
O11 -0.00359 -0.00078 0.00394
O12 0.00133 0.00244 0.00404
O13 -0.00192 0.00684 -0.00468
O14 0.00267 0.00246 -0.00200
O15 0.02368 0.00562 0.02527
O16 -0.00378 0.07093 -0.15947
O17 -0.00510 0.00517 -0.00797
O18 -0.00083 -0.00821 -0.01166
O19 0.00379 -0.00274 -0.00020
O20 -0.00127 0.00135 0.00068
O21 0.00032 0.00246 0.00177
O22 -0.00261 -0.00021 -0.00137
O23 -0.00654 0.00576 -0.00891
O24 -0.00232 -0.00133 -0.00293
O25 -0.00208 -0.00104 0.00120
O26 0.00194 0.00014 -0.00041
O27 -0.00051 -0.00031 0.00033
O28 -0.00191 -0.00129 -0.00104
O29 -0.00043 -0.00208 -0.00155
O30 -0.00081 -0.00640 -0.01115
O31 0.00907 -0.01507 0.01187
O32 -0.01310 -0.02031 0.03021
O33 0.01885 0.00292 0.01632
O34 0.00305 0.00172 0.00478
O35 -0.00285 0.00147 0.00648
O36 0.00044 0.00080 0.00215
Ti1 0.00122 0.00409 0.00922
Ti2 0.01786 -0.00140 -0.01828
Ti3 -0.00634 -0.01340 -0.00826
Ti4 0.00210 -0.00156 -0.00528
Ti5 0.00281 0.00136 0.00164
Ti6 -0.00581 0.00468 0.02753
Ge1 -0.00258 0.00578 -0.00785
Ge2 -0.00155 -0.01335 0.04149
Ge3 0.00293 -0.00193 0.00212
Ge4 -0.00410 -0.00693 -0.00733
Sr1 0.00041 -0.00021 -0.00200
Sr2 0.00082 -0.00742 0.00022
Sr3 0.00120 0.00097 0.00877
Sr4 0.00083 0.00346 0.00122
Sr5 0.00117 0.00011 0.00829
Sr6 0.00123 -0.00553 0.00001
Sr7 -0.00210 0.00082 0.00278
Sr8 -0.00107 0.00051 0.00130
Sr9 -0.00122 0.00017 -0.00624
Sr10 0.00089 0.00419 -0.00009
Sr11 -0.00151 -0.00081 -0.00576
Sr12 -0.00102 0.00040 0.00092
Ru1 0.00946 -0.00071 -0.00701
Ru2 0.00459 0.00008 0.00637

O16 moved by 0.00503 0.00000 -0.01413
O1 -0.00193 -0.00172 0.00044
O2 -0.00021 -0.00152 -0.00102
O3 0.00016 -0.00241 -0.00323
O4 0.00156 0.00045 -0.00453
O5 0.00388 -0.00002 -0.00562
O6 0.00023 -0.00192 -0.00645
O7 0.00435 -0.00260 0.00009
O8 0.02207 0.02532 -0.04164
O9 0.00300 0.00428 0.00178
O10 0.00050 0.00298 -0.00896
O11 -0.00174 0.00191 -0.00214
O12 -0.00389 -0.00221 -0.00448
O13 -0.00154 0.00112 -0.00200
O14 0.00076 0.00049 -0.00099
O15 -0.02609 -0.00705 -0.02569
O16 0.00362 -0.07211 0.16074
O17 0.00659 -0.00644 0.00844
O18 -0.00125 0.00337 0.00815
O19 -0.00202 0.00503 -0.00238
O20 -0.00177 -0.00035 0.00077
O21 0.00166 0.00081 0.00121
O22 0.00010 -0.00004 0.00095
O23 0.00154 -0.00702 0.01065
O24 0.00091 -0.00017 0.00085
O25 0.00120 -0.00139 0.00051
O26 -0.00064 -0.00130 0.00043
O27 0.00158 0.00210 0.00011
O28 0.00199 -0.00187 0.00246
O29 -0.00022 -0.00028 0.00113
O30 0.00244 0.00549 0.01068
O31 -0.00712 0.01189 -0.00895
O32 0.01024 0.01981 -0.02930
O33 -0.01728 -0.00520 -0.01890
O34 -0.00515 0.00346 -0.00830
O35 0.00450 -0.00013 -0.00609
O36 -0.00010 0.00115 -0.00046
Ti1 -0.00162 0.00039 -0.00216
Ti2 -0.01924 -0.00207 0.01657
Ti3 0.00601 0.00885 0.01554
Ti4 0.00262 -0.00454 0.00268
Ti5 -0.00433 0.00215 -0.00343
Ti6 0.00961 0.00271 -0.03100
Ge1 0.00480 -0.00403 0.00632
Ge2 0.00184 0.01299 -0.03954
Ge3 -0.00078 0.00018 -0.00343
Ge4 0.00309 0.00546 0.00835
Sr1 0.00011 -0.00008 0.00115
Sr2 -0.00157 0.00614 0.00143
Sr3 -0.00146 0.00046 -0.00993
Sr4 0.00119 -0.00364 0.00113
Sr5 -0.00051 0.00028 -0.00914
Sr6 -0.00064 0.00653 -0.00067
Sr7 0.00018 0.00096 -0.00214
Sr8 0.00309 -0.00032 0.00094
Sr9 0.00106 -0.00172 0.00503
Sr10 -0.00138 -0.00251 0.00084
Sr11 -0.00039 -0.00097 0.00642
Sr12 0.00135 -0.00186 -0.00066
Ru1 -0.00501 0.00253 0.01027
Ru2 0.00002 -0.00186 -0.00289

O17 moved by 0.00751 -0.01298 0.00000
O1 0.00135 0.00005 0.00065
O2 -0.00103 -0.00223 -0.00201
O3 -0.00187 -0.00476 -0.00239
O4 0.00123 -0.00093 -0.00003
O5 0.00110 -0.00072 -0.00313
O6 0.00032 0.00202 0.00121
O7 0.00147 -0.00049 0.00045
O8 0.00456 0.00285 -0.00349
O9 0.00121 0.00192 0.00227
O10 -0.00235 0.00194 -0.00268
O11 -0.00259 -0.00174 -0.00116
O12 -0.00268 -0.00282 -0.00233
O13 0.00125 -0.00303 -0.00068
O14 -0.00208 0.00112 -0.00116
O15 0.00121 -0.01835 -0.03350
O16 0.04169 -0.02575 0.00731
O17 -0.12251 0.08982 0.05347
O18 0.00001 0.00843 0.00148
O19 -0.00775 0.00401 0.00593
O20 -0.00170 -0.00139 0.00357
O21 -0.00009 -0.00050 0.00151
O22 -0.00326 -0.00081 -0.00005
O23 0.00326 -0.00514 -0.00020
O24 -0.00131 0.00881 0.00325
O25 -0.01204 0.00411 0.00737
O26 0.01640 0.00016 -0.01049
O27 0.00237 -0.01033 -0.02260
O28 0.03389 -0.02206 0.00584
O29 0.00373 -0.00516 -0.00087
O30 0.00190 -0.00727 -0.00156
O31 0.00331 -0.00783 0.00314
O32 -0.00145 -0.00275 0.00375
O33 0.00460 0.00076 0.00144
O34 -0.00249 0.00525 -0.00463
O35 0.00223 0.00126 0.00172
O36 0.00070 0.00044 -0.00020
Ti1 -0.00088 0.00106 0.00097
Ti2 -0.00372 -0.00424 -0.00041
Ti3 0.00694 0.00988 0.01291
Ti4 0.00308 -0.00030 -0.00304
Ti5 0.01444 -0.02357 -0.00325
Ti6 -0.00838 0.02077 -0.01273
Ge1 0.00677 0.00899 0.00480
Ge2 0.02353 -0.02719 -0.00499
Ge3 0.00128 -0.00192 -0.00198
Ge4 -0.00711 -0.00389 0.00365
Sr1 -0.00038 0.00065 -0.00093
Sr2 -0.00346 0.00287 0.00289
Sr3 -0.00630 -0.00233 -0.00148
Sr4 0.00164 0.00007 0.00180
Sr5 0.00568 0.00563 -0.00144
Sr6 0.00297 -0.00600 -0.00502
Sr7 0.00409 0.00284 -0.00108
Sr8 0.00125 -0.00076 0.00194
Sr9 -0.00003 -0.00467 0.00353
Sr10 -0.00287 0.00492 0.00143
Sr11 -0.00075 -0.00006 -0.00019
Sr12 0.00455 -0.00747 -0.00204
Ru1 0.00154 0.00132 0.00139
Ru2 -0.00646 0.01445 -0.00803

O17 moved by -0.00751 0.01298 0.00000
O1 -0.00406 0.00142 -0.00124
O2 0.00443 -0.00070 -0.00094
O3 -0.00154 -0.00317 -0.00428
O4 0.00043 0.00144 -0.00047
O5 -0.00179 0.00309 0.00275
O6 -0.00025 0.00112 0.00025
O7 -0.00044 -0.00130 -0.00007
O8 -0.00319 -0.00171 0.00346
O9 -0.00210 0.00051 -0.00060
O10 0.00092 -0.00042 0.00060
O11 -0.00274 0.00288 0.00294
O12 0.00013 0.00307 0.00191
O13 -0.00466 0.01092 -0.00592
O14 0.00554 0.00180 -0.00180
O15 -0.00394 0.01697 0.03336
O16 -0.04240 0.02429 -0.00572
O17 0.12520 -0.09114 -0.05376
O18 -0.00180 -0.01344 -0.00496
O19 0.00952 -0.00157 -0.00862
O20 -0.00139 0.00240 -0.00205
O21 0.00208 0.00380 0.00154
O22 0.00071 0.00058 -0.00038
O23 -0.00872 0.00397 0.00204
O24 -0.00046 -0.01048 -0.00534
O25 0.01104 -0.00672 -0.00541
O26 -0.01498 -0.00137 0.01044
O27 -0.00136 0.01209 0.02276
O28 -0.03317 0.01864 -0.00437
O29 -0.00431 0.00284 0.00045
O30 -0.00025 0.00675 0.00105
O31 -0.00134 0.00458 -0.00016
O32 -0.00155 0.00174 -0.00237
O33 -0.00284 -0.00303 -0.00399
O34 0.00039 -0.00007 0.00111
O35 -0.00053 0.00008 -0.00137
O36 -0.00037 0.00150 0.00186
Ti1 0.00048 0.00337 0.00622
Ti2 0.00213 0.00071 -0.00125
Ti3 -0.00724 -0.01442 -0.00572
Ti4 0.00170 -0.00585 0.00040
Ti5 -0.01464 0.02738 0.00048
Ti6 0.01315 -0.01481 0.01022
Ge1 -0.00453 -0.00729 -0.00625
Ge2 -0.02646 0.02821 0.00754
Ge3 0.00100 0.00030 0.00055
Ge4 0.00608 0.00242 -0.00256
Sr1 0.00090 -0.00094 0.00006
Sr2 0.00298 -0.00455 -0.00213
Sr3 0.00620 0.00388 0.00029
Sr4 0.00036 -0.00030 0.00050
Sr5 -0.00526 -0.00439 0.00063
Sr6 -0.00280 0.00748 0.00513
Sr7 -0.00598 -0.00208 0.00167
Sr8 0.00083 0.00099 0.00035
Sr9 -0.00009 0.00312 -0.00473
Sr10 0.00237 -0.00324 -0.00059
Sr11 -0.00118 -0.00170 0.00084
Sr12 -0.00412 0.00602 0.00241
Ru1 0.00296 0.00055 0.00198
Ru2 0.01097 -0.01621 0.01123

O17 moved by 0.00751 0.01298 0.00000
O1 0.00256 -0.00133 0.00254
O2 0.00107 0.00069 0.00234
O3 0.00061 0.00166 -0.00113
O4 -0.00259 0.00558 -0.00474
O5 -0.00105 0.00210 -0.00001
O6 -0.00073 0.00064 -0.00037
O7 0.00312 -0.00159 0.00280
O8 0.00443 -0.00162 -0.00316
O9 0.00057 0.00101 0.00126
O10 -0.00026 0.00000 -0.00032
O11 -0.00164 0.00237 -0.00177
O12 -0.00049 0.00237 0.00096
O13 -0.00238 0.00533 -0.00254
O14 0.00216 0.00427 0.00167
O15 -0.01028 -0.00232 0.00854
O16 0.00191 -0.01131 0.00366
O17 -0.12992 -0.09535 0.05441
O18 0.04294 0.02440 0.00559
O19 0.00428 0.01757 -0.03387
O20 -0.00509 0.00073 0.00022
O21 0.00182 0.00523 0.00089
O22 0.00024 0.00796 -0.00132
O23 0.00213 0.00481 0.00092
O24 0.03171 0.01692 0.00205
O25 0.00238 0.00985 -0.02458
O26 0.01730 -0.00219 -0.01139
O27 -0.00970 -0.00369 0.00643
O28 -0.00029 -0.01137 0.00455
O29 0.00552 0.00388 -0.00091
O30 -0.00147 0.00031 -0.00028
O31 0.00058 -0.00029 0.00237
O32 -0.00357 -0.00064 0.00118
O33 0.00378 -0.00011 -0.00026
O34 -0.00048 0.00323 -0.00268
O35 0.00226 0.00006 0.00176
O36 -0.00138 -0.00197 -0.00239
Ti1 -0.01286 -0.01637 -0.00903
Ti2 -0.00372 0.00086 -0.00068
Ti3 0.00030 -0.00576 0.00095
Ti4 0.01170 -0.01471 0.01003
Ti5 0.01704 0.02965 -0.00312
Ti6 0.00195 0.00377 -0.00413
Ge1 0.00097 0.00019 -0.00196
Ge2 0.02239 0.02734 -0.00484
Ge3 -0.00603 -0.01376 -0.00791
Ge4 -0.00760 0.00220 0.00398
Sr1 0.00011 -0.00096 -0.00081
Sr2 0.00057 -0.00126 0.00118
Sr3 -0.00680 0.00418 -0.00155
Sr4 -0.00252 -0.00339 0.00343
Sr5 0.00586 -0.00303 -0.00192
Sr6 0.00261 0.00745 -0.00494
Sr7 0.00431 -0.00373 -0.00080
Sr8 -0.00199 -0.00468 0.00285
Sr9 0.00016 0.00327 0.00364
Sr10 0.00031 0.00165 0.00086
Sr11 -0.00137 -0.00195 0.00014
Sr12 0.00476 0.00648 -0.00264
Ru1 0.00670 -0.00480 0.00465
Ru2 0.00308 0.00019 0.00016

O17 moved by -0.00751 -0.01298 0.00000
O1 -0.00532 0.00283 -0.00318
O2 0.00242 -0.00362 -0.00536
O3 -0.00411 -0.00963 -0.00554
O4 0.00424 -0.00506 0.00422
O5 0.00039 0.00024 -0.00044
O6 0.00083 0.00250 0.00178
O7 -0.00206 -0.00021 -0.00237
O8 -0.00305 0.00278 0.00312
O9 -0.00148 0.00139 0.00038
O10 -0.00115 0.00151 -0.00173
O11 -0.00375 -0.00121 0.00365
O12 -0.00207 -0.00215 -0.00141
O13 -0.00110 0.00261 -0.00407
O14 0.00124 -0.00133 -0.00458
O15 0.00749 0.00065 -0.00929
O16 -0.00128 0.00922 -0.00194
O17 0.13220 0.09395 -0.05434
O18 -0.04614 -0.03010 -0.00921
O19 -0.00249 -0.01540 0.03177
O20 0.00205 0.00027 0.00126
O21 0.00017 -0.00196 0.00216
O22 -0.00279 -0.00820 0.00090
O23 -0.00738 -0.00599 0.00088
O24 -0.03248 -0.01817 -0.00409
O25 -0.00334 -0.01220 0.02593
O26 -0.01584 0.00108 0.01130
O27 0.01071 0.00572 -0.00572
O28 0.00005 0.00837 -0.00316
O29 -0.00630 -0.00620 0.00052
O30 0.00313 -0.00084 -0.00025
O31 0.00143 -0.00298 0.00063
O32 0.00050 -0.00035 0.00031
O33 -0.00197 -0.00212 -0.00224
O34 -0.00162 0.00196 -0.00088
O35 -0.00056 0.00128 -0.00140
O36 0.00171 0.00391 0.00407
Ti1 0.01266 0.02104 0.01642
Ti2 0.00214 -0.00433 -0.00097
Ti3 -0.00054 0.00129 0.00633
Ti4 -0.00697 0.00863 -0.01273
Ti5 -0.01711 -0.02645 0.00027
Ti6 0.00266 0.00240 0.00141
Ge1 0.00116 0.00142 0.00046
Ge2 -0.02507 -0.02532 0.00723
Ge3 0.00823 0.01202 0.00634
Ge4 0.00656 -0.00369 -0.00288
Sr1 0.00040 0.00066 -0.00001
Sr2 -0.00109 -0.00042 -0.00038
Sr3 0.00668 -0.00263 0.00035
Sr4 0.00456 0.00319 -0.00118
Sr5 -0.00531 0.00428 0.00103
Sr6 -0.00243 -0.00601 0.00505
Sr7 -0.00633 0.00452 0.00147
Sr8 0.00400 0.00487 -0.00051
Sr9 -0.00027 -0.00480 -0.00483
Sr10 -0.00076 0.00003 -0.00006
Sr11 -0.00055 0.00018 0.00050
Sr12 -0.00433 -0.00796 0.00300
Ru1 -0.00211 0.00664 -0.00128
Ru2 0.00155 -0.00213 0.00322

O17 moved by -0.00503 0.00000 0.01413
O1 -0.00510 0.00384 -0.00246
O2 0.00584 0.00033 -0.00327
O3 -0.00338 -0.00786 -0.00504
O4 0.00582 -0.00786 0.00734
O5 -0.00472 0.00318 0.00709
O6 0.00129 0.00217 0.00427
O7 0.00009 -0.00076 -0.00130
O8 -0.00790 0.00055 0.00477
O9 -0.00069 0.00063 0.00018
O10 0.00096 0.00069 0.00354
O11 -0.00685 0.00105 0.01157
O12 0.00014 0.00376 0.00360
O13 -0.00387 0.01023 -0.00667
O14 0.00602 0.00228 -0.00446
O15 -0.00759 0.03680 0.04545
O16 -0.02034 0.01694 -0.01269
O17 0.18926 0.00098 -0.21226
O18 -0.02145 -0.02171 -0.01646
O19 -0.00649 -0.03594 0.04528
O20 0.00301 -0.00097 -0.00089
O21 0.00111 -0.00116 0.00137
O22 -0.00131 -0.00359 -0.00151
O23 -0.00758 -0.00141 0.00014
O24 -0.01494 -0.01645 -0.01536
O25 -0.00595 -0.02911 0.03456
O26 -0.03218 0.00016 0.02230
O27 -0.00296 0.02830 0.03152
O28 -0.01542 0.01583 -0.01388
O29 -0.00370 -0.00128 -0.00116
O30 0.00089 0.00243 -0.00110
O31 -0.00032 0.00307 0.00011
O32 -0.00013 -0.00040 -0.00110
O33 -0.00298 -0.00439 -0.00335
O34 0.00036 -0.00050 0.00589
O35 0.00287 0.00066 0.00411
O36 0.00154 0.00382 0.00889
Ti1 0.00500 0.01155 0.01574
Ti2 0.00127 -0.00191 -0.00671
Ti3 -0.00960 -0.02042 -0.01299
Ti4 -0.01000 0.01639 -0.02096
Ti5 -0.00964 -0.00007 0.03002
Ti6 0.00785 -0.00579 0.00983
Ge1 -0.00552 -0.01245 -0.01244
Ge2 -0.03295 0.00209 0.04488
Ge3 0.00391 0.00754 0.00797
Ge4 0.01038 -0.00020 -0.01127
Sr1 0.00010 -0.00048 -0.00185
Sr2 0.00330 -0.00330 -0.00102
Sr3 0.00705 0.00056 0.00272
Sr4 0.00490 0.00215 0.00009
Sr5 -0.00588 -0.00125 0.01003
Sr6 -0.00953 0.00078 0.00442
Sr7 -0.00664 0.00225 0.01076
Sr8 0.00433 0.00499 -0.00092
Sr9 0.00291 -0.00083 -0.01473
Sr10 0.00276 -0.00355 -0.00064
Sr11 -0.00185 -0.00057 -0.00123
Sr12 -0.00964 -0.00081 0.00384
Ru1 -0.00168 0.00974 -0.00618
Ru2 0.00582 -0.01072 0.01154

O17 moved by 0.00503 0.00000 -0.01413
O1 0.00244 -0.00241 0.00193
O2 -0.00246 -0.00327 0.00039
O3 -0.00002 0.00001 -0.00151
O4 -0.00419 0.00840 -0.00789
O5 0.00402 -0.00078 -0.00748
O6 -0.00126 0.00094 -0.00288
O7 0.00095 -0.00102 0.00167
O8 0.00932 0.00061 -0.00489
O9 -0.00022 0.00175 0.00144
O10 -0.00243 0.00084 -0.00565
O11 0.00150 0.00002 -0.00979
O12 -0.00268 -0.00349 -0.00400
O13 0.00040 -0.00227 -0.00001
O14 -0.00258 0.00067 0.00144
O15 0.00469 -0.03747 -0.04525
O16 0.02096 -0.01901 0.01425
O17 -0.18486 -0.00264 0.21103
O18 0.01964 0.01667 0.01282
O19 0.00809 0.03741 -0.04696
O20 -0.00600 0.00196 0.00227
O21 0.00087 0.00439 0.00158
O22 -0.00123 0.00338 0.00109
O23 0.00225 0.00029 0.00169
O24 0.01326 0.01496 0.01361
O25 0.00503 0.02755 -0.03369
O26 0.03415 -0.00132 -0.02281
O27 0.00396 -0.02724 -0.03176
O28 0.01526 -0.01895 0.01557
O29 0.00306 -0.00107 0.00075
O30 0.00075 -0.00298 0.00058
O31 0.00233 -0.00642 0.00298
O32 -0.00296 -0.00062 0.00264
O33 0.00485 0.00219 0.00091
O34 -0.00244 0.00573 -0.00947
O35 -0.00115 0.00068 -0.00374
O36 -0.00117 -0.00191 -0.00726
Ti1 -0.00541 -0.00716 -0.00875
Ti2 -0.00284 -0.00157 0.00515
Ti3 0.00925 0.01576 0.02027
Ti4 0.01463 -0.02235 0.01837
Ti5 0.01403 0.00358 -0.03547
Ti6 -0.00323 0.01198 -0.01272
Ge1 0.00790 0.01431 0.01101
Ge2 0.02291 -0.00047 -0.03839
Ge3 -0.00170 -0.00926 -0.00935
Ge4 -0.01163 -0.00129 0.01238
Sr1 0.00040 0.00018 0.00101
Sr2 -0.00379 0.00162 0.00189
Sr3 -0.00723 0.00099 -0.00396
Sr4 -0.00286 -0.00236 0.00227
Sr5 0.00642 0.00179 -0.01089
Sr6 0.00959 0.00069 -0.00479
Sr7 0.00474 -0.00072 -0.01013
Sr8 -0.00234 -0.00486 0.00317
Sr9 -0.00301 -0.00072 0.01364
Sr10 -0.00328 0.00531 0.00137
Sr11 -0.00008 -0.00119 0.00187
Sr12 0.01028 -0.00065 -0.00302
Ru1 0.00639 -0.00803 0.00951
Ru2 -0.00125 0.00887 -0.00810

O18 moved by 0.00751 -0.01298 0.00000
O1 0.00038 0.01224 0.00627
O2 0.01052 -0.00815 -0.02530
O3 -0.01190 -0.01969 -0.01631
O4 0.00064 0.00002 -0.00054
O5 -0.00096 0.00009 -0.00119
O6 -0.00192 -0.00452 -0.00449
O7 0.00296 -0.00344 -0.00021
O8 0.01369 -0.00953 -0.03033
O9 0.00160 0.00372 0.00045
O10 -0.00107 0.00537 -0.00458
O11 -0.00305 0.00092 0.00164
O12 -0.00096 -0.00252 -0.00277
O13 -0.00242 0.00356 -0.00329
O14 0.00018 -0.00087 0.00082
O15 -0.00544 -0.00368 -0.00404
O16 0.00197 -0.05308 0.00687
O17 -0.00959 0.00371 0.00325
O18 -0.01139 0.16376 0.05613
O19 0.00282 0.00996 0.00658
O20 -0.00170 0.00057 0.00231
O21 0.00298 0.00039 0.00500
O22 -0.00224 -0.03688 0.00246
O23 0.00334 -0.00583 -0.00009
O24 0.00129 -0.00743 -0.00109
O25 -0.00103 -0.00291 0.00136
O26 0.00136 -0.00028 0.00120
O27 0.00246 0.00359 -0.00012
O28 0.00108 -0.00017 0.00061
O29 -0.00984 0.00499 0.00427
O30 0.00214 -0.00797 -0.00133
O31 0.00511 -0.00736 0.00354
O32 -0.00413 -0.00296 0.00359
O33 0.00310 -0.00191 0.00209
O34 -0.00043 0.00142 -0.00118
O35 0.00325 0.00109 -0.00106
O36 0.00149 0.00228 0.00271
Ti1 0.01176 -0.03621 -0.00589
Ti2 -0.01193 -0.00312 0.00931
Ti3 0.00275 0.00225 0.00550
Ti4 0.00097 -0.00452 -0.00493
Ti5 0.00085 0.00103 -0.00358
Ti6 -0.00728 0.02292 -0.01348
Ge1 -0.00693 -0.00036 0.00466
Ge2 0.01189 -0.03122 -0.00382
Ge3 -0.00628 0.01180 -0.00817
Ge4 -0.00275 -0.00241 -0.00117
Sr1 0.00128 -0.00179 0.00182
Sr2 -0.00136 0.00411 0.00323
Sr3 -0.00872 -0.00022 -0.00197
Sr4 0.00424 -0.00738 -0.00207
Sr5 0.00663 0.00473 -0.00097
Sr6 0.00436 -0.00562 -0.00417
Sr7 -0.00446 -0.00393 -0.00124
Sr8 -0.00124 0.00500 0.00325
Sr9 0.00161 -0.00149 0.00122
Sr10 0.00025 0.00037 0.00047
Sr11 -0.00146 0.00072 -0.00057
Sr12 -0.00044 -0.00127 0.00037
Ru1 0.00867 0.00940 0.00750
Ru2 0.00330 -0.00127 0.00142

O18 moved by -0.00751 0.01298 0.00000
O1 -0.00290 -0.01085 -0.00657
O2 -0.00706 0.00522 0.02212
O3 0.00845 0.01164 0.00964
O4 0.00100 0.00054 0.00001
O5 0.00031 0.00227 0.00076
O6 0.00200 0.00766 0.00591
O7 -0.00192 0.00166 0.00063
O8 -0.01244 0.01073 0.03072
O9 -0.00251 -0.00135 0.00121
O10 -0.00035 -0.00386 0.00250
O11 -0.00229 0.00022 0.00016
O12 -0.00159 0.00276 0.00232
O13 -0.00103 0.00438 -0.00334
O14 0.00323 0.00382 -0.00375
O15 0.00268 0.00215 0.00341
O16 -0.00155 0.05241 -0.00526
O17 0.01099 -0.00522 -0.00286
O18 0.00890 -0.16950 -0.05999
O19 -0.00116 -0.00760 -0.00922
O20 -0.00134 0.00041 -0.00082
O21 -0.00098 0.00292 -0.00193
O22 -0.00042 0.03599 -0.00288
O23 -0.00871 0.00471 0.00192
O24 -0.00281 0.00587 -0.00100
O25 0.00011 0.00050 0.00030
O26 -0.00004 -0.00090 -0.00123
O27 -0.00141 -0.00178 0.00051
O28 -0.00098 -0.00298 0.00081
O29 0.00945 -0.00708 -0.00466
O30 -0.00041 0.00751 0.00084
O31 -0.00313 0.00413 -0.00058
O32 0.00112 0.00198 -0.00215
O33 -0.00134 -0.00040 -0.00466
O34 -0.00167 0.00376 -0.00235
O35 -0.00157 0.00023 0.00146
O36 -0.00113 -0.00034 -0.00099
Ti1 -0.01330 0.03956 0.01179
Ti2 0.01037 -0.00037 -0.01100
Ti3 -0.00306 -0.00681 0.00176
Ti4 0.00375 -0.00166 0.00226
Ti5 -0.00228 0.00248 0.00188
Ti6 0.01201 -0.01701 0.01096
Ge1 0.00916 0.00206 -0.00610
Ge2 -0.01165 0.03395 0.00633
Ge3 0.00851 -0.01350 0.00661
Ge4 0.00168 0.00109 0.00219
Sr1 -0.00075 0.00148 -0.00269
Sr2 0.00086 -0.00582 -0.00247
Sr3 0.00795 0.00226 0.00082
Sr4 -0.00226 0.00711 0.00450
Sr5 -0.00613 -0.00444 0.00012
Sr6 -0.00399 0.00722 0.00427
Sr7 0.00344 0.00511 0.00184
Sr8 0.00329 -0.00479 -0.00091
Sr9 -0.00173 -0.00004 -0.00239
Sr10 -0.00079 0.00131 0.00033
Sr11 -0.00047 -0.00249 0.00122
Sr12 0.00079 -0.00018 -0.00015
Ru1 -0.00410 -0.00760 -0.00415
Ru2 0.00121 -0.00055 0.00191

O18 moved by 0.00751 0.01298 0.00000
O1 0.00842 -0.01504 0.01720
O2 -0.01573 -0.00129 0.01562
O3 0.01653 0.02703 0.02206
O4 0.00320 -0.00179 0.00303
O5 -0.00078 0.00326 0.00184
O6 0.00325 0.00983 0.00614
O7 -0.00106 0.00009 0.00054
O8 -0.01757 0.00485 0.02272
O9 -0.00163 -0.00172 0.00005
O10 -0.00139 -0.00350 0.00076
O11 -0.00298 -0.00103 0.00103
O12 -0.00171 0.00300 0.00111
O13 -0.00063 0.00641 -0.00459
O14 0.00329 0.00495 -0.00404
O15 0.00292 0.00672 0.00668
O16 -0.01045 0.05786 -0.00817
O17 0.05716 0.02027 -0.00861
O18 -0.14379 -0.24650 -0.12207
O19 0.01476 -0.01362 0.02375
O20 0.00561 -0.00096 -0.00254
O21 -0.00240 -0.00019 -0.00193
O22 -0.00919 0.04107 -0.00719
O23 -0.00948 0.00262 0.00181
O24 0.00420 0.00912 0.00017
O25 0.00052 0.00400 -0.00260
O26 0.00661 -0.00167 -0.00273
O27 -0.00006 -0.00331 -0.00306
O28 0.00577 -0.00613 0.00242
O29 0.04173 0.01485 -0.00573
O30 0.00351 0.00746 0.00106
O31 -0.00295 0.00295 -0.00176
O32 0.00259 0.00313 -0.00303
O33 -0.00218 -0.00356 -0.00456
O34 -0.00137 0.00430 -0.00198
O35 -0.00243 -0.00092 0.00261
O36 0.00355 0.00035 0.00501
Ti1 0.02321 0.04798 0.01937
Ti2 0.01020 0.00032 -0.00875
Ti3 -0.00280 -0.01034 0.00077
Ti4 -0.00557 0.00977 -0.00789
Ti5 -0.02383 0.00125 0.01390
Ti6 0.01282 -0.01699 0.01403
Ge1 0.01103 0.00328 -0.00376
Ge2 0.02214 0.04256 0.01403
Ge3 0.00984 -0.01480 0.00782
Ge4 -0.00395 0.00783 -0.00384
Sr1 0.00009 0.00075 -0.00437
Sr2 0.00085 -0.00538 -0.00323
Sr3 0.00710 0.00939 0.00214
Sr4 0.00552 0.00762 0.00792
Sr5 -0.00676 -0.01201 0.00078
Sr6 0.00365 0.00681 0.00885
Sr7 0.00333 0.01124 0.00267
Sr8 0.00404 -0.00507 -0.00101
Sr9 -0.00056 -0.00166 -0.00344
Sr10 -0.00601 0.00105 -0.00218
Sr11 -0.00058 -0.00172 0.00109
Sr12 -0.00362 -0.00106 -0.00306
Ru1 -0.00687 -0.01414 -0.00872
Ru2 -0.00911 0.00042 0.00575

O18 moved by -0.00751 -0.01298 0.00000
O1 -0.01096 0.01684 -0.01763
O2 0.01933 -0.00133 -0.01842
O3 -0.02029 -0.03553 -0.02910
O4 -0.00159 0.00237 -0.00359
O5 0.00013 -0.00089 -0.00226
O6 -0.00325 -0.00684 -0.00483
O7 0.00213 -0.00189 -0.00015
O8 0.01890 -0.00392 -0.02291
O9 0.00077 0.00415 0.00159
O10 -0.00003 0.00501 -0.00287
O11 -0.00238 0.00217 0.00075
O12 -0.00084 -0.00273 -0.00153
O13 -0.00275 0.00149 -0.00201
O14 0.00013 -0.00201 0.00113
O15 -0.00573 -0.00832 -0.00734
O16 0.01050 -0.05866 0.00971
O17 -0.05431 -0.02128 0.00885
O18 0.14134 0.24009 0.11780
O19 -0.01318 0.01573 -0.02644
O20 -0.00877 0.00200 0.00403
O21 0.00442 0.00352 0.00498
O22 0.00693 -0.04212 0.00699
O23 0.00416 -0.00375 0.00002
O24 -0.00556 -0.01069 -0.00223
O25 -0.00143 -0.00642 0.00422
O26 -0.00522 0.00051 0.00269
O27 0.00106 0.00504 0.00343
O28 -0.00575 0.00300 -0.00097
O29 -0.04347 -0.01746 0.00561
O30 -0.00191 -0.00792 -0.00155
O31 0.00491 -0.00617 0.00476
O32 -0.00565 -0.00415 0.00447
O33 0.00396 0.00127 0.00204
O34 -0.00072 0.00087 -0.00155
O35 0.00414 0.00226 -0.00226
O36 -0.00322 0.00160 -0.00335
Ti1 -0.02683 -0.04928 -0.01778
Ti2 -0.01193 -0.00378 0.00726
Ti3 0.00247 0.00581 0.00646
Ti4 0.01038 -0.01602 0.00535
Ti5 0.02218 0.00228 -0.01547
Ti6 -0.00807 0.02297 -0.01664
Ge1 -0.00876 -0.00156 0.00230
Ge2 -0.01934 -0.03412 -0.00645
Ge3 -0.00772 0.01318 -0.00946
Ge4 0.00288 -0.00924 0.00491
Sr1 0.00041 -0.00107 0.00351
Sr2 -0.00133 0.00373 0.00403
Sr3 -0.00746 -0.00771 -0.00336
Sr4 -0.00372 -0.00821 -0.00517
Sr5 0.00731 0.01235 -0.00168
Sr6 -0.00311 -0.00495 -0.00913
Sr7 -0.00504 -0.00960 -0.00205
Sr8 -0.00204 0.00528 0.00335
Sr9 0.00044 0.00015 0.00232
Sr10 0.00555 0.00061 0.00303
Sr11 -0.00134 -0.00005 -0.00044
Sr12 0.00396 -0.00038 0.00325
Ru1 0.01152 0.01611 0.01226
Ru2 0.01378 -0.00230 -0.00257

O18 moved by -0.00503 0.00000 0.01413
O1 0.01737 -0.00385 0.01819
O2 -0.01099 0.01673 0.02704
O3 0.00815 0.01182 0.00907
O4 0.00374 -0.00281 0.00374
O5 -0.00125 0.00220 0.00180
O6 0.00065 0.00689 0.01011
O7 -0.00182 0.00063 0.00011
O8 -0.01990 0.02342 0.03773
O9 -0.00412 -0.00051 0.00118
O10 -0.00205 -0.00199 0.00660
O11 -0.00317 -0.00037 0.00472
O12 -0.00339 0.00143 0.00700
O13 -0.00267 0.00399 -0.00346
O14 0.00149 0.00102 -0.00210
O15 0.00171 0.00352 0.00110
O16 -0.00017 0.00626 -0.00927
O17 -0.00446 -0.00688 -0.00895
O18 -0.00819 -0.07397 -0.16049
O19 0.02700 -0.00510 0.02732
O20 0.00185 -0.00019 -0.00070
O21 0.00156 -0.00110 -0.00019
O22 -0.00248 0.00493 -0.01078
O23 -0.00353 0.00084 -0.00055
O24 -0.00280 -0.00035 -0.00252
O25 -0.00113 -0.00135 0.00106
O26 0.00207 -0.00137 -0.00038
O27 -0.00327 -0.00029 0.00095
O28 -0.00129 -0.00103 -0.00101
O29 -0.00189 -0.00856 -0.01315
O30 -0.00047 0.00006 -0.00152
O31 -0.00198 0.00086 0.00093
O32 -0.00074 -0.00092 -0.00002
O33 0.00125 -0.00382 -0.00223
O34 -0.00080 0.00285 -0.00062
O35 -0.00243 -0.00001 0.00621
O36 0.00500 0.00204 0.00765
Ti1 -0.00839 0.01105 0.04316
Ti2 0.01612 -0.00205 -0.01789
Ti3 -0.00037 -0.00451 -0.00039
Ti4 -0.00763 0.00893 -0.01259
Ti5 0.00239 0.00276 0.00184
Ti6 0.00471 0.00048 0.00480
Ge1 0.01290 0.00110 -0.01242
Ge2 -0.00621 0.00753 0.03446
Ge3 0.00364 -0.00298 0.00473
Ge4 -0.00481 0.00584 -0.00757
Sr1 -0.00055 -0.00040 -0.00645
Sr2 -0.00045 -0.00420 0.00027
Sr3 0.00271 0.00006 0.00821
Sr4 0.00287 0.00687 0.00009
Sr5 -0.00110 -0.00018 0.00161
Sr6 0.00109 0.00670 0.00170
Sr7 -0.00076 0.00185 0.00948
Sr8 0.00186 -0.00344 0.00071
Sr9 -0.00084 -0.00224 -0.00628
Sr10 -0.00235 0.00018 0.00002
Sr11 -0.00084 -0.00034 -0.00141
Sr12 -0.00128 -0.00188 0.00083
Ru1 -0.00255 -0.00530 -0.00607
Ru2 0.00295 -0.00084 0.00451

O18 moved by 0.00503 0.00000 -0.01413
O1 -0.02032 0.00536 -0.01884
O2 0.01461 -0.02011 -0.03050
O3 -0.01158 -0.01978 -0.01581
O4 -0.00209 0.00334 -0.00425
O5 0.00057 0.00018 -0.00220
O6 -0.00057 -0.00369 -0.00865
O7 0.00283 -0.00237 0.00025
O8 0.02082 -0.02162 -0.03689
O9 0.00316 0.00285 0.00039
O10 0.00063 0.00350 -0.00867
O11 -0.00214 0.00149 -0.00289
O12 0.00082 -0.00127 -0.00742
O13 -0.00079 0.00395 -0.00323
O14 0.00194 0.00191 -0.00089
O15 -0.00447 -0.00504 -0.00177
O16 0.00054 -0.00850 0.01094
O17 0.00597 0.00547 0.00942
O18 0.00584 0.06835 0.15662
O19 -0.02481 0.00728 -0.02956
O20 -0.00484 0.00119 0.00210
O21 0.00045 0.00437 0.00317
O22 -0.00009 -0.00480 0.01040
O23 -0.00182 -0.00195 0.00236
O24 0.00136 -0.00113 0.00045
O25 0.00026 -0.00105 0.00062
O26 -0.00076 0.00022 0.00040
O27 0.00435 0.00209 -0.00051
O28 0.00135 -0.00211 0.00245
O29 0.00158 0.00636 0.01273
O30 0.00211 -0.00061 0.00100
O31 0.00401 -0.00417 0.00214
O32 -0.00233 -0.00006 0.00152
O33 0.00054 0.00160 -0.00024
O34 -0.00130 0.00234 -0.00291
O35 0.00408 0.00136 -0.00583
O36 -0.00467 -0.00010 -0.00596
Ti1 0.00692 -0.00817 -0.03683
Ti2 -0.01752 -0.00145 0.01620
Ti3 0.00009 0.00000 0.00769
Ti4 0.01226 -0.01497 0.00996
Ti5 -0.00393 0.00071 -0.00362
Ti6 -0.00007 0.00563 -0.00760
Ge1 -0.01078 0.00063 0.01091
Ge2 0.00631 -0.00432 -0.03253
Ge3 -0.00137 0.00119 -0.00607
Ge4 0.00380 -0.00733 0.00858
Sr1 0.00110 0.00013 0.00561
Sr2 -0.00006 0.00248 0.00057
Sr3 -0.00295 0.00158 -0.00935
Sr4 -0.00107 -0.00743 0.00300
Sr5 0.00162 0.00045 -0.00247
Sr6 -0.00051 -0.00476 -0.00237
Sr7 -0.00103 -0.00017 -0.00884
Sr8 0.00018 0.00365 0.00154
Sr9 0.00068 0.00069 0.00507
Sr10 0.00184 0.00151 0.00073
Sr11 -0.00109 -0.00143 0.00204
Sr12 0.00161 0.00042 -0.00057
Ru1 0.00711 0.00708 0.00934
Ru2 0.00163 -0.00095 -0.00105

O19 moved by 0.00751 -0.01298 0.00000
O1 0.00188 0.00128 0.00388
O2 0.00135 0.00005 -0.00128
O3 0.00084 -0.00227 -0.00015
O4 0.02095 -0.03362 0.02709
O5 0.00319 -0.00220 -0.00377
O6 0.00056 -0.00470 -0.00318
O7 0.00553 -0.01124 0.00137
O8 0.05710 -0.02119 -0.00925
O9 0.00377 0.00445 0.00188
O10 -0.00123 0.00469 -0.00441
O11 -0.01973 0.00059 0.01742
O12 -0.00495 -0.00456 -0.00328
O13 0.00360 -0.00495 -0.00140
O14 -0.00493 -0.00186 -0.00044
O15 -0.01199 -0.05792 -0.00918
O16 0.00415 -0.00781 0.00739
O17 -0.01846 -0.00417 0.02326
O18 0.01215 0.01255 0.02246
O19 -0.13909 0.24324 -0.12135
O20 0.04254 -0.01448 -0.00814
O21 -0.00762 -0.03924 -0.00634
O22 -0.00459 0.00182 -0.00358
O23 -0.00107 -0.00391 -0.00160
O24 -0.00231 -0.00159 -0.00075
O25 0.00248 -0.00909 0.00585
O26 -0.00266 0.00122 0.00218
O27 -0.00022 0.00515 0.00181
O28 -0.00066 0.00246 -0.00179
O29 0.00594 -0.00018 -0.00307
O30 0.00183 -0.00203 -0.00038
O31 0.00052 -0.00443 0.00295
O32 -0.00160 -0.00214 0.00197
O33 0.00057 -0.00288 -0.00158
O34 -0.00421 0.00493 -0.00518
O35 0.00663 0.00135 -0.00284
O36 0.00966 0.01620 0.01750
Ti1 -0.00752 -0.01018 -0.00308
Ti2 -0.02371 -0.00035 0.01450
Ti3 0.00998 0.01856 0.01828
Ti4 0.01926 -0.03930 0.01008
Ti5 0.01043 -0.00077 -0.00837
Ti6 -0.00057 0.01048 -0.00408
Ge1 0.01079 -0.00163 -0.00345
Ge2 0.02547 -0.04631 0.01701
Ge3 0.00957 0.01275 0.00775
Ge4 -0.00380 -0.00898 -0.00345
Sr1 -0.00564 -0.00100 -0.00262
Sr2 -0.00687 0.01114 0.00219
Sr3 -0.00396 0.00109 -0.00393
Sr4 0.00571 -0.01085 0.00347
Sr5 0.00143 0.00453 -0.00380
Sr6 -0.00034 0.00160 -0.00273
Sr7 0.00284 -0.00602 0.00769
Sr8 0.00139 0.00103 0.00197
Sr9 0.00357 -0.00716 0.00754
Sr10 -0.00024 -0.00017 -0.00389
Sr11 0.00257 0.00438 -0.00184
Sr12 0.00681 -0.00915 0.00259
Ru1 -0.00491 0.01391 -0.00520
Ru2 -0.01221 -0.00113 0.00920

O19 moved by -0.00751 0.01298 0.00000
O1 -0.00462 0.00020 -0.00446
O2 0.00209 -0.00299 -0.00164
O3 -0.00425 -0.00560 -0.00641
O4 -0.01887 0.03341 -0.02710
O5 -0.00384 0.00454 0.00335
O6 -0.00045 0.00781 0.00461
O7 -0.00454 0.00940 -0.00100
O8 -0.05693 0.02270 0.00936
O9 -0.00468 -0.00208 -0.00024
O10 -0.00015 -0.00322 0.00235
O11 0.01423 0.00087 -0.01578
O12 0.00243 0.00485 0.00287
O13 -0.00696 0.01290 -0.00523
O14 0.00834 0.00479 -0.00254
O15 0.00953 0.05753 0.00869
O16 -0.00374 0.00574 -0.00564
O17 0.02012 0.00257 -0.02264
O18 -0.01401 -0.01783 -0.02575
O19 0.14196 -0.24328 0.12081
O20 -0.04457 0.01526 0.00932
O21 0.00933 0.04171 0.00912
O22 0.00202 -0.00199 0.00312
O23 -0.00428 0.00278 0.00338
O24 0.00085 0.00006 -0.00131
O25 -0.00334 0.00655 -0.00406
O26 0.00397 -0.00238 -0.00219
O27 0.00125 -0.00337 -0.00140
O28 0.00070 -0.00553 0.00315
O29 -0.00649 -0.00217 0.00261
O30 -0.00021 0.00149 -0.00018
O31 0.00146 0.00119 0.00005
O32 -0.00149 0.00116 -0.00046
O33 0.00120 0.00061 -0.00092
O34 0.00213 0.00021 0.00167
O35 -0.00499 -0.00002 0.00323
O36 -0.00953 -0.01398 -0.01598
Ti1 0.00706 0.01450 0.01020
Ti2 0.02222 -0.00309 -0.01620
Ti3 -0.01038 -0.02314 -0.01109
Ti4 -0.01166 0.02811 -0.00787
Ti5 -0.01181 0.00428 0.00658
Ti6 0.00530 -0.00439 0.00141
Ge1 -0.00862 0.00335 0.00197
Ge2 -0.03065 0.05532 -0.02318
Ge3 -0.00724 -0.01437 -0.00906
Ge4 0.00278 0.00757 0.00450
Sr1 0.00611 0.00067 0.00174
Sr2 0.00634 -0.01278 -0.00135
Sr3 0.00381 0.00048 0.00276
Sr4 -0.00390 0.01051 -0.00115
Sr5 -0.00093 -0.00419 0.00296
Sr6 0.00065 -0.00010 0.00289
Sr7 -0.00454 0.00739 -0.00748
Sr8 0.00063 -0.00083 0.00031
Sr9 -0.00392 0.00603 -0.00820
Sr10 -0.00023 0.00182 0.00467
Sr11 -0.00444 -0.00614 0.00244
Sr12 -0.00624 0.00782 -0.00235
Ru1 0.00940 -0.01196 0.00833
Ru2 0.01661 -0.00074 -0.00567

O19 moved by 0.00751 0.01298 0.00000
O1 0.00014 -0.00068 0.00174
O2 0.00132 -0.00174 -0.00065
O3 -0.00207 -0.00345 -0.00354
O4 -0.01004 0.01720 -0.01408
O5 -0.00320 0.00349 0.00306
O6 -0.00059 0.00363 0.00133
O7 0.00253 0.00595 0.00009
O8 -0.00931 -0.00397 0.00301
O9 0.00125 0.00017 0.00111
O10 0.00112 -0.00175 -0.00134
O11 0.00623 0.00725 -0.02252
O12 0.00279 0.00624 0.00184
O13 -0.00091 0.01116 -0.00441
O14 0.00788 0.00678 -0.00268
O15 0.00070 0.05268 0.00593
O16 -0.00376 0.00161 -0.00257
O17 0.01493 0.00966 -0.03260
O18 0.00189 -0.01079 0.00740
O19 -0.00988 -0.16744 0.06043
O20 -0.01045 -0.00519 0.00527
O21 0.00083 0.03739 0.00500
O22 0.00071 0.00129 0.00303
O23 -0.00417 0.00175 0.00320
O24 0.00184 0.00175 -0.00151
O25 -0.00199 0.00453 -0.00419
O26 0.00330 -0.00119 -0.00117
O27 0.00019 -0.00392 -0.00331
O28 0.00215 -0.00466 0.00102
O29 0.00021 -0.00109 0.00102
O30 -0.00002 0.00002 -0.00064
O31 0.00139 0.00101 -0.00106
O32 -0.00208 0.00034 0.00002
O33 0.00157 0.00005 -0.00057
O34 0.00128 0.00326 0.00177
O35 0.00164 0.00046 0.00141
O36 0.00188 -0.00981 0.00721
Ti1 -0.00217 0.00308 -0.00012
Ti2 0.00034 -0.00158 -0.00366
Ti3 -0.00995 -0.02277 -0.00919
Ti4 0.01699 0.02573 -0.00468
Ti5 -0.01236 0.00331 0.00959
Ti6 0.00525 -0.00121 0.00054
Ge1 -0.00686 0.00205 0.00435
Ge2 0.00719 0.04055 -0.01085
Ge3 -0.00637 -0.01341 -0.00800
Ge4 -0.00298 0.00103 -0.00141
Sr1 0.00095 0.00061 -0.00046
Sr2 0.00596 -0.00536 -0.00038
Sr3 -0.00068 0.00137 -0.00033
Sr4 -0.00381 0.00399 -0.00010
Sr5 -0.00076 -0.00482 0.00237
Sr6 0.00193 0.00151 0.00193
Sr7 0.00275 0.00763 -0.00363
Sr8 0.00043 -0.00163 0.00018
Sr9 0.00405 0.00618 -0.00397
Sr10 0.00070 0.00252 0.00281
Sr11 -0.00345 -0.00579 0.00231
Sr12 -0.00725 0.00124 -0.00116
Ru1 0.00781 -0.00583 0.00528
Ru2 0.00297 -0.00043 0.00046

O19 moved by -0.00751 -0.01298 0.00000
O1 -0.00291 0.00216 -0.00238
O2 0.00209 -0.00119 -0.00227
O3 -0.00135 -0.00444 -0.00309
O4 0.01170 -0.01683 0.01364
O5 0.00248 -0.00110 -0.00342
O6 0.00066 -0.00051 0.00010
O7 -0.00139 -0.00779 0.00032
O8 0.01096 0.00494 -0.00305
O9 -0.00213 0.00223 0.00053
O10 -0.00254 0.00329 -0.00074
O11 -0.01160 -0.00611 0.02456
O12 -0.00534 -0.00597 -0.00222
O13 -0.00261 -0.00316 -0.00227
O14 -0.00445 -0.00383 -0.00029
O15 -0.00352 -0.05290 -0.00645
O16 0.00411 -0.00361 0.00429
O17 -0.01315 -0.01098 0.03255
O18 -0.00386 0.00573 -0.01079
O19 0.01224 0.16916 -0.06233
O20 0.00708 0.00644 -0.00380
O21 0.00125 -0.03480 -0.00201
O22 -0.00327 -0.00148 -0.00351
O23 -0.00116 -0.00287 -0.00141
O24 -0.00326 -0.00326 -0.00060
O25 0.00110 -0.00693 0.00582
O26 -0.00195 0.00001 0.00113
O27 0.00085 0.00569 0.00370
O28 -0.00209 0.00149 0.00042
O29 -0.00089 -0.00128 -0.00144
O30 0.00166 -0.00053 0.00012
O31 0.00061 -0.00429 0.00410
O32 -0.00097 -0.00134 0.00144
O33 0.00022 -0.00230 -0.00193
O34 -0.00336 0.00186 -0.00523
O35 0.00007 0.00086 -0.00103
O36 -0.00178 0.01165 -0.00584
Ti1 0.00184 0.00134 0.00736
Ti2 -0.00207 -0.00191 0.00207
Ti3 0.00961 0.01807 0.01629
Ti4 -0.01116 -0.03289 0.00324
Ti5 0.01079 0.00020 -0.01119
Ti6 -0.00058 0.00727 -0.00320
Ge1 0.00909 -0.00036 -0.00586
Ge2 -0.00966 -0.03778 0.01032
Ge3 0.00860 0.01172 0.00662
Ge4 0.00197 -0.00235 0.00250
Sr1 -0.00040 -0.00092 -0.00040
Sr2 -0.00645 0.00367 0.00118
Sr3 0.00052 0.00019 -0.00086
Sr4 0.00493 -0.00479 0.00243
Sr5 0.00128 0.00509 -0.00319
Sr6 -0.00160 -0.00003 -0.00173
Sr7 -0.00462 -0.00595 0.00414
Sr8 0.00161 0.00182 0.00211
Sr9 -0.00423 -0.00760 0.00291
Sr10 -0.00121 -0.00085 -0.00198
Sr11 0.00150 0.00403 -0.00171
Sr12 0.00827 -0.00220 0.00134
Ru1 -0.00326 0.00765 -0.00197
Ru2 0.00172 -0.00140 0.00286

O19 moved by -0.00503 0.00000 0.01413
O1 0.00341 -0.00047 0.00660
O2 0.00097 -0.00056 0.00234
O3 0.00109 -0.00100 0.00079
O4 0.01153 -0.01661 0.01296
O5 0.00043 0.00203 -0.00131
O6 -0.00065 0.00177 0.00119
O7 -0.00164 -0.00102 -0.00127
O8 -0.00563 0.00720 -0.00929
O9 -0.00203 0.00056 -0.00082
O10 -0.00455 0.00177 -0.00021
O11 -0.01559 -0.01777 0.02927
O12 -0.00418 -0.00242 -0.00092
O13 -0.00338 0.00428 -0.00506
O14 0.00102 0.00022 -0.00299
O15 -0.00160 -0.00785 -0.01030
O16 0.00326 -0.00493 0.00203
O17 -0.02120 -0.02447 0.04050
O18 0.02446 0.00441 0.02649
O19 -0.00420 0.07480 -0.16295
O20 -0.00565 0.00829 -0.01033
O21 0.00009 -0.00196 -0.00860
O22 -0.00090 0.00262 -0.00174
O23 -0.00294 -0.00013 0.00035
O24 -0.00313 -0.00217 -0.00115
O25 -0.00020 -0.00636 0.01070
O26 -0.00292 0.00020 0.00601
O27 -0.00088 0.00373 0.00775
O28 -0.00337 0.00043 0.00067
O29 0.00246 -0.00018 -0.00112
O30 -0.00017 0.00001 0.00015
O31 -0.00095 -0.00329 0.00853
O32 -0.00237 -0.00120 0.00263
O33 0.00110 -0.00148 -0.00015
O34 -0.00070 0.00522 -0.00278
O35 0.00215 0.00145 -0.00012
O36 0.01862 0.00541 0.01857
Ti1 -0.00964 -0.00950 -0.00796
Ti2 0.00306 -0.00259 0.00179
Ti3 0.00197 -0.00009 0.01009
Ti4 -0.00629 -0.00804 0.03073
Ti5 0.01658 0.00248 -0.01884
Ti6 0.00188 0.00504 -0.00552
Ge1 0.01271 0.00065 -0.01205
Ge2 -0.00398 -0.01148 0.03982
Ge3 0.00345 0.00088 0.00431
Ge4 -0.00454 -0.00689 -0.00740
Sr1 -0.00195 0.00034 -0.00058
Sr2 -0.00162 -0.00070 0.00272
Sr3 -0.00145 0.00189 0.00016
Sr4 0.00130 -0.00075 0.01034
Sr5 0.00006 0.00353 -0.00067
Sr6 -0.00072 0.00211 -0.00556
Sr7 0.00161 -0.00706 -0.00249
Sr8 0.00118 -0.00033 -0.00056
Sr9 0.00020 -0.00556 0.00250
Sr10 -0.00104 0.00101 -0.00558
Sr11 0.00004 0.00262 0.00001
Sr12 0.00275 -0.00010 0.00900
Ru1 -0.00195 0.00445 -0.00466
Ru2 0.00462 -0.00243 0.00391

O19 moved by 0.00503 0.00000 -0.01413
O1 -0.00616 0.00195 -0.00721
O2 0.00243 -0.00239 -0.00531
O3 -0.00456 -0.00693 -0.00742
O4 -0.00985 0.01707 -0.01337
O5 -0.00108 0.00035 0.00085
O6 0.00073 0.00138 0.00018
O7 0.00269 -0.00073 0.00166
O8 0.00716 -0.00611 0.00915
O9 0.00113 0.00183 0.00247
O10 0.00309 -0.00023 -0.00191
O11 0.01004 0.01847 -0.02695
O12 0.00159 0.00262 0.00044
O13 -0.00010 0.00363 -0.00155
O14 0.00240 0.00273 0.00004
O15 -0.00118 0.00605 0.00970
O16 -0.00290 0.00295 -0.00028
O17 0.02336 0.02383 -0.04107
O18 -0.02696 -0.00966 -0.03026
O19 0.00649 -0.07353 0.16089
O20 0.00220 -0.00714 0.01189
O21 0.00193 0.00559 0.01159
O22 -0.00166 -0.00287 0.00135
O23 -0.00242 -0.00101 0.00150
O24 0.00174 0.00069 -0.00088
O25 -0.00071 0.00403 -0.00907
O26 0.00431 -0.00136 -0.00605
O27 0.00192 -0.00196 -0.00736
O28 0.00353 -0.00366 0.00084
O29 -0.00317 -0.00218 0.00075
O30 0.00185 -0.00054 -0.00063
O31 0.00296 -0.00006 -0.00550
O32 -0.00068 0.00022 -0.00114
O33 0.00069 -0.00077 -0.00236
O34 -0.00140 -0.00001 -0.00079
O35 -0.00042 -0.00010 0.00045
O36 -0.01808 -0.00343 -0.01684
Ti1 0.00936 0.01406 0.01518
Ti2 -0.00467 -0.00094 -0.00329
Ti3 -0.00225 -0.00440 -0.00269
Ti4 0.01202 0.00051 -0.03267
Ti5 -0.01836 0.00101 0.01725
Ti6 0.00280 0.00106 0.00280
Ge1 -0.01038 0.00108 0.01061
Ge2 0.00163 0.01491 -0.03970
Ge3 -0.00126 -0.00267 -0.00592
Ge4 0.00347 0.00539 0.00850
Sr1 0.00247 -0.00063 -0.00022
Sr2 0.00112 -0.00100 -0.00193
Sr3 0.00132 -0.00033 -0.00139
Sr4 0.00059 0.00047 -0.00805
Sr5 0.00047 -0.00327 -0.00022
Sr6 0.00108 -0.00065 0.00579
Sr7 -0.00332 0.00851 0.00241
Sr8 0.00085 0.00052 0.00287
Sr9 -0.00061 0.00453 -0.00272
Sr10 0.00051 0.00070 0.00636
Sr11 -0.00198 -0.00437 0.00068
Sr12 -0.00231 -0.00126 -0.00883
Ru1 0.00650 -0.00263 0.00805
Ru2 0.00000 0.00067 -0.00075

O20 moved by 0.00751 -0.01298 0.00000
O1 -0.00343 0.00353 -0.00419
O2 0.00646 -0.00108 -0.00261
O3 -0.00206 -0.00546 -0.00486
O4 -0.01201 0.00598 0.00660
O5 0.00112 -0.00142 0.00189
O6 -0.00046 0.00047 0.00127
O7 -0.00137 -0.00127 0.00032
O8 0.00590 -0.00457 -0.00002
O9 -0.00393 0.00657 0.00527
O10 0.00217 -0.00015 -0.00044
O11 0.01540 0.00178 -0.01220
O12 0.00216 0.00134 0.00123
O13 0.02191 -0.00867 -0.00168
O14 0.00600 -0.00285 -0.00172
O15 0.00025 -0.00752 -0.00093
O16 0.00085 -0.00288 0.00041
O17 0.00043 -0.00274 0.00373
O18 0.00366 0.00031 0.00232
O19 0.03582 -0.01841 0.00213
O20 -0.16177 0.07901 0.08267
O21 -0.00098 0.01177 0.00636
O22 0.00128 -0.00147 0.00122
O23 -0.00497 -0.00039 0.00107
O24 -0.00154 -0.00232 -0.00064
O25 -0.00035 -0.00189 0.00047
O26 0.00134 -0.00235 -0.00334
O27 0.00106 -0.00008 -0.00164
O28 -0.01007 0.00396 0.00315
O29 0.02407 0.00740 -0.01729
O30 0.00232 -0.00161 -0.00891
O31 0.00066 0.00080 -0.00099
O32 -0.00181 -0.00100 -0.00020
O33 -0.00011 -0.00222 -0.00270
O34 0.00071 -0.00243 -0.00109
O35 -0.00222 0.00022 -0.00005
O36 0.00040 -0.01060 -0.02365
Ti1 -0.01301 -0.00014 0.01083
Ti2 -0.00148 -0.00279 -0.00299
Ti3 -0.00994 0.01070 -0.00336
Ti4 0.03498 -0.03265 -0.01055
Ti5 0.00101 0.00180 -0.00006
Ti6 0.00634 0.00658 0.00404
Ge1 -0.00759 -0.00094 0.00426
Ge2 -0.00836 0.01208 -0.00884
Ge3 0.00046 -0.00166 -0.00337
Ge4 0.00561 0.00614 0.00765
Sr1 0.00267 -0.00622 -0.00341
Sr2 0.00338 0.00293 0.00061
Sr3 0.00072 -0.00063 -0.00056
Sr4 -0.00657 -0.00304 -0.00185
Sr5 -0.00181 0.00480 0.00127
Sr6 -0.00058 0.00105 0.00019
Sr7 0.00264 -0.00511 -0.00324
Sr8 0.00065 0.00110 0.00111
Sr9 -0.00326 0.00398 0.00170
Sr10 0.00132 -0.00171 0.00518
Sr11 -0.00051 -0.00207 0.00106
Sr12 0.00678 0.00112 -0.00227
Ru1 0.00277 0.00225 0.00260
Ru2 0.05686 -0.03736 -0.03106

O20 moved by -0.00751 0.01298 0.00000
O1 0.00068 -0.00206 0.00358
O2 -0.00303 -0.00187 -0.00033
O3 -0.00138 -0.00245 -0.00178
O4 0.01365 -0.00516 -0.00751
O5 -0.00177 0.00378 -0.00225
O6 0.00052 0.00269 0.00020
O7 0.00241 -0.00048 0.00006
O8 -0.00463 0.00567 0.00001
O9 0.00292 -0.00419 -0.00360
O10 -0.00361 0.00166 -0.00161
O11 -0.02079 -0.00059 0.01403
O12 -0.00468 -0.00108 -0.00163
O13 -0.02484 0.01632 -0.00483
O14 -0.00245 0.00586 -0.00125
O15 -0.00298 0.00603 0.00032
O16 -0.00053 0.00093 0.00125
O17 0.00130 0.00137 -0.00341
O18 -0.00576 -0.00552 -0.00587
O19 -0.03475 0.02093 -0.00464
O20 0.15858 -0.07876 -0.08085
O21 0.00341 -0.00825 -0.00331
O22 -0.00381 0.00124 -0.00163
O23 -0.00040 -0.00071 0.00076
O24 0.00012 0.00080 -0.00146
O25 -0.00057 -0.00049 0.00116
O26 -0.00001 0.00118 0.00333
O27 -0.00001 0.00185 0.00205
O28 0.01029 -0.00723 -0.00173
O29 -0.02465 -0.00955 0.01672
O30 -0.00064 0.00111 0.00818
O31 0.00135 -0.00405 0.00399
O32 -0.00127 0.00004 0.00165
O33 0.00188 -0.00003 0.00019
O34 -0.00279 0.00759 -0.00240
O35 0.00391 0.00110 0.00045
O36 -0.00002 0.01250 0.02549
Ti1 0.01271 0.00471 -0.00361
Ti2 -0.00004 -0.00067 0.00131
Ti3 0.00949 -0.01517 0.01047
Ti4 -0.03214 0.02588 0.00960
Ti5 -0.00264 0.00178 -0.00160
Ti6 -0.00161 -0.00056 -0.00666
Ge1 0.00978 0.00266 -0.00575
Ge2 0.00731 -0.01059 0.01000
Ge3 0.00171 -0.00021 0.00184
Ge4 -0.00663 -0.00757 -0.00660
Sr1 -0.00201 0.00588 0.00270
Sr2 -0.00377 -0.00555 0.00017
Sr3 -0.00079 0.00225 -0.00064
Sr4 0.00851 0.00287 0.00414
Sr5 0.00227 -0.00447 -0.00206
Sr6 0.00089 0.00042 0.00003
Sr7 -0.00461 0.00685 0.00371
Sr8 0.00139 -0.00091 0.00118
Sr9 0.00314 -0.00551 -0.00294
Sr10 -0.00181 0.00341 -0.00441
Sr11 -0.00146 0.00026 -0.00041
Sr12 -0.00642 -0.00160 0.00249
Ru1 0.00186 -0.00053 0.00075
Ru2 -0.05083 0.03618 0.03282

O20 moved by 0.00751 0.01298 0.00000
O1 -0.00114 0.00157 -0.00128
O2 0.00578 -0.00200 -0.00229
O3 -0.00312 -0.00693 -0.00672
O4 0.00353 0.01366 -0.02921
O5 -0.00193 0.00060 0.00007
O6 0.00075 0.00430 0.00044
O7 0.00233 0.00503 -0.00011
O8 0.00325 0.00335 -0.00001
O9 0.01323 0.00515 -0.00107
O10 0.00239 -0.00029 -0.00030
O11 0.01498 -0.00051 -0.01241
O12 0.00189 0.00131 0.00060
O13 0.00091 -0.00532 0.00144
O14 0.00731 0.00677 -0.00137
O15 -0.00368 -0.00105 -0.00014
O16 -0.00058 0.00022 0.00149
O17 -0.00246 -0.00060 0.00008
O18 0.00126 -0.00126 0.00021
O19 0.00058 -0.00956 0.00359
O20 -0.16157 -0.07821 0.08124
O21 0.03490 0.02062 0.00546
O22 0.00272 -0.00221 0.00337
O23 -0.00347 0.00173 0.00449
O24 0.00011 0.00193 -0.00166
O25 -0.00325 0.00293 -0.00304
O26 0.00070 0.00107 -0.00167
O27 -0.00061 -0.00171 -0.00306
O28 0.00089 0.00932 -0.01845
O29 0.01865 -0.01186 -0.01908
O30 -0.00946 -0.00448 0.00463
O31 0.00131 -0.00051 -0.00015
O32 -0.00175 -0.00003 -0.00005
O33 0.00126 0.00025 -0.00094
O34 -0.00130 0.00368 -0.00101
O35 0.00192 0.00231 0.00126
O36 -0.01092 -0.00214 0.00888
Ti1 -0.01126 0.00441 0.00938
Ti2 -0.00779 -0.01001 -0.00446
Ti3 -0.00144 -0.00045 0.00049
Ti4 0.03408 0.02351 -0.01094
Ti5 0.00649 -0.00672 0.00877
Ti6 0.00440 0.00257 -0.00120
Ge1 -0.00709 0.00210 0.00445
Ge2 -0.00003 0.00234 -0.00317
Ge3 -0.00668 -0.01246 -0.00993
Ge4 -0.00122 -0.00199 0.00076
Sr1 0.00235 0.00496 -0.00368
Sr2 0.00647 -0.00480 -0.00212
Sr3 -0.00280 -0.00314 -0.00033
Sr4 -0.00531 0.00149 -0.00130
Sr5 0.00108 0.00092 0.00019
Sr6 -0.00028 -0.00014 0.00040
Sr7 0.00285 0.00732 -0.00308
Sr8 0.00057 -0.00049 0.00107
Sr9 0.00097 0.00054 0.00043
Sr10 0.00100 0.00420 0.00631
Sr11 -0.00418 -0.00549 0.00267
Sr12 0.00290 -0.00087 -0.00058
Ru1 0.00743 -0.00289 0.00773
Ru2 0.06206 0.03797 -0.01518

O20 moved by -0.00751 -0.01298 0.00000
O1 -0.00164 -0.00010 0.00065
O2 -0.00238 -0.00095 -0.00065
O3 -0.00030 -0.00095 0.00011
O4 -0.00186 -0.01310 0.02896
O5 0.00126 0.00180 -0.00045
O6 -0.00068 -0.00116 0.00103
O7 -0.00129 -0.00678 0.00051
O8 -0.00185 -0.00228 0.00001
O9 -0.01355 -0.00260 0.00266
O10 -0.00377 0.00178 -0.00175
O11 -0.02038 0.00156 0.01423
O12 -0.00444 -0.00106 -0.00101
O13 -0.00420 0.01312 -0.00807
O14 -0.00391 -0.00374 -0.00158
O15 0.00091 -0.00048 -0.00046
O16 0.00093 -0.00219 0.00016
O17 0.00410 -0.00077 0.00028
O18 -0.00336 -0.00395 -0.00372
O19 0.00158 0.01162 -0.00603
O20 0.15900 0.07968 -0.08016
O21 -0.03345 -0.01748 -0.00240
O22 -0.00528 0.00202 -0.00382
O23 -0.00189 -0.00281 -0.00269
O24 -0.00152 -0.00339 -0.00045
O25 0.00233 -0.00530 0.00463
O26 0.00070 -0.00227 0.00153
O27 0.00163 0.00346 0.00340
O28 -0.00114 -0.01217 0.01954
O29 -0.01931 0.00925 0.01871
O30 0.01110 0.00392 -0.00518
O31 0.00066 -0.00275 0.00319
O32 -0.00129 -0.00098 0.00151
O33 0.00051 -0.00251 -0.00158
O34 -0.00080 0.00146 -0.00246
O35 -0.00027 -0.00098 -0.00086
O36 0.01125 0.00365 -0.00771
Ti1 0.01108 0.00012 -0.00220
Ti2 0.00614 0.00646 0.00270
Ti3 0.00115 -0.00410 0.00666
Ti4 -0.03165 -0.02895 0.01007
Ti5 -0.00800 0.01009 -0.01020
Ti6 0.00030 0.00347 -0.00142
Ge1 0.00928 -0.00039 -0.00591
Ge2 -0.00105 -0.00069 0.00415
Ge3 0.00888 0.01066 0.00848
Ge4 0.00031 0.00073 0.00040
Sr1 -0.00163 -0.00523 0.00287
Sr2 -0.00690 0.00229 0.00288
Sr3 0.00261 0.00468 -0.00079
Sr4 0.00734 -0.00171 0.00363
Sr5 -0.00053 -0.00072 -0.00105
Sr6 0.00061 0.00161 -0.00018
Sr7 -0.00488 -0.00551 0.00351
Sr8 0.00147 0.00068 0.00123
Sr9 -0.00115 -0.00203 -0.00161
Sr10 -0.00154 -0.00254 -0.00538
Sr11 0.00224 0.00370 -0.00204
Sr12 -0.00247 0.00051 0.00071
Ru1 -0.00287 0.00465 -0.00437
Ru2 -0.05620 -0.04043 0.01772

O20 moved by -0.00503 0.00000 0.01413
O1 0.00141 -0.00252 0.00787
O2 -0.00256 -0.00138 0.00673
O3 0.00106 0.00020 0.00400
O4 -0.00429 -0.03265 0.03949
O5 0.00076 0.00228 -0.00229
O6 -0.00060 -0.00121 -0.00020
O7 0.00036 -0.00389 -0.00123
O8 -0.00309 0.00195 -0.00140
O9 -0.00190 -0.00538 -0.00960
O10 -0.00480 0.00324 -0.00199
O11 -0.03896 0.00029 0.02700
O12 -0.00576 -0.00275 -0.00205
O13 -0.01594 0.01979 -0.01563
O14 -0.00295 0.00130 -0.00285
O15 -0.00127 0.00343 -0.00142
O16 0.00013 -0.00022 0.00068
O17 0.00419 -0.00183 -0.00177
O18 -0.00504 -0.00664 -0.00574
O19 -0.01452 0.01844 -0.01667
O20 0.25816 0.00028 -0.24851
O21 -0.01144 -0.01407 -0.01415
O22 -0.00472 0.00333 -0.00333
O23 -0.00046 -0.00059 -0.00123
O24 -0.00070 -0.00233 -0.00077
O25 0.00361 -0.00760 0.00743
O26 -0.00284 0.00019 0.00996
O27 0.00072 0.00347 0.00800
O28 -0.00072 -0.02529 0.02865
O29 -0.04801 -0.00233 0.02501
O30 -0.00114 0.00796 0.00902
O31 0.00072 -0.00429 0.00807
O32 -0.00296 -0.00056 0.00452
O33 0.00159 -0.00016 0.00119
O34 -0.00239 0.00750 -0.00331
O35 0.00478 0.00171 -0.00086
O36 -0.00138 0.02961 0.03442
Ti1 0.01865 0.00243 -0.01438
Ti2 0.00326 0.00453 0.00745
Ti3 0.00603 -0.01201 0.01469
Ti4 -0.04759 -0.00071 0.05237
Ti5 -0.00931 0.01707 -0.01845
Ti6 -0.00168 -0.00348 -0.01124
Ge1 0.01612 0.00116 -0.01403
Ge2 0.00331 -0.00606 0.01131
Ge3 0.00589 0.00541 0.00874
Ge4 -0.00812 -0.01232 -0.01232
Sr1 -0.00960 0.00047 0.00300
Sr2 -0.00634 -0.00175 0.00906
Sr3 0.00262 0.00603 -0.00089
Sr4 0.00929 0.00098 0.00746
Sr5 0.00142 -0.00404 -0.00218
Sr6 0.00047 0.00150 -0.00202
Sr7 -0.00629 0.00002 0.00522
Sr8 0.00094 -0.00050 -0.00044
Sr9 0.00325 -0.00610 -0.00229
Sr10 -0.00029 -0.00019 -0.01511
Sr11 0.00264 0.00429 -0.00132
Sr12 -0.00475 -0.00096 0.00998
Ru1 -0.00485 0.00796 -0.00828
Ru2 -0.07412 0.00701 0.08654

O20 moved by 0.00503 0.00000 -0.01413
O1 -0.00412 0.00399 -0.00847
O2 0.00597 -0.00157 -0.00971
O3 -0.00446 -0.00806 -0.01061
O4 0.00602 0.03234 -0.03929
O5 -0.00144 0.00013 0.00187
O6 0.00063 0.00429 0.00159
O7 0.00063 0.00215 0.00164
O8 0.00442 -0.00082 0.00140
O9 0.00064 0.00760 0.01139
O10 0.00335 -0.00170 -0.00016
O11 0.03309 0.00082 -0.02470
O12 0.00317 0.00297 0.00162
O13 0.01301 -0.01223 0.00912
O14 0.00644 0.00164 -0.00012
O15 -0.00149 -0.00497 0.00081
O16 0.00024 -0.00175 0.00103
O17 -0.00258 0.00049 0.00222
O18 0.00292 0.00145 0.00226
O19 0.01663 -0.01625 0.01382
O20 -0.26237 0.00144 0.24934
O21 0.01388 0.01744 0.01688
O22 0.00219 -0.00357 0.00295
O23 -0.00486 -0.00047 0.00307
O24 -0.00069 0.00095 -0.00121
O25 -0.00454 0.00523 -0.00582
O26 0.00420 -0.00128 -0.00999
O27 0.00024 -0.00169 -0.00763
O28 0.00006 0.02314 -0.02772
O29 0.04778 -0.00029 -0.02512
O30 0.00292 -0.00864 -0.00955
O31 0.00121 0.00096 -0.00497
O32 -0.00011 -0.00047 -0.00299
O33 0.00021 -0.00208 -0.00370
O34 0.00030 -0.00230 -0.00025
O35 -0.00307 -0.00036 0.00111
O36 0.00182 -0.02706 -0.03223
Ti1 -0.01890 0.00208 0.02151
Ti2 -0.00473 -0.00792 -0.00891
Ti3 -0.00636 0.00756 -0.00746
Ti4 0.04346 -0.00513 -0.04991
Ti5 0.00794 -0.01394 0.01698
Ti6 0.00638 0.00953 0.00844
Ge1 -0.01371 0.00060 0.01255
Ge2 -0.00431 0.00759 -0.01036
Ge3 -0.00373 -0.00724 -0.01036
Ge4 0.00693 0.01076 0.01339
Sr1 0.01053 -0.00076 -0.00335
Sr2 0.00595 -0.00030 -0.00834
Sr3 -0.00288 -0.00461 -0.00029
Sr4 -0.00712 -0.00122 -0.00507
Sr5 -0.00081 0.00418 0.00127
Sr6 -0.00013 -0.00005 0.00224
Sr7 0.00384 0.00181 -0.00545
Sr8 0.00109 0.00068 0.00274
Sr9 -0.00335 0.00451 0.00117
Sr10 -0.00027 0.00192 0.01603
Sr11 -0.00456 -0.00601 0.00202
Sr12 0.00498 0.00000 -0.00981
Ru1 0.00934 -0.00610 0.01163
Ru2 0.08816 -0.00944 -0.08861

O21 moved by 0.00751 -0.01298 0.00000
O1 -0.00231 0.00013 -0.00112
O2 0.00131 -0.00111 -0.00065
O3 -0.00036 -0.00215 -0.00097
O4 0.00230 0.01248 0.00623
O5 0.00098 0.00117 0.00034
O6 0.00272 0.00171 0.00440
O7 0.00225 -0.05295 0.00719
O8 0.00678 -0.00471 -0.00095
O9 0.00099 -0.00636 -0.00020
O10 0.00360 -0.00510 0.00130
O11 0.00606 -0.00585 -0.02187
O12 0.00065 0.00290 -0.00072
O13 -0.00051 0.00533 -0.00327
O14 -0.00882 0.00576 0.00159
O15 0.00041 -0.00749 -0.00035
O16 0.00292 -0.00368 0.00070
O17 -0.00051 -0.00299 0.00229
O18 0.00093 -0.00388 0.00173
O19 0.00039 -0.03443 0.00152
O20 -0.01080 0.00634 0.00524
O21 -0.01281 0.16133 0.05536
O22 0.00077 0.00882 0.00793
O23 0.01029 -0.01149 -0.03062
O24 -0.00481 -0.00392 -0.00479
O25 -0.00039 -0.00188 0.00068
O26 0.00071 -0.00235 -0.00228
O27 0.00090 -0.00165 -0.00241
O28 -0.00068 -0.00189 0.00045
O29 -0.00035 -0.00103 0.00138
O30 0.00315 0.00275 -0.00044
O31 0.00060 0.00337 -0.00203
O32 0.00153 -0.00001 -0.00072
O33 0.00071 -0.00410 -0.00384
O34 -0.00198 -0.00022 -0.00138
O35 -0.00242 -0.00231 0.00270
O36 -0.00907 -0.01248 -0.01049
Ti1 -0.00188 0.00069 -0.00036
Ti2 -0.01114 0.01806 -0.01325
Ti3 0.00116 -0.00293 0.00116
Ti4 0.01990 -0.03215 -0.00187
Ti5 0.00192 0.00609 0.00167
Ti6 -0.01014 0.00021 0.00818
Ge1 -0.00680 -0.00055 0.00468
Ge2 -0.00797 0.01347 -0.00691
Ge3 0.01115 -0.03774 -0.00992
Ge4 0.00530 0.00681 0.00495
Sr1 0.00111 -0.00078 -0.00030
Sr2 -0.00872 -0.00221 -0.00134
Sr3 -0.00088 0.00598 0.00189
Sr4 -0.00239 -0.00510 -0.00018
Sr5 -0.00050 -0.00029 -0.00020
Sr6 -0.00073 0.00252 -0.00064
Sr7 0.00256 -0.00663 -0.00309
Sr8 0.00306 -0.00063 0.00312
Sr9 -0.00236 0.00419 0.00137
Sr10 0.00065 -0.00096 0.00306
Sr11 0.00294 -0.00755 -0.00342
Sr12 0.00650 0.00384 -0.00068
Ru1 -0.00082 -0.00086 -0.00087
Ru2 0.00294 -0.00156 0.00096

O21 moved by -0.00751 0.01298 0.00000
O1 -0.00043 0.00131 0.00053
O2 0.00210 -0.00186 -0.00228
O3 -0.00311 -0.00578 -0.00566
O4 -0.00091 -0.01187 -0.00711
O5 -0.00163 0.00121 -0.00075
O6 -0.00258 0.00153 -0.00290
O7 -0.00128 0.04995 -0.00670
O8 -0.00545 0.00586 0.00094
O9 -0.00197 0.00869 0.00182
O10 -0.00501 0.00658 -0.00331
O11 -0.01144 0.00695 0.02392
O12 -0.00320 -0.00270 0.00029
O13 -0.00295 0.00261 -0.00335
O14 0.01255 -0.00261 -0.00458
O15 -0.00306 0.00607 -0.00023
O16 -0.00259 0.00174 0.00096
O17 0.00224 0.00165 -0.00196
O18 -0.00304 -0.00135 -0.00531
O19 0.00150 0.03735 -0.00405
O20 0.00747 -0.00563 -0.00378
O21 0.01563 -0.15745 -0.05169
O22 -0.00317 -0.00918 -0.00819
O23 -0.01554 0.01031 0.03201
O24 0.00340 0.00246 0.00274
O25 -0.00052 -0.00047 0.00095
O26 0.00060 0.00120 0.00229
O27 0.00015 0.00343 0.00283
O28 0.00077 -0.00128 0.00096
O29 -0.00032 -0.00134 -0.00182
O30 -0.00150 -0.00324 -0.00010
O31 0.00139 -0.00664 0.00506
O32 -0.00457 -0.00096 0.00217
O33 0.00107 0.00186 0.00132
O34 -0.00012 0.00544 -0.00216
O35 0.00409 0.00365 -0.00229
O36 0.00942 0.01454 0.01225
Ti1 0.00153 0.00401 0.00760
Ti2 0.00952 -0.02144 0.01145
Ti3 -0.00163 -0.00165 0.00616
Ti4 -0.01420 0.02723 0.00036
Ti5 -0.00351 -0.00260 -0.00332
Ti6 0.01483 0.00583 -0.01079
Ge1 0.00903 0.00230 -0.00619
Ge2 0.00693 -0.01202 0.00806
Ge3 -0.01030 0.03460 0.00687
Ge4 -0.00633 -0.00828 -0.00391
Sr1 -0.00056 0.00052 -0.00055
Sr2 0.00886 0.00003 0.00209
Sr3 0.00077 -0.00442 -0.00304
Sr4 0.00340 0.00556 0.00252
Sr5 0.00097 0.00057 -0.00064
Sr6 0.00104 -0.00105 0.00085
Sr7 -0.00443 0.00849 0.00359
Sr8 -0.00101 0.00081 -0.00084
Sr9 0.00225 -0.00576 -0.00261
Sr10 -0.00116 0.00268 -0.00225
Sr11 -0.00492 0.00566 0.00418
Sr12 -0.00618 -0.00531 0.00091
Ru1 0.00541 0.00251 0.00421
Ru2 0.00169 -0.00027 0.00238

O21 moved by 0.00751 0.01298 0.00000
O1 0.00242 -0.00082 0.00439
O2 0.00149 -0.00306 -0.00139
O3 0.00087 -0.00436 0.00029
O4 0.01202 -0.01667 0.01915
O5 0.00455 0.00088 -0.00289
O6 -0.00331 -0.00099 -0.00317
O7 -0.00940 0.05471 -0.00935
O8 -0.00619 0.00359 0.00076
O9 0.00202 0.00845 0.00203
O10 -0.00475 0.00527 -0.00460
O11 -0.01956 0.00041 0.01732
O12 -0.00162 -0.00400 -0.00330
O13 0.00397 -0.00038 -0.00179
O14 0.05706 0.02333 -0.01042
O15 0.00369 0.00934 0.00098
O16 -0.00186 0.00027 0.00053
O17 0.00197 0.00276 -0.00193
O18 -0.00447 -0.00448 -0.00521
O19 -0.00739 0.04223 -0.00823
O20 0.04010 0.01564 -0.00599
O21 -0.13344 -0.22638 -0.10723
O22 0.01253 -0.01523 0.02452
O23 -0.02039 0.00415 0.02356
O24 0.00364 0.00710 0.00612
O25 0.00081 -0.00206 0.00291
O26 -0.00004 0.00257 0.00353
O27 0.00002 0.00341 0.00134
O28 0.00121 0.00059 -0.00019
O29 0.00656 -0.00253 -0.00342
O30 -0.00069 -0.00402 -0.00165
O31 0.00048 -0.00657 0.00329
O32 -0.00462 -0.00135 0.00193
O33 0.00098 0.00138 -0.00075
O34 0.00007 0.01012 -0.00526
O35 0.00604 0.00526 -0.00304
O36 0.01693 0.02840 0.02363
Ti1 -0.00773 0.01498 -0.00279
Ti2 0.01029 -0.02105 0.01437
Ti3 -0.02385 -0.00304 0.01840
Ti4 0.01695 0.03330 0.00405
Ti5 -0.00388 -0.00525 -0.00478
Ti6 0.01475 0.00769 -0.00721
Ge1 0.01068 0.00374 -0.00354
Ge2 0.00850 -0.01319 0.00913
Ge3 0.02317 0.04050 0.01141
Ge4 -0.00890 -0.01416 -0.00707
Sr1 -0.00587 0.00036 -0.00283
Sr2 0.00656 0.00769 0.00321
Sr3 0.00056 -0.00403 -0.00367
Sr4 0.00596 0.01017 0.00350
Sr5 -0.00321 -0.00038 -0.00361
Sr6 0.00133 -0.00036 0.00068
Sr7 0.00358 0.00902 0.00693
Sr8 -0.00034 -0.00078 -0.00172
Sr9 0.00320 -0.00606 -0.00250
Sr10 -0.00020 0.00236 -0.00384
Sr11 0.00236 0.00471 0.00898
Sr12 -0.00682 -0.01288 0.00167
Ru1 -0.00010 0.00861 -0.00172
Ru2 -0.00869 0.00111 0.00642

O21 moved by -0.00751 -0.01298 0.00000
O1 -0.00511 0.00225 -0.00491
O2 0.00194 0.00009 -0.00152
O3 -0.00427 -0.00355 -0.00689
O4 -0.01056 0.01682 -0.01979
O5 -0.00530 0.00151 0.00252
O6 0.00340 0.00418 0.00462
O7 0.01072 -0.05755 0.00987
O8 0.00749 -0.00242 -0.00079
O9 -0.00289 -0.00612 -0.00042
O10 0.00337 -0.00382 0.00254
O11 0.01405 0.00039 -0.01565
O12 -0.00090 0.00428 0.00289
O13 -0.00736 0.00830 -0.00487
O14 -0.05480 -0.02074 0.00760
O15 -0.00648 -0.01075 -0.00160
O16 0.00216 -0.00218 0.00115
O17 -0.00026 -0.00410 0.00224
O18 0.00234 -0.00077 0.00165
O19 0.00887 -0.03912 0.00548
O20 -0.04210 -0.01443 0.00716
O21 0.13655 0.23227 0.11243
O22 -0.01486 0.01511 -0.02473
O23 0.01504 -0.00502 -0.02155
O24 -0.00500 -0.00848 -0.00814
O25 -0.00171 -0.00033 -0.00127
O26 0.00134 -0.00370 -0.00348
O27 0.00102 -0.00166 -0.00097
O28 -0.00118 -0.00370 0.00158
O29 -0.00712 0.00011 0.00299
O30 0.00227 0.00344 0.00112
O31 0.00151 0.00328 -0.00023
O32 0.00153 0.00035 -0.00044
O33 0.00080 -0.00358 -0.00170
O34 -0.00217 -0.00485 0.00175
O35 -0.00427 -0.00388 0.00341
O36 -0.01626 -0.02593 -0.02157
Ti1 0.00729 -0.01021 0.00990
Ti2 -0.01193 0.01761 -0.01604
Ti3 0.02364 -0.00157 -0.01124
Ti4 -0.00959 -0.03448 -0.00227
Ti5 0.00232 0.00870 0.00315
Ti6 -0.00986 -0.00163 0.00442
Ge1 -0.00849 -0.00201 0.00205
Ge2 -0.00942 0.01457 -0.00789
Ge3 -0.02495 -0.04966 -0.01972
Ge4 0.00778 0.01256 0.00797
Sr1 0.00634 -0.00060 0.00192
Sr2 -0.00680 -0.00950 -0.00238
Sr3 -0.00070 0.00552 0.00250
Sr4 -0.00413 -0.01024 -0.00117
Sr5 0.00370 0.00064 0.00277
Sr6 -0.00102 0.00182 -0.00047
Sr7 -0.00527 -0.00684 -0.00676
Sr8 0.00237 0.00095 0.00395
Sr9 -0.00326 0.00450 0.00127
Sr10 -0.00027 -0.00063 0.00462
Sr11 -0.00450 -0.00686 -0.00788
Sr12 0.00709 0.01136 -0.00140
Ru1 0.00468 -0.00686 0.00504
Ru2 0.01316 -0.00288 -0.00292

O21 moved by -0.00503 0.00000 0.01413
O1 0.00179 -0.00137 0.00421
O2 0.00121 -0.00229 0.00236
O3 0.00321 -0.00186 0.00307
O4 0.02179 -0.00490 0.02002
O5 -0.00124 0.00122 0.00006
O6 0.00024 -0.00026 -0.00009
O7 0.00044 0.00561 -0.00974
O8 -0.00002 0.00201 -0.00151
O9 -0.00182 0.00137 -0.00049
O10 -0.00365 0.00318 -0.00166
O11 -0.01515 0.01832 0.02862
O12 -0.00509 -0.00100 0.00067
O13 -0.00325 0.00458 -0.00510
O14 -0.00416 -0.00499 -0.01073
O15 -0.00355 -0.00039 -0.00182
O16 -0.00236 0.00056 0.00048
O17 0.00033 -0.00137 -0.00013
O18 -0.00057 -0.00531 -0.00345
O19 -0.00017 0.00546 -0.01143
O20 -0.00417 -0.00712 -0.01113
O21 -0.00176 -0.06346 -0.15147
O22 0.02419 -0.00648 0.02743
O23 -0.02238 0.02266 0.03806
O24 0.00254 0.00367 0.00051
O25 0.00099 -0.00316 0.00354
O26 0.00003 0.00079 0.00299
O27 -0.00161 0.00192 0.00748
O28 -0.00069 -0.00203 0.00098
O29 0.00297 -0.00172 -0.00141
O30 -0.00316 -0.00219 -0.00010
O31 -0.00038 -0.00455 0.00909
O32 -0.00540 -0.00082 0.00593
O33 -0.00015 0.00121 0.00608
O34 -0.00226 0.00394 -0.00176
O35 0.00260 0.00055 -0.00019
O36 0.00883 0.01395 0.01150
Ti1 -0.00983 0.01328 -0.00755
Ti2 0.00124 -0.00424 0.00516
Ti3 0.00434 -0.00151 0.00596
Ti4 -0.00938 0.00117 0.02948
Ti5 -0.00154 0.00066 -0.00587
Ti6 0.02019 0.00375 -0.01775
Ge1 0.01249 0.00139 -0.01233
Ge2 0.00202 -0.00113 0.00590
Ge3 -0.00509 0.00761 0.03580
Ge4 -0.00461 -0.00540 -0.00646
Sr1 -0.00179 -0.00042 -0.00056
Sr2 0.00286 -0.00205 0.00911
Sr3 -0.00050 -0.00285 -0.00049
Sr4 0.00092 0.00085 0.01051
Sr5 -0.00084 -0.00104 0.00005
Sr6 0.00069 0.00111 -0.00172
Sr7 0.00087 0.00796 -0.00071
Sr8 -0.00033 -0.00131 -0.00456
Sr9 0.00093 -0.00437 -0.00077
Sr10 -0.00088 0.00087 -0.00561
Sr11 -0.00026 0.00487 0.00111
Sr12 -0.00114 -0.00090 0.00242
Ru1 -0.00172 0.00651 -0.00664
Ru2 0.00320 -0.00051 0.00455

O21 moved by 0.00503 0.00000 -0.01413
O1 -0.00453 0.00283 -0.00481
O2 0.00218 -0.00066 -0.00533
O3 -0.00662 -0.00606 -0.00971
O4 -0.01990 0.00537 -0.02045
O5 0.00060 0.00117 -0.00049
O6 -0.00020 0.00335 0.00149
O7 0.00057 -0.00707 0.01013
O8 0.00134 -0.00086 0.00150
O9 0.00092 0.00105 0.00213
O10 0.00219 -0.00163 -0.00047
O11 0.00961 -0.01679 -0.02632
O12 0.00250 0.00121 -0.00115
O13 -0.00017 0.00334 -0.00154
O14 0.00781 0.00802 0.00765
O15 0.00082 -0.00111 0.00122
O16 0.00273 -0.00253 0.00125
O17 0.00137 0.00005 0.00053
O18 -0.00154 0.00013 -0.00003
O19 0.00197 -0.00356 0.00887
O20 0.00075 0.00794 0.01264
O21 0.00414 0.06745 0.15501
O22 -0.02713 0.00631 -0.02810
O23 0.01744 -0.02444 -0.03709
O24 -0.00395 -0.00513 -0.00252
O25 -0.00190 0.00077 -0.00190
O26 0.00129 -0.00194 -0.00299
O27 0.00267 -0.00007 -0.00709
O28 0.00079 -0.00112 0.00051
O29 -0.00370 -0.00066 0.00108
O30 0.00487 0.00172 -0.00036
O31 0.00237 0.00127 -0.00608
O32 0.00242 -0.00019 -0.00451
O33 0.00192 -0.00351 -0.00860
O34 0.00013 0.00126 -0.00182
O35 -0.00087 0.00077 0.00050
O36 -0.00846 -0.01193 -0.00971
Ti1 0.00957 -0.00872 0.01475
Ti2 -0.00275 0.00068 -0.00664
Ti3 -0.00470 -0.00302 0.00143
Ti4 0.01500 -0.00580 -0.03132
Ti5 -0.00007 0.00280 0.00416
Ti6 -0.01569 0.00231 0.01514
Ge1 -0.01016 0.00033 0.01089
Ge2 -0.00311 0.00268 -0.00497
Ge3 0.00614 -0.01116 -0.03818
Ge4 0.00358 0.00394 0.00757
Sr1 0.00233 0.00014 -0.00025
Sr2 -0.00322 0.00026 -0.00836
Sr3 0.00040 0.00442 -0.00075
Sr4 0.00097 -0.00094 -0.00822
Sr5 0.00134 0.00132 -0.00095
Sr6 -0.00038 0.00035 0.00195
Sr7 -0.00253 -0.00579 0.00049
Sr8 0.00241 0.00151 0.00688
Sr9 -0.00106 0.00281 -0.00037
Sr10 0.00036 0.00081 0.00639
Sr11 -0.00192 -0.00709 0.00039
Sr12 0.00145 -0.00055 -0.00220
Ru1 0.00626 -0.00464 0.00999
Ru2 0.00135 -0.00135 -0.00134

Ti1 moved by 0.00751 -0.01298 0.00000
O1 0.01497 -0.02752 0.00232
O2 0.02235 -0.02704 -0.00447
O3 0.01682 -0.02109 0.00140
O4 0.00447 -0.00669 0.00466
O5 -0.00131 0.00312 0.00651
O6 0.00748 0.01441 0.01011
O7 -0.00199 0.00631 -0.00218
O8 -0.00167 0.00505 0.00941
O9 0.00023 0.00310 0.00531
O10 0.00109 -0.00902 0.00896
O11 -0.00688 -0.00214 0.00181
O12 -0.00274 0.00359 0.00883
O13 0.00183 -0.00588 0.00488
O14 0.01192 0.01043 -0.01850
O15 0.00193 0.00384 0.00259
O16 -0.00021 0.01355 -0.00024
O17 0.01135 0.00464 -0.00194
O18 0.00874 -0.04181 -0.01089
O19 0.00619 -0.00397 0.00644
O20 -0.01334 -0.00127 0.00638
O21 -0.01309 -0.00717 -0.01879
O22 0.02112 -0.03689 0.00937
O23 -0.02502 0.01244 0.00373
O24 0.00042 0.02522 0.00245
O25 -0.00108 0.00954 -0.00095
O26 -0.02116 0.01149 0.00324
O27 -0.00924 -0.00543 -0.00174
O28 -0.01027 0.00496 -0.00084
O29 0.03275 -0.02874 -0.01084
O30 -0.00280 -0.00254 -0.00167
O31 -0.01139 0.00566 0.00022
O32 0.00570 0.00261 -0.00238
O33 0.00145 0.02524 0.00207
O34 -0.00396 0.01049 -0.00497
O35 0.01208 0.01043 -0.01743
O36 -0.01334 -0.00525 -0.01745
Ti1 -0.17029 0.27179 0.01571
Ti2 -0.01174 -0.00817 -0.00628
Ti3 -0.00985 -0.00492 -0.00036
Ti4 0.01325 0.02278 0.00322
Ti5 0.00783 -0.01428 -0.00051
Ti6 0.01132 -0.01453 -0.00128
Ge1 0.03200 0.00446 -0.02196
Ge2 -0.01714 -0.02662 -0.02089
Ge3 0.03259 -0.05438 0.04266
Ge4 0.03078 -0.05476 0.04172
Sr1 -0.01075 0.01689 -0.00050
Sr2 0.00252 -0.00174 -0.00102
Sr3 0.02386 -0.04000 -0.02219
Sr4 -0.00796 0.01787 0.00015
Sr5 -0.02458 -0.00994 0.00780
Sr6 -0.02735 -0.01278 0.01239
Sr7 0.02491 0.01917 0.01305
Sr8 0.02229 -0.03942 -0.02082
Sr9 0.00286 -0.00354 -0.00174
Sr10 0.02330 0.01623 0.01024
Sr11 -0.00058 -0.00491 0.00266
Sr12 0.00057 -0.00618 0.00253
Ru1 -0.01887 -0.02890 -0.02211
Ru2 0.02760 0.00217 -0.01798

Ti1 moved by -0.00751 0.01298 0.00000
O1 -0.02091 0.03424 -0.00723
O2 -0.01835 0.02399 0.00110
O3 -0.02026 0.01291 -0.00812
O4 -0.00283 0.00720 -0.00517
O5 0.00066 -0.00073 -0.00686
O6 -0.00746 -0.01130 -0.00871
O7 0.00299 -0.00803 0.00249
O8 0.00296 -0.00385 -0.00940
O9 -0.00113 -0.00067 -0.00367
O10 -0.00252 0.01057 -0.01109
O11 0.00152 0.00324 0.00004
O12 0.00019 -0.00339 -0.00923
O13 -0.00520 0.01369 -0.01142
O14 -0.00849 -0.00745 0.01548
O15 -0.00466 -0.00530 -0.00320
O16 0.00050 -0.01543 0.00188
O17 -0.00955 -0.00593 0.00227
O18 -0.01032 0.03747 0.00813
O19 -0.00434 0.00618 -0.00885
O20 0.01022 0.00231 -0.00489
O21 0.01503 0.01045 0.02173
O22 -0.02059 0.03097 -0.00550
O23 0.01953 -0.01349 -0.00197
O24 -0.00180 -0.02657 -0.00456
O25 0.00022 -0.01192 0.00261
O26 0.02259 -0.01265 -0.00322
O27 0.01033 0.00723 0.00215
O28 0.01026 -0.00798 0.00221
O29 -0.03440 0.02618 0.01122
O30 0.00440 0.00199 0.00112
O31 0.01334 -0.00897 0.00283
O32 -0.00878 -0.00362 0.00385
O33 0.00031 -0.02756 -0.00453
O34 0.00189 -0.00532 0.00150
O35 -0.01036 -0.00910 0.01783
O36 0.01368 0.00716 0.01916
Ti1 0.16995 -0.26704 -0.00950
Ti2 0.01025 0.00461 0.00466
Ti3 0.00944 0.00045 0.00753
Ti4 -0.00854 -0.02876 -0.00591
Ti5 -0.00955 0.01762 -0.00110
Ti6 -0.00644 0.02064 -0.00135
Ge1 -0.02971 -0.00264 0.02039
Ge2 0.01611 0.02796 0.02195
Ge3 -0.03004 0.05205 -0.04348
Ge4 -0.03210 0.05370 -0.04118
Sr1 0.01132 -0.01723 -0.00032
Sr2 -0.00297 0.00006 0.00184
Sr3 -0.02439 0.04223 0.02149
Sr4 0.00994 -0.01794 0.00204
Sr5 0.02482 0.01013 -0.00859
Sr6 0.02790 0.01428 -0.01218
Sr7 -0.02664 -0.01716 -0.01236
Sr8 -0.01981 0.03888 0.02261
Sr9 -0.00301 0.00199 0.00052
Sr10 -0.02396 -0.01468 -0.00944
Sr11 -0.00133 0.00315 -0.00203
Sr12 -0.00028 0.00469 -0.00232
Ru1 0.02331 0.03070 0.02536
Ru2 -0.02294 -0.00416 0.02130

Ti1 moved by 0.00751 0.01298 0.00000
O1 0.01548 0.02328 0.00153
O2 0.01308 0.02349 0.00016
O3 0.00401 0.00778 -0.01181
O4 -0.00868 0.00931 -0.01310
O5 0.00928 -0.00366 -0.01111
O6 -0.01223 -0.02337 -0.01651
O7 0.00255 -0.00548 0.00126
O8 0.01170 -0.00953 -0.01876
O9 0.00214 0.00557 0.00380
O10 -0.00252 -0.00558 0.00944
O11 -0.00681 0.00318 0.00237
O12 0.00053 0.01145 0.01091
O13 -0.00203 0.00107 0.00365
O14 0.00010 -0.00267 0.00699
O15 -0.00443 -0.00830 -0.00393
O16 0.00156 -0.02824 0.00376
O17 -0.02308 -0.01295 0.00302
O18 0.02886 0.04755 0.01572
O19 -0.01367 0.00924 -0.02232
O20 -0.01385 0.00326 0.00653
O21 0.00587 0.00709 0.00823
O22 0.00790 0.03528 -0.00957
O23 0.00739 -0.00590 -0.00145
O24 -0.00115 -0.01393 -0.00261
O25 0.00193 -0.02068 0.00617
O26 0.01126 -0.00570 -0.00226
O27 -0.01225 -0.00698 -0.00135
O28 -0.00818 0.00520 -0.00277
O29 0.04269 0.02554 -0.02075
O30 -0.00675 -0.00564 -0.00273
O31 -0.00894 0.00556 -0.00032
O32 -0.01970 -0.00849 0.00648
O33 0.00073 -0.01595 -0.00217
O34 0.00215 -0.00210 0.00133
O35 -0.00283 -0.00522 0.01048
O36 0.00703 0.00740 0.01020
Ti1 -0.17587 -0.27142 0.01144
Ti2 -0.00489 0.01041 0.00064
Ti3 -0.01050 0.00090 -0.00001
Ti4 0.01495 -0.02979 0.00441
Ti5 0.00925 0.01743 -0.00074
Ti6 0.01207 0.01954 -0.00224
Ge1 0.03359 -0.00220 -0.02440
Ge2 0.03243 0.05780 0.04727
Ge3 -0.01490 0.02405 -0.01917
Ge4 -0.01915 0.02745 -0.02307
Sr1 -0.00869 -0.01669 -0.00716
Sr2 0.00015 0.00384 0.00464
Sr3 -0.02776 0.01336 0.01047
Sr4 -0.00865 -0.01873 0.00098
Sr5 0.02081 0.03540 -0.01630
Sr6 0.02606 0.04658 -0.02605
Sr7 0.02592 -0.01760 0.01331
Sr8 -0.02102 0.00880 0.01106
Sr9 -0.00052 0.00462 0.00149
Sr10 0.01696 -0.01322 0.01041
Sr11 0.00275 0.00063 -0.00139
Sr12 0.00229 0.00089 -0.00101
Ru1 0.03810 0.06107 0.04893
Ru2 0.02751 -0.00394 -0.01208

Ti1 moved by -0.00751 -0.01298 0.00000
O1 -0.01847 -0.02113 -0.00252
O2 -0.00901 -0.02633 -0.00350
O3 -0.00985 -0.01981 0.00195
O4 0.01044 -0.00880 0.01273
O5 -0.01002 0.00614 0.01089
O6 0.01223 0.02645 0.01797
O7 -0.00151 0.00373 -0.00088
O8 -0.01038 0.01070 0.01874
O9 -0.00305 -0.00317 -0.00215
O10 0.00110 0.00714 -0.01152
O11 0.00144 -0.00206 -0.00053
O12 -0.00309 -0.01130 -0.01141
O13 -0.00133 0.00674 -0.01024
O14 0.00330 0.00558 -0.00995
O15 0.00166 0.00680 0.00328
O16 -0.00120 0.02621 -0.00214
O17 0.02468 0.01157 -0.00272
O18 -0.02724 -0.04625 -0.01388
O19 0.01546 -0.00703 0.01979
O20 0.01068 -0.00228 -0.00505
O21 -0.00383 -0.00380 -0.00513
O22 -0.01000 -0.03636 0.00985
O23 -0.01268 0.00475 0.00324
O24 -0.00030 0.01246 0.00052
O25 -0.00287 0.01846 -0.00453
O26 -0.01002 0.00461 0.00227
O27 0.01331 0.00883 0.00177
O28 0.00813 -0.00823 0.00418
O29 -0.04467 -0.02786 0.02129
O30 0.00843 0.00506 0.00215
O31 0.01102 -0.00889 0.00337
O32 0.01682 0.00750 -0.00506
O33 0.00110 0.01378 -0.00032
O34 -0.00426 0.00729 -0.00485
O35 0.00456 0.00660 -0.01012
O36 -0.00673 -0.00548 -0.00858
Ti1 0.17478 0.27342 -0.00743
Ti2 0.00327 -0.01396 -0.00229
Ti3 0.01030 -0.00535 0.00720
Ti4 -0.01027 0.02380 -0.00716
Ti5 -0.01063 -0.01413 -0.00086
Ti6 -0.00757 -0.01341 -0.00039
Ge1 -0.03140 0.00386 0.02293
Ge2 -0.03322 -0.05587 -0.04567
Ge3 0.01721 -0.02572 0.01779
Ge4 0.01809 -0.02903 0.02415
Sr1 0.00929 0.01657 0.00634
Sr2 -0.00065 -0.00550 -0.00384
Sr3 0.02740 -0.01180 -0.01164
Sr4 0.01064 0.01845 0.00121
Sr5 -0.02071 -0.03578 0.01593
Sr6 -0.02534 -0.04439 0.02574
Sr7 -0.02770 0.01918 -0.01264
Sr8 0.02338 -0.00867 -0.00877
Sr9 0.00041 -0.00619 -0.00267
Sr10 -0.01764 0.01512 -0.00961
Sr11 -0.00471 -0.00240 0.00201
Sr12 -0.00195 -0.00237 0.00125
Ru1 -0.03393 -0.05985 -0.04618
Ru2 -0.02289 0.00240 0.01560

Ti1 moved by -0.00503 0.00000 0.01413
O1 -0.01072 -0.00329 0.03003
O2 -0.01411 -0.00232 0.02930
O3 -0.01655 -0.01124 0.01740
O4 -0.00625 0.00481 -0.01073
O5 0.00440 -0.00179 -0.01058
O6 -0.00463 -0.00718 -0.00981
O7 -0.00089 0.00208 -0.00541
O8 0.00672 -0.00399 -0.01241
O9 -0.00103 -0.00684 -0.01206
O10 0.00343 0.01345 -0.02376
O11 0.00232 0.00061 -0.00655
O12 0.00219 -0.01333 -0.02300
O13 -0.00117 0.01575 -0.02157
O14 0.00599 0.00659 -0.01350
O15 -0.00213 -0.00229 -0.00525
O16 0.00288 -0.01166 0.00698
O17 -0.00905 -0.00381 0.00701
O18 -0.00429 0.01036 0.04011
O19 -0.00576 0.00166 -0.01177
O20 0.01869 -0.00063 -0.01657
O21 -0.00564 0.00149 -0.00853
O22 -0.00930 -0.00517 0.03217
O23 -0.01261 0.00219 0.00719
O24 0.00141 0.00916 0.00493
O25 0.00161 -0.00788 0.00758
O26 -0.00959 0.00197 0.00643
O27 0.02015 0.01488 0.00841
O28 0.01486 -0.01367 0.00854
O29 -0.05332 -0.00176 0.05853
O30 0.00773 0.00624 0.00695
O31 0.02001 -0.01591 0.00895
O32 -0.00723 -0.00091 0.00759
O33 0.00259 0.00996 0.00499
O34 -0.00206 0.00408 -0.00607
O35 0.00458 0.00588 -0.01177
O36 -0.00901 -0.00271 -0.01212
Ti1 0.13779 0.00130 -0.31576
Ti2 -0.00046 -0.00043 0.02937
Ti3 -0.00058 -0.00265 0.03205
Ti4 0.00437 -0.00389 0.02532
Ti5 -0.00753 0.00313 -0.03276
Ti6 -0.00327 0.00359 -0.03143
Ge1 -0.06125 0.00131 0.04305
Ge2 0.01214 0.02637 0.02053
Ge3 0.01518 -0.02588 0.01833
Ge4 0.01650 -0.02595 0.02184
Sr1 0.00800 0.00198 0.05076
Sr2 -0.00149 -0.00312 0.00485
Sr3 -0.00879 0.02675 -0.00824
Sr4 0.00528 0.00016 0.05408
Sr5 -0.00869 -0.02504 -0.00702
Sr6 -0.00966 -0.02765 -0.00883
Sr7 0.00188 0.00010 -0.02127
Sr8 -0.00542 0.02536 -0.00686
Sr9 -0.00163 -0.00039 0.00416
Sr10 0.00191 0.00185 -0.01713
Sr11 -0.00106 -0.00201 0.00540
Sr12 0.00068 0.00062 0.00532
Ru1 0.02090 0.02955 0.02414
Ru2 -0.04902 0.00012 0.03841

Ti1 moved by 0.00503 0.00000 -0.01413
O1 0.00768 0.00522 -0.03111
O2 0.02359 -0.00071 -0.03685
O3 0.01302 0.00326 -0.02415
O4 0.00793 -0.00428 0.01024
O5 -0.00506 0.00420 0.01019
O6 0.00472 0.01028 0.01118
O7 0.00193 -0.00387 0.00583
O8 -0.00545 0.00513 0.01249
O9 0.00021 0.00923 0.01372
O10 -0.00494 -0.01204 0.02180
O11 -0.00776 0.00051 0.00841
O12 -0.00482 0.01366 0.02268
O13 -0.00214 -0.00792 0.01505
O14 -0.00260 -0.00362 0.01060
O15 -0.00061 0.00083 0.00466
O16 -0.00255 0.00982 -0.00532
O17 0.01084 0.00251 -0.00668
O18 0.00266 -0.01460 -0.04287
O19 0.00754 0.00056 0.00933
O20 -0.02189 0.00163 0.01823
O21 0.00763 0.00180 0.01160
O22 0.00699 0.00431 -0.03208
O23 0.00733 -0.00335 -0.00540
O24 -0.00284 -0.01072 -0.00702
O25 -0.00253 0.00552 -0.00595
O26 0.01087 -0.00310 -0.00645
O27 -0.01921 -0.01315 -0.00803
O28 -0.01479 0.01059 -0.00722
O29 0.04373 -0.00073 -0.05299
O30 -0.00606 -0.00674 -0.00749
O31 -0.01811 0.01268 -0.00593
O32 0.00422 -0.00006 -0.00612
O33 -0.00081 -0.01217 -0.00751
O34 -0.00003 0.00111 0.00256
O35 -0.00286 -0.00460 0.01216
O36 0.00938 0.00464 0.01383
Ti1 -0.13563 0.00273 0.32125
Ti2 -0.00110 -0.00293 -0.03111
Ti3 0.00022 -0.00198 -0.02495
Ti4 0.00039 -0.00215 -0.02809
Ti5 0.00600 0.00039 0.03123
Ti6 0.00797 0.00237 0.02888
Ge1 0.06437 0.00040 -0.04497
Ge2 -0.01320 -0.02493 -0.01959
Ge3 -0.01293 0.02417 -0.01989
Ge4 -0.01766 0.02459 -0.02077
Sr1 -0.00769 -0.00226 -0.05265
Sr2 0.00100 0.00143 -0.00408
Sr3 0.00867 -0.02496 0.00700
Sr4 -0.00307 -0.00036 -0.05084
Sr5 0.00917 0.02508 0.00616
Sr6 0.00999 0.02942 0.00918
Sr7 -0.00397 0.00168 0.02200
Sr8 0.00750 -0.02547 0.00927
Sr9 0.00153 -0.00114 -0.00537
Sr10 -0.00237 -0.00013 0.01789
Sr11 -0.00084 0.00022 -0.00476
Sr12 -0.00037 -0.00209 -0.00513
Ru1 -0.01649 -0.02787 -0.02083
Ru2 0.05332 -0.00202 -0.03528

Ti2 moved by 0.00751 -0.01298 0.00000
O1 0.00071 -0.00885 0.00982
O2 0.01295 0.00826 -0.01926
O3 0.00629 0.00932 0.00621
O4 -0.00027 0.01193 -0.00225
O5 0.00743 0.00422 -0.00334
O6 0.01518 -0.01852 0.00275
O7 0.01867 -0.03091 0.00444
O8 0.01681 -0.02647 0.00042
O9 0.00175 -0.05082 -0.01922
O10 0.01959 -0.03238 0.00583
O11 -0.02542 0.01283 0.00412
O12 -0.00053 0.02618 0.00310
O13 -0.00256 0.01620 -0.00497
O14 -0.02075 0.01343 0.00162
O15 -0.01089 -0.00712 -0.00243
O16 0.00214 -0.01087 0.01105
O17 -0.00219 -0.00321 0.00035
O18 -0.00167 0.00210 0.00722
O19 -0.01131 0.00868 -0.00276
O20 0.00264 0.00226 -0.00135
O21 0.00101 0.02731 0.00486
O22 -0.00348 0.00713 -0.00244
O23 0.00834 0.00871 -0.01711
O24 -0.01404 -0.00889 -0.02015
O25 0.00325 -0.00766 0.00537
O26 -0.00226 -0.00316 0.00007
O27 -0.01271 -0.00683 -0.01885
O28 0.00447 -0.00740 0.00629
O29 -0.00058 0.00045 0.00459
O30 0.00818 0.01226 0.00886
O31 -0.00148 0.00572 -0.00077
O32 -0.00425 0.00213 0.00939
O33 -0.00017 0.00342 0.00831
O34 -0.01282 0.00961 -0.00335
O35 0.01856 -0.02676 -0.00113
O36 -0.00953 -0.00517 -0.00108
Ti1 -0.01274 -0.00498 -0.00184
Ti2 -0.13576 0.28581 0.01282
Ti3 0.00890 -0.01851 0.00452
Ti4 0.01277 -0.01971 -0.00131
Ti5 0.00582 0.02823 0.00582
Ti6 -0.00845 -0.00400 -0.00827
Ge1 0.03204 -0.05306 0.04109
Ge2 0.02885 0.00303 -0.02000
Ge3 0.03265 -0.05314 0.04155
Ge4 0.02909 0.00204 -0.01987
Sr1 -0.02724 -0.01306 0.01151
Sr2 -0.02677 -0.01187 0.01017
Sr3 -0.00936 0.01853 -0.00165
Sr4 0.02539 -0.04155 -0.02103
Sr5 0.00328 -0.00160 -0.00254
Sr6 -0.01005 0.01812 0.00033
Sr7 -0.00083 -0.00372 0.00302
Sr8 0.00099 -0.00397 0.00360
Sr9 0.02505 0.01529 0.01022
Sr10 0.00316 -0.00162 -0.00116
Sr11 0.02050 -0.03976 -0.02122
Sr12 0.02386 0.01624 0.01135
Ru1 -0.01890 -0.03105 -0.02544
Ru2 -0.01329 -0.02280 -0.01593

Ti2 moved by -0.00751 0.01298 0.00000
O1 -0.00345 0.01029 -0.01037
O2 -0.00954 -0.01120 0.01628
O3 -0.00965 -0.01719 -0.01282
O4 0.00186 -0.01140 0.00169
O5 -0.00805 -0.00182 0.00294
O6 -0.01503 0.02195 -0.00112
O7 -0.02076 0.03459 -0.00827
O8 -0.01479 0.02753 -0.00088
O9 -0.00346 0.05230 0.01987
O10 -0.01789 0.02854 -0.00359
O11 0.01998 -0.01168 -0.00236
O12 -0.00199 -0.02587 -0.00356
O13 -0.00080 -0.00840 -0.00160
O14 0.02433 -0.01054 -0.00452
O15 0.00822 0.00568 0.00186
O16 -0.00181 0.00900 -0.00946
O17 0.00388 0.00187 0.00002
O18 -0.00041 -0.00733 -0.01076
O19 0.01309 -0.00649 0.00028
O20 -0.00574 -0.00128 0.00284
O21 0.00095 -0.02418 -0.00180
O22 0.00096 -0.00741 0.00209
O23 -0.01369 -0.00986 0.01900
O24 0.01267 0.00738 0.01816
O25 -0.00414 0.00526 -0.00372
O26 0.00359 0.00202 -0.00010
O27 0.01374 0.00865 0.01920
O28 -0.00447 0.00432 -0.00493
O29 -0.00007 -0.00283 -0.00496
O30 -0.00657 -0.01288 -0.00944
O31 0.00345 -0.00896 0.00373
O32 0.00118 -0.00314 -0.00798
O33 0.00195 -0.00564 -0.01085
O34 0.01076 -0.00440 -0.00020
O35 -0.01752 0.02823 0.00191
O36 0.00981 0.00708 0.00274
Ti1 0.01235 0.00958 0.00904
Ti2 0.13496 -0.28890 -0.01372
Ti3 -0.00943 0.01395 0.00268
Ti4 -0.00789 0.01375 -0.00134
Ti5 -0.00738 -0.02480 -0.00744
Ti6 0.01324 0.01003 0.00568
Ge1 -0.02957 0.05433 -0.04204
Ge2 -0.02992 -0.00148 0.02101
Ge3 -0.03075 0.05200 -0.04366
Ge4 -0.03019 -0.00362 0.02102
Sr1 0.02753 0.01273 -0.01236
Sr2 0.02657 0.01027 -0.00943
Sr3 0.00929 -0.01711 0.00056
Sr4 -0.02296 0.04065 0.02285
Sr5 -0.00279 0.00189 0.00166
Sr6 0.01031 -0.01660 -0.00016
Sr7 -0.00107 0.00551 -0.00238
Sr8 0.00103 0.00416 -0.00130
Sr9 -0.02499 -0.01667 -0.01138
Sr10 -0.00362 0.00330 0.00199
Sr11 -0.02286 0.03872 0.02236
Sr12 -0.02374 -0.01792 -0.01118
Ru1 0.02354 0.03285 0.02886
Ru2 0.01776 0.02116 0.01928

Ti2 moved by 0.00751 0.01298 0.00000
O1 -0.00270 -0.00577 0.00956
O2 -0.00255 -0.00676 0.00878
O3 -0.01462 -0.02851 -0.02022
O4 0.00308 -0.01981 0.00431
O5 -0.01847 -0.00642 0.00511
O6 0.01156 0.02227 -0.00043
O7 0.01241 0.02931 -0.00494
O8 0.01986 0.02714 -0.00341
O9 0.03983 0.07163 0.03597
O10 0.01328 0.02685 -0.00304
O11 0.00830 -0.00460 -0.00158
O12 -0.00137 -0.01390 -0.00085
O13 0.00047 -0.01782 0.00092
O14 0.01222 -0.00380 -0.00356
O15 -0.01280 -0.00768 -0.00166
O16 -0.00111 -0.00634 0.01056
O17 -0.00198 0.00187 0.00013
O18 -0.00049 0.00553 0.00707
O19 -0.00864 0.00750 -0.00335
O20 -0.01338 -0.00487 0.00438
O21 0.00176 -0.01172 0.00059
O22 0.00021 -0.00410 0.00069
O23 -0.00684 -0.00532 0.01144
O24 0.00514 0.00584 0.00634
O25 -0.01009 0.00841 -0.01361
O26 -0.00244 0.00200 0.00026
O27 0.00637 0.00700 0.00781
O28 -0.01063 0.00674 -0.01490
O29 0.00526 -0.00464 -0.00693
O30 -0.01090 -0.02328 -0.01606
O31 0.00308 -0.00562 0.00284
O32 0.01030 -0.00633 -0.01399
O33 0.00150 0.00750 0.00759
O34 -0.01074 0.00983 -0.00447
O35 0.01406 0.02662 0.00064
O36 -0.01106 -0.00618 -0.00089
Ti1 -0.00268 0.01356 0.00402
Ti2 -0.17367 -0.30957 -0.03699
Ti3 0.00939 0.01324 0.00212
Ti4 0.00879 0.01294 -0.00175
Ti5 0.00795 -0.02603 0.00872
Ti6 -0.00394 0.01334 0.00162
Ge1 -0.01506 0.02694 -0.02135
Ge2 0.02942 -0.00091 -0.01971
Ge3 -0.01561 0.02447 -0.02210
Ge4 0.02942 -0.00178 -0.01936
Sr1 0.02531 0.04208 -0.02478
Sr2 0.02320 0.03874 -0.02010
Sr3 -0.00975 -0.01656 -0.00188
Sr4 -0.02579 0.01193 0.01231
Sr5 -0.00087 0.00383 0.00394
Sr6 -0.00841 -0.01554 -0.00409
Sr7 0.00269 0.00274 -0.00129
Sr8 0.00521 0.00115 -0.00011
Sr9 0.01987 -0.01619 0.01049
Sr10 -0.00206 0.00578 0.00373
Sr11 -0.02461 0.00905 0.01118
Sr12 0.02391 -0.01754 0.01094
Ru1 0.03921 0.06690 0.05716
Ru2 0.03021 0.04485 0.03613

Ti2 moved by -0.00751 -0.01298 0.00000
O1 -0.00004 0.00721 -0.01014
O2 0.00596 0.00378 -0.01173
O3 0.01136 0.02072 0.01358
O4 -0.00143 0.02017 -0.00486
O5 0.01765 0.00879 -0.00549
O6 -0.00872 -0.01431 0.00571
O7 -0.01169 -0.03046 0.00480
O8 -0.01792 -0.02593 0.00289
O9 -0.04576 -0.07779 -0.04162
O10 -0.01440 -0.02610 0.00142
O11 -0.01355 0.00566 0.00337
O12 -0.00121 0.01406 0.00041
O13 -0.00384 0.02564 -0.00744
O14 -0.00884 0.00677 0.00063
O15 0.00999 0.00619 0.00107
O16 0.00145 0.00443 -0.00886
O17 0.00366 -0.00320 0.00025
O18 -0.00158 -0.01074 -0.01064
O19 0.01047 -0.00528 0.00087
O20 0.01037 0.00590 -0.00284
O21 0.00026 0.01496 0.00246
O22 -0.00275 0.00384 -0.00110
O23 0.00151 0.00421 -0.00960
O24 -0.00661 -0.00735 -0.00848
O25 0.00908 -0.01080 0.01512
O26 0.00377 -0.00314 -0.00029
O27 -0.00530 -0.00519 -0.00736
O28 0.01065 -0.00977 0.01629
O29 -0.00597 0.00225 0.00659
O30 0.01246 0.02259 0.01549
O31 -0.00107 0.00233 0.00017
O32 -0.01328 0.00522 0.01525
O33 0.00029 -0.00970 -0.01005
O34 0.00855 -0.00459 0.00091
O35 -0.01314 -0.02545 0.00013
O36 0.01134 0.00804 0.00254
Ti1 0.00238 -0.00901 0.00317
Ti2 0.17427 0.30984 0.03904
Ti3 -0.00953 -0.01776 0.00508
Ti4 -0.00419 -0.01885 -0.00091
Ti5 -0.00946 0.02943 -0.01028
Ti6 0.00854 -0.00730 -0.00423
Ge1 0.01729 -0.02512 0.01985
Ge2 -0.03039 0.00228 0.02064
Ge3 0.01773 -0.02621 0.02052
Ge4 -0.03040 0.00033 0.02039
Sr1 -0.02521 -0.04308 0.02442
Sr2 -0.02324 -0.03963 0.02037
Sr3 0.00965 0.01817 0.00074
Sr4 0.02804 -0.01220 -0.01003
Sr5 0.00141 -0.00355 -0.00481
Sr6 0.00863 0.01683 0.00425
Sr7 -0.00463 -0.00095 0.00191
Sr8 -0.00314 -0.00094 0.00243
Sr9 -0.01977 0.01443 -0.01161
Sr10 0.00158 -0.00407 -0.00292
Sr11 0.02234 -0.01074 -0.01052
Sr12 -0.02376 0.01623 -0.01075
Ru1 -0.03437 -0.06451 -0.05316
Ru2 -0.02552 -0.04664 -0.03311

Ti2 moved by -0.00503 0.00000 0.01413
O1 0.00216 0.01294 -0.02262
O2 0.00555 0.00350 -0.01377
O3 -0.00682 -0.01326 -0.01395
O4 0.00340 -0.00717 0.00683
O5 -0.00662 0.00043 0.00690
O6 -0.01035 -0.00063 0.02451
O7 -0.00940 -0.00334 0.03019
O8 -0.00815 -0.00017 0.02730
O9 0.00198 0.02477 0.05122
O10 -0.00875 -0.00467 0.03154
O11 -0.01225 0.00360 0.00697
O12 0.00074 0.01100 0.00623
O13 0.00076 -0.00425 0.00253
O14 -0.00795 0.00448 0.00468
O15 0.01741 0.01307 0.00803
O16 0.00391 0.01112 -0.02181
O17 0.00331 -0.00082 -0.00559
O18 0.00098 -0.01674 -0.02404
O19 0.01989 -0.01347 0.00669
O20 -0.00435 0.00094 0.00648
O21 0.00343 0.01251 0.00757
O22 -0.00274 0.00250 -0.00572
O23 0.00082 0.00440 -0.01131
O24 -0.00918 -0.00270 -0.01220
O25 -0.00732 0.00205 -0.00814
O26 0.00299 -0.00066 -0.00558
O27 -0.00799 -0.00120 -0.01090
O28 -0.00715 0.00115 -0.00883
O29 0.00404 -0.00335 -0.00908
O30 -0.00404 -0.00946 -0.01168
O31 -0.00026 0.00075 -0.00369
O32 0.00507 -0.00423 -0.01156
O33 0.00382 -0.01530 -0.02454
O34 0.01742 -0.01166 0.00640
O35 -0.01602 0.00108 0.03434
O36 0.01882 0.01427 0.00873
Ti1 0.00111 0.00461 0.03422
Ti2 0.08013 -0.02169 -0.30148
Ti3 -0.00606 -0.00184 -0.02811
Ti4 -0.00481 -0.00156 -0.03199
Ti5 0.00928 0.00058 0.02030
Ti6 0.00231 0.00640 0.03065
Ge1 0.01670 -0.02489 0.01951
Ge2 -0.05888 0.00240 0.04268
Ge3 0.01682 -0.02589 0.01969
Ge4 -0.05998 -0.00010 0.04271
Sr1 -0.00853 -0.02707 -0.00953
Sr2 -0.00906 -0.02799 -0.00668
Sr3 0.00512 0.00118 0.05185
Sr4 -0.00799 0.02596 -0.00640
Sr5 -0.00139 -0.00035 0.00512
Sr6 0.00613 0.00213 0.05093
Sr7 -0.00056 0.00041 0.00497
Sr8 0.00160 -0.00052 0.00588
Sr9 0.00216 0.00054 -0.01965
Sr10 -0.00203 0.00075 0.00553
Sr11 -0.00805 0.02423 -0.00784
Sr12 0.00400 -0.00060 -0.01893
Ru1 0.01994 0.03155 0.02620
Ru2 0.01487 0.02025 0.01820

Ti2 moved by 0.00503 0.00000 -0.01413
O1 -0.00482 -0.01135 0.02191
O2 -0.00214 -0.00639 0.01082
O3 0.00347 0.00543 0.00736
O4 -0.00176 0.00771 -0.00734
O5 0.00595 0.00197 -0.00727
O6 0.01051 0.00400 -0.02280
O7 0.01015 0.00210 -0.03030
O8 0.01528 0.00136 -0.03157
O9 -0.00357 -0.02350 -0.05025
O10 0.00761 0.00562 -0.03306
O11 0.00696 -0.00250 -0.00516
O12 -0.00328 -0.01080 -0.00664
O13 -0.00416 0.01207 -0.00914
O14 0.01131 -0.00151 -0.00762
O15 -0.02022 -0.01457 -0.00860
O16 -0.00366 -0.01313 0.02354
O17 -0.00168 -0.00052 0.00595
O18 -0.00313 0.01162 0.02055
O19 -0.01816 0.01571 -0.00917
O20 0.00129 0.00006 -0.00501
O21 -0.00143 -0.00918 -0.00454
O22 0.00020 -0.00272 0.00528
O23 -0.00614 -0.00556 0.01309
O24 0.00776 0.00117 0.01008
O25 0.00640 -0.00448 0.00979
O26 -0.00159 -0.00049 0.00555
O27 0.00900 0.00299 0.01129
O28 0.00715 -0.00421 0.01017
O29 -0.00464 0.00103 0.00867
O30 0.00563 0.00880 0.01104
O31 0.00225 -0.00403 0.00671
O32 -0.00815 0.00316 0.01300
O33 -0.00196 0.01295 0.02192
O34 -0.01943 0.01681 -0.00992
O35 0.01198 0.00029 -0.02966
O36 -0.01839 -0.01229 -0.00705
Ti1 -0.00146 -0.00026 -0.02695
Ti2 -0.08108 0.01915 0.30011
Ti3 0.00574 -0.00258 0.03526
Ti4 0.00950 -0.00458 0.02931
Ti5 -0.01082 0.00289 -0.02187
Ti6 0.00243 -0.00014 -0.03324
Ge1 -0.01439 0.02651 -0.02102
Ge2 0.05853 -0.00094 -0.04195
Ge3 -0.01464 0.02418 -0.02109
Ge4 0.05809 -0.00138 -0.04122
Sr1 0.00903 0.02647 0.00855
Sr2 0.00858 0.02658 0.00755
Sr3 -0.00545 0.00035 -0.05397
Sr4 0.01000 -0.02640 0.00878
Sr5 0.00192 0.00066 -0.00598
Sr6 -0.00563 -0.00069 -0.04972
Sr7 -0.00134 0.00135 -0.00431
Sr8 0.00042 0.00074 -0.00358
Sr9 -0.00238 -0.00209 0.01852
Sr10 0.00153 0.00091 -0.00472
Sr11 0.00609 -0.02569 0.00838
Sr12 -0.00353 -0.00088 0.01906
Ru1 -0.01532 -0.02967 -0.02291
Ru2 -0.01046 -0.02214 -0.01467

Ti4 moved by 0.00751 -0.01298 0.00000
O1 0.00517 -0.00630 0.00874
O2 -0.00234 -0.00408 -0.00043
O3 -0.01241 -0.01174 -0.01770
O4 0.03784 -0.06446 0.03140
O5 -0.01293 0.00742 0.00367
O6 0.00237 0.02402 0.00633
O7 0.00043 0.01227 -0.00075
O8 -0.02320 0.01372 0.00347
O9 -0.00451 -0.00208 -0.00137
O10 -0.01323 0.00857 -0.00206
O11 0.00992 -0.02582 0.00382
O12 -0.01123 -0.00656 -0.00205
O13 -0.01257 0.01129 -0.00583
O14 0.01142 0.00662 -0.00395
O15 0.00028 0.02651 0.00283
O16 -0.00299 0.00580 -0.00177
O17 0.01353 0.00903 -0.01961
O18 -0.01563 -0.01166 -0.02317
O19 0.01786 -0.02806 0.00229
O20 0.03482 -0.02743 -0.01307
O21 0.01240 -0.03159 -0.00431
O22 0.00330 -0.00572 0.00620
O23 -0.00449 0.00301 0.00896
O24 0.00148 0.00309 -0.00004
O25 -0.01193 0.02185 -0.01446
O26 -0.00332 0.00424 0.01111
O27 -0.00061 0.00683 0.01091
O28 0.00266 -0.00955 0.00732
O29 -0.01193 -0.00359 0.00534
O30 0.00128 0.00086 0.00370
O31 0.00250 -0.01257 0.01227
O32 0.00418 0.00208 -0.00537
O33 0.00365 0.00303 0.00131
O34 -0.00068 0.01673 -0.00273
O35 0.01127 0.00623 -0.00136
O36 0.01843 -0.02107 0.00424
Ti1 0.01245 0.02902 0.00996
Ti2 0.00826 -0.01917 -0.00275
Ti3 0.00827 -0.01949 0.00416
Ti4 -0.18552 0.29158 -0.02424
Ti5 -0.00645 -0.00826 0.00014
Ti6 -0.00539 0.00075 -0.00494
Ge1 0.03323 0.00342 -0.02392
Ge2 0.03126 -0.05474 0.04678
Ge3 -0.01336 -0.02464 -0.01782
Ge4 -0.01792 -0.02758 -0.02280
Sr1 0.02155 0.01613 0.00889
Sr2 0.02182 -0.03880 -0.01991
Sr3 0.00263 -0.00054 -0.00114
Sr4 0.02771 0.01842 0.01410
Sr5 0.00004 -0.00477 0.00353
Sr6 -0.00017 -0.00425 0.00268
Sr7 -0.01034 0.01841 0.00073
Sr8 0.00463 -0.00179 -0.00076
Sr9 0.02554 -0.04481 -0.02596
Sr10 -0.01061 0.01848 -0.00298
Sr11 -0.02666 -0.01192 0.01047
Sr12 -0.02688 -0.01361 0.01172
Ru1 0.02866 -0.04404 0.03508
Ru2 0.02644 0.00133 -0.01495

Ti4 moved by -0.00751 0.01298 0.00000
O1 -0.00789 0.00777 -0.00931
O2 0.00580 0.00114 -0.00256
O3 0.00899 0.00391 0.01105
O4 -0.03176 0.05764 -0.02581
O5 0.01223 -0.00504 -0.00412
O6 -0.00234 -0.02092 -0.00499
O7 0.00065 -0.01408 0.00117
O8 0.02468 -0.01264 -0.00342
O9 0.00364 0.00450 0.00304
O10 0.01188 -0.00705 -0.00004
O11 -0.01562 0.02703 -0.00173
O12 0.00865 0.00678 0.00161
O13 0.00924 -0.00348 -0.00077
O14 -0.00805 -0.00371 0.00102
O15 -0.00305 -0.02816 -0.00338
O16 0.00335 -0.00778 0.00352
O17 -0.01185 -0.01041 0.02005
O18 0.01357 0.00646 0.01974
O19 -0.01925 0.03583 -0.00916
O20 -0.03690 0.02849 0.01381
O21 -0.01069 0.03415 0.00685
O22 -0.00588 0.00551 -0.00666
O23 -0.00083 -0.00416 -0.00715
O24 -0.00290 -0.00458 -0.00202
O25 0.01110 -0.02439 0.01613
O26 0.00464 -0.00539 -0.01118
O27 0.00165 -0.00504 -0.01057
O28 -0.00267 0.00648 -0.00592
O29 0.01134 0.00119 -0.00576
O30 0.00034 -0.00142 -0.00422
O31 -0.00051 0.00925 -0.00920
O32 -0.00726 -0.00307 0.00681
O33 -0.00187 -0.00528 -0.00384
O34 -0.00144 -0.01159 -0.00082
O35 -0.00952 -0.00486 0.00170
O36 -0.01798 0.02343 -0.00231
Ti1 -0.01282 -0.02454 -0.00273
Ti2 -0.01000 0.01567 0.00113
Ti3 -0.00851 0.01512 0.00307
Ti4 0.18866 -0.29585 0.02046
Ti5 0.00493 0.01174 -0.00175
Ti6 0.01006 0.00537 0.00227
Ge1 -0.03112 -0.00180 0.02261
Ge2 -0.03264 0.05685 -0.04641
Ge3 0.01555 0.02297 0.01629
Ge4 0.01699 0.02613 0.02399
Sr1 -0.02084 -0.01627 -0.00973
Sr2 -0.02188 0.03644 0.02024
Sr3 -0.00279 0.00206 -0.00007
Sr4 -0.02588 -0.01886 -0.01187
Sr5 0.00049 0.00508 -0.00441
Sr6 0.00047 0.00571 -0.00246
Sr7 0.00846 -0.01675 -0.00001
Sr8 -0.00260 0.00200 0.00308
Sr9 -0.02613 0.04411 0.02534
Sr10 0.01008 -0.01672 0.00378
Sr11 0.02449 0.01005 -0.00979
Sr12 0.02748 0.01223 -0.01156
Ru1 -0.02408 0.04580 -0.03141
Ru2 -0.02187 -0.00305 0.01830

Ti4 moved by 0.00751 0.01298 0.00000
O1 -0.01487 0.00779 -0.01853
O2 -0.00245 0.00119 -0.00029
O3 0.00330 0.00300 0.00321
O4 0.00817 0.04082 -0.01125
O5 0.00358 -0.00063 -0.00244
O6 -0.00045 -0.01042 -0.00114
O7 0.00144 -0.02631 0.00355
O8 0.01171 -0.00480 -0.00232
O9 -0.00718 -0.00323 -0.00105
O10 -0.01006 0.00705 -0.00291
O11 0.01315 0.02621 0.00028
O12 -0.01345 -0.00754 -0.00207
O13 -0.00927 0.00947 -0.00567
O14 -0.02090 -0.01067 0.00181
O15 -0.00185 -0.01495 -0.00142
O16 0.00345 -0.00556 0.00324
O17 -0.00182 -0.00538 0.01049
O18 0.00416 0.00266 0.00576
O19 0.01174 0.03250 -0.00636
O20 0.02956 0.02806 -0.01083
O21 0.01828 0.02974 0.00292
O22 -0.01507 0.00865 -0.01981
O23 0.00705 -0.00959 -0.01558
O24 -0.00333 -0.00792 -0.00307
O25 0.00682 -0.01391 0.01011
O26 0.01204 -0.00992 -0.01782
O27 0.00240 0.01080 0.01040
O28 0.00048 -0.00556 0.00855
O29 -0.01221 0.00112 0.00567
O30 0.00423 0.00595 0.00386
O31 -0.00070 -0.00509 0.00978
O32 -0.00123 -0.00195 0.00467
O33 -0.00189 -0.00867 -0.00434
O34 -0.00063 -0.02326 0.00200
O35 -0.02074 -0.01090 0.00361
O36 0.01503 0.02897 0.00251
Ti1 0.01069 -0.02352 0.00775
Ti2 0.00699 0.01342 -0.00049
Ti3 0.01005 0.01456 0.00372
Ti4 -0.14659 -0.27403 0.02622
Ti5 -0.01222 0.00904 -0.00791
Ti6 -0.00699 0.00632 -0.00415
Ge1 0.03096 -0.00170 -0.02102
Ge2 -0.01786 0.02764 -0.02093
Ge3 0.03194 0.05160 0.03992
Ge4 0.03099 0.05143 0.04143
Sr1 0.02232 -0.01614 0.01007
Sr2 -0.02569 0.01031 0.01011
Sr3 0.00086 0.00624 0.00196
Sr4 0.02631 -0.01763 0.01335
Sr5 0.00240 0.00160 -0.00271
Sr6 0.00280 0.00344 -0.00142
Sr7 -0.01006 -0.01734 -0.00088
Sr8 0.00150 0.00447 0.00388
Sr9 -0.02788 0.01199 0.01148
Sr10 -0.01023 -0.01743 -0.00163
Sr11 0.02174 0.03911 -0.02117
Sr12 0.02456 0.04006 -0.02171
Ru1 -0.01288 0.02231 -0.01747
Ru2 0.02778 -0.00347 -0.01398

Ti4 moved by -0.00751 -0.01298 0.00000
O1 0.01208 -0.00632 0.01785
O2 0.00590 -0.00414 -0.00270
O3 -0.00667 -0.01089 -0.00980
O4 -0.00601 -0.04103 0.01141
O5 -0.00421 0.00299 0.00204
O6 0.00045 0.01347 0.00252
O7 -0.00045 0.02467 -0.00313
O8 -0.01044 0.00598 0.00233
O9 0.00625 0.00567 0.00274
O10 0.00859 -0.00551 0.00081
O11 -0.01907 -0.02521 0.00193
O12 0.01092 0.00772 0.00161
O13 0.00596 -0.00165 -0.00092
O14 0.02447 0.01367 -0.00471
O15 -0.00084 0.01346 0.00085
O16 -0.00311 0.00362 -0.00155
O17 0.00353 0.00406 -0.01010
O18 -0.00630 -0.00786 -0.00934
O19 -0.01026 -0.02970 0.00340
O20 -0.03165 -0.02705 0.01166
O21 -0.01926 -0.03172 -0.00397
O22 0.01257 -0.00886 0.01947
O23 -0.01240 0.00849 0.01744
O24 0.00194 0.00646 0.00107
O25 -0.00771 0.01146 -0.00844
O26 -0.01069 0.00873 0.01771
O27 -0.00136 -0.00897 -0.00995
O28 -0.00048 0.00251 -0.00715
O29 0.01165 -0.00348 -0.00609
O30 -0.00260 -0.00650 -0.00440
O31 0.00268 0.00177 -0.00676
O32 -0.00186 0.00095 -0.00323
O33 0.00365 0.00639 0.00178
O34 -0.00145 0.02830 -0.00557
O35 0.02232 0.01222 -0.00328
O36 -0.01179 -0.02228 0.00289
Ti1 -0.01105 0.02805 -0.00050
Ti2 -0.00839 -0.01699 -0.00113
Ti3 -0.01058 -0.01896 0.00349
Ti4 0.15067 0.26887 -0.02838
Ti5 0.01058 -0.00563 0.00627
Ti6 0.01177 -0.00021 0.00151
Ge1 -0.02876 0.00350 0.01963
Ge2 0.01675 -0.02620 0.02189
Ge3 -0.03001 -0.05390 -0.04200
Ge4 -0.03167 -0.05237 -0.03976
Sr1 -0.02161 0.01568 -0.01091
Sr2 0.02546 -0.01206 -0.00933
Sr3 -0.00097 -0.00474 -0.00314
Sr4 -0.02448 0.01765 -0.01109
Sr5 -0.00191 -0.00130 0.00182
Sr6 -0.00246 -0.00199 0.00166
Sr7 0.00818 0.01922 0.00159
Sr8 0.00051 -0.00425 -0.00158
Sr9 0.02747 -0.01347 -0.01264
Sr10 0.00968 0.01901 0.00238
Sr11 -0.02407 -0.04162 0.02232
Sr12 -0.02381 -0.04080 0.02140
Ru1 0.01758 -0.02036 0.02081
Ru2 -0.02325 0.00142 0.01719

Ti4 moved by -0.00503 0.00000 0.01413
O1 -0.01024 0.00422 -0.01319
O2 0.00687 -0.00153 -0.00931
O3 -0.00967 -0.00861 -0.01470
O4 -0.00131 -0.01351 0.03978
O5 -0.00263 0.00022 0.00547
O6 0.00195 0.00913 0.00640
O7 0.00318 -0.01158 0.00669
O8 -0.00982 0.00326 0.00685
O9 0.00634 0.00797 0.00845
O10 0.01859 -0.01324 0.00680
O11 -0.01751 0.00101 0.03168
O12 0.01784 0.01466 0.00801
O13 0.01288 -0.00802 0.00442
O14 -0.00778 -0.00205 0.00513
O15 0.00100 0.00915 0.00572
O16 -0.00067 0.00087 -0.00334
O17 0.00661 0.00477 -0.01307
O18 -0.00751 -0.00297 -0.01181
O19 -0.00445 -0.00536 0.03162
O20 -0.03912 0.00038 0.05036
O21 -0.00735 0.00440 0.03304
O22 -0.00794 0.00048 -0.01056
O23 0.00203 -0.00509 -0.01027
O24 -0.00203 -0.00307 -0.00659
O25 -0.00526 0.00816 -0.01065
O26 0.00439 -0.00520 -0.01241
O27 0.00428 -0.01157 -0.02286
O28 -0.00115 0.01233 -0.01904
O29 0.01925 -0.00159 -0.01771
O30 0.00080 -0.00697 -0.01198
O31 0.00454 0.01153 -0.02010
O32 0.00155 0.00200 -0.00658
O33 0.00006 -0.00250 -0.00555
O34 0.00162 -0.00850 0.00454
O35 -0.00880 -0.00204 0.00605
O36 -0.01122 0.00096 0.02896
Ti1 0.00168 0.00258 0.03028
Ti2 -0.00679 -0.00118 -0.03107
Ti3 -0.00727 -0.00159 -0.02709
Ti4 0.11823 0.01683 -0.31451
Ti5 0.00112 -0.00268 0.03186
Ti6 0.00204 0.00222 0.02406
Ge1 -0.06029 -0.00035 0.04273
Ge2 0.01287 -0.02422 0.01926
Ge3 0.01390 0.02427 0.01829
Ge4 0.01476 0.02324 0.02163
Sr1 0.00436 -0.00075 -0.01813
Sr2 -0.00774 0.02366 -0.00719
Sr3 -0.00051 -0.00088 0.00369
Sr4 0.00414 -0.00082 -0.02036
Sr5 -0.00016 0.00179 0.00531
Sr6 -0.00130 0.00010 0.00541
Sr7 0.00312 0.00143 0.05170
Sr8 0.00083 0.00078 0.00570
Sr9 -0.00904 0.02761 -0.00928
Sr10 0.00668 0.00072 0.05509
Sr11 -0.00987 -0.02751 -0.00731
Sr12 -0.00913 -0.02633 -0.00798
Ru1 0.01512 -0.01946 0.02110
Ru2 -0.04608 -0.00153 0.03647

Ti4 moved by 0.00503 0.00000 -0.01413
O1 0.00747 -0.00274 0.01258
O2 -0.00335 -0.00141 0.00633
O3 0.00630 0.00077 0.00812
O4 0.00339 0.01331 -0.03976
O5 0.00195 0.00217 -0.00583
O6 -0.00193 -0.00609 -0.00498
O7 -0.00215 0.00977 -0.00630
O8 0.01109 -0.00209 -0.00684
O9 -0.00729 -0.00562 -0.00681
O10 -0.01990 0.01470 -0.00888
O11 0.00656 0.00007 -0.02560
O12 -0.02029 -0.01439 -0.00845
O13 -0.01623 0.01586 -0.01104
O14 0.01116 0.00498 -0.00806
O15 -0.00374 -0.01059 -0.00632
O16 0.00101 -0.00280 0.00501
O17 -0.00488 -0.00615 0.01340
O18 0.00543 -0.00222 0.00826
O19 0.00599 0.00813 -0.03459
O20 0.04430 0.00057 -0.05474
O21 0.00917 -0.00167 -0.03058
O22 0.00541 -0.00070 0.01012
O23 -0.00735 0.00400 0.01203
O24 0.00061 0.00156 0.00451
O25 0.00436 -0.01063 0.01237
O26 -0.00306 0.00398 0.01236
O27 -0.00316 0.01324 0.02314
O28 0.00099 -0.01537 0.02046
O29 -0.01984 -0.00085 0.01724
O30 0.00077 0.00646 0.01149
O31 -0.00249 -0.01473 0.02305
O32 -0.00466 -0.00295 0.00803
O33 0.00171 0.00026 0.00304
O34 -0.00372 0.01370 -0.00805
O35 0.01054 0.00341 -0.00569
O36 0.01180 0.00130 -0.02690
Ti1 -0.00205 0.00192 -0.02306
Ti2 0.00524 -0.00219 0.02942
Ti3 0.00693 -0.00300 0.03425
Ti4 -0.11654 -0.02228 0.31332
Ti5 -0.00269 0.00631 -0.03342
Ti6 0.00269 0.00371 -0.02669
Ge1 0.06169 0.00205 -0.04376
Ge2 -0.01395 0.02573 -0.01814
Ge3 -0.01170 -0.02605 -0.01973
Ge4 -0.01567 -0.02460 -0.02057
Sr1 -0.00390 0.00046 0.01734
Sr2 0.00728 -0.02564 0.00805
Sr3 0.00039 0.00241 -0.00485
Sr4 -0.00195 0.00063 0.02259
Sr5 0.00070 -0.00152 -0.00619
Sr6 0.00160 0.00138 -0.00520
Sr7 -0.00525 0.00033 -0.05207
Sr8 0.00118 -0.00059 -0.00340
Sr9 0.00889 -0.02884 0.00798
Sr10 -0.00696 0.00094 -0.05323
Sr11 0.00794 0.02546 0.00787
Sr12 0.00946 0.02518 0.00825
Ru1 -0.01034 0.02120 -0.01793
Ru2 0.05101 -0.00027 -0.03303

Ge1 moved by 0.00751 -0.01298 0.00000
O1 -0.00843 0.00459 -0.00098
O2 0.02919 -0.02826 -0.00933
O3 -0.00818 -0.00892 -0.00482
O4 -0.00671 0.00517 -0.00242
O5 0.00756 0.00354 -0.00170
O6 0.00254 0.01904 0.00468
O7 -0.00615 0.01427 -0.00888
O8 0.01011 0.00701 -0.01210
O9 -0.01041 -0.00631 -0.01362
O10 0.02128 -0.03742 0.00790
O11 0.02680 -0.02558 -0.00890
O12 0.00999 -0.03332 -0.00632
O13 0.00271 -0.00194 0.00323
O14 -0.00255 0.00414 0.00641
O15 0.00268 0.00517 0.00372
O16 -0.00620 0.01277 -0.00787
O17 -0.00289 0.00204 0.00758
O18 -0.00116 0.00080 0.00427
O19 0.00286 -0.00584 0.00578
O20 -0.00946 -0.00091 0.00558
O21 0.00057 0.00453 0.00689
O22 0.00080 -0.00770 0.00696
O23 0.00636 0.00569 -0.01160
O24 0.00313 0.00520 0.00272
O25 -0.00011 0.00697 -0.00047
O26 0.00904 0.00271 -0.00300
O27 0.01245 -0.03232 -0.00552
O28 0.00459 -0.00734 0.00696
O29 -0.00901 -0.00300 0.00504
O30 -0.00928 -0.00758 -0.01442
O31 0.02791 -0.04958 0.01910
O32 -0.01636 0.00702 0.00379
O33 0.00221 0.01655 0.00206
O34 -0.00150 0.01122 -0.00249
O35 -0.01473 0.00866 0.00388
O36 -0.00714 -0.00427 -0.00173
Ti1 0.03109 0.00603 -0.01906
Ti2 0.03039 -0.05509 0.04205
Ti3 -0.01702 -0.02760 -0.01792
Ti4 0.03334 -0.00108 -0.02161
Ti5 -0.01682 -0.02325 -0.02116
Ti6 0.03568 -0.04849 0.04055
Ge1 -0.19026 0.31415 0.00247
Ge2 -0.00577 -0.00506 -0.00058
Ge3 -0.00354 -0.00640 -0.00145
Ge4 0.00440 -0.00942 0.00061
Sr1 0.01879 0.01254 0.00824
Sr2 -0.00086 -0.00445 0.00279
Sr3 -0.00054 -0.00324 0.00225
Sr4 -0.00662 0.01325 -0.00071
Sr5 0.00346 -0.00073 -0.00148
Sr6 0.01816 -0.03093 -0.01712
Sr7 -0.00846 0.01429 -0.00071
Sr8 -0.01988 -0.00969 0.00997
Sr9 -0.02023 -0.00999 0.00790
Sr10 0.01865 0.01385 0.00925
Sr11 0.01765 -0.03295 -0.01779
Sr12 0.00361 -0.00183 -0.00109
Ru1 0.00424 -0.00684 0.00139
Ru2 0.00802 0.01610 0.00273

Ge1 moved by -0.00751 0.01298 0.00000
O1 0.00569 -0.00306 0.00033
O2 -0.02704 0.02500 0.00738
O3 0.00472 0.00097 -0.00183
O4 0.00836 -0.00469 0.00194
O5 -0.00828 -0.00117 0.00134
O6 -0.00247 -0.01597 -0.00321
O7 0.00714 -0.01593 0.00922
O8 -0.00878 -0.00590 0.01215
O9 0.00954 0.00864 0.01533
O10 -0.02651 0.04566 -0.01575
O11 -0.03097 0.02703 0.00976
O12 -0.01332 0.03265 0.00495
O13 -0.00617 0.00988 -0.00982
O14 0.00601 -0.00119 -0.00936
O15 -0.00546 -0.00670 -0.00436
O16 0.00659 -0.01482 0.00961
O17 0.00457 -0.00338 -0.00722
O18 -0.00092 -0.00596 -0.00779
O19 -0.00110 0.00809 -0.00829
O20 0.00646 0.00188 -0.00413
O21 0.00141 -0.00129 -0.00387
O22 -0.00333 0.00746 -0.00739
O23 -0.01171 -0.00677 0.01336
O24 -0.00452 -0.00665 -0.00476
O25 -0.00084 -0.00935 0.00207
O26 -0.00767 -0.00386 0.00295
O27 -0.01065 0.03493 0.00680
O28 -0.00450 0.00418 -0.00557
O29 0.00828 0.00064 -0.00543
O30 0.01089 0.00710 0.01383
O31 -0.02220 0.03943 -0.01012
O32 0.01329 -0.00798 -0.00241
O33 -0.00043 -0.01877 -0.00465
O34 -0.00055 -0.00605 -0.00099
O35 0.01647 -0.00734 -0.00344
O36 0.00750 0.00624 0.00345
Ti1 -0.03135 -0.00150 0.02631
Ti2 -0.03207 0.05182 -0.04393
Ti3 0.01671 0.02310 0.02513
Ti4 -0.02870 -0.00494 0.01896
Ti5 0.01524 0.02668 0.01953
Ti6 -0.03089 0.05434 -0.04297
Ge1 0.19271 -0.31224 -0.00410
Ge2 0.00476 0.00656 0.00163
Ge3 0.00574 0.00466 -0.00001
Ge4 -0.00551 0.00790 0.00045
Sr1 -0.01843 -0.01297 -0.00914
Sr2 0.00037 0.00276 -0.00199
Sr3 0.00042 0.00478 -0.00344
Sr4 0.00867 -0.01349 0.00308
Sr5 -0.00294 0.00102 0.00065
Sr6 -0.01821 0.03302 0.01775
Sr7 0.00651 -0.01248 0.00128
Sr8 0.02172 0.00983 -0.00761
Sr9 0.02031 0.00849 -0.00915
Sr10 -0.01900 -0.01200 -0.00841
Sr11 -0.01921 0.03054 0.01801
Sr12 -0.00330 0.00036 0.00129
Ru1 0.00039 0.00870 0.00195
Ru2 -0.00345 -0.01791 0.00060

Ge1 moved by 0.00751 0.01298 0.00000
O1 -0.00904 0.00638 -0.00333
O2 0.02892 0.02549 -0.00893
O3 -0.00895 -0.00890 -0.00540
O4 -0.00520 0.00439 -0.00077
O5 -0.01520 -0.00558 0.00228
O6 -0.00110 -0.00770 -0.00123
O7 0.00453 -0.00759 0.00395
O8 -0.00323 -0.00252 0.00750
O9 0.00460 0.00639 0.00740
O10 0.01016 0.03540 -0.00749
O11 0.02882 0.02714 -0.00968
O12 0.01992 0.03571 0.00850
O13 -0.01161 0.01231 -0.01692
O14 0.01098 -0.00452 -0.01419
O15 -0.00822 -0.01462 -0.00989
O16 0.00412 -0.00724 0.00480
O17 0.01013 -0.00673 -0.01241
O18 0.00093 0.00441 0.00545
O19 0.00064 -0.00213 0.00460
O20 -0.01041 0.00217 0.00572
O21 0.00308 0.00885 0.00877
O22 -0.00189 -0.00329 0.00525
O23 -0.00699 -0.00341 0.00890
O24 -0.00735 -0.01480 -0.01058
O25 0.00081 -0.01786 0.00359
O26 -0.01515 -0.00791 0.00333
O27 0.02573 0.04411 0.01534
O28 -0.01032 0.00706 -0.01344
O29 -0.00965 0.00012 0.00450
O30 0.00600 0.00523 0.00647
O31 0.01118 0.03455 -0.00607
O32 0.00492 -0.00385 -0.00026
O33 0.00047 -0.00959 -0.00180
O34 0.00080 -0.01538 0.00217
O35 0.00944 -0.00312 -0.00297
O36 -0.00686 -0.00299 0.00032
Ti1 0.03201 -0.00053 -0.01792
Ti2 -0.01738 0.02450 -0.02208
Ti3 0.03190 0.05037 0.04538
Ti4 0.03335 -0.00631 -0.02380
Ti5 0.03034 0.05479 0.04173
Ti6 -0.01442 0.02819 -0.02360
Ge1 -0.18778 -0.31069 0.00870
Ge2 -0.00565 0.00666 -0.00067
Ge3 -0.00379 0.00482 -0.00192
Ge4 0.00412 0.00787 0.00045
Sr1 0.01863 -0.01269 0.00846
Sr2 0.00278 -0.00028 -0.00089
Sr3 0.00309 0.00167 -0.00200
Sr4 -0.00638 -0.01341 -0.00058
Sr5 -0.00070 0.00388 0.00212
Sr6 -0.02029 0.01031 0.00877
Sr7 -0.00810 -0.01250 -0.00147
Sr8 0.01947 0.03157 -0.01618
Sr9 0.01860 0.03179 -0.01847
Sr10 0.01832 -0.01207 0.00982
Sr11 -0.02124 0.00808 0.00935
Sr12 -0.00055 0.00319 0.00263
Ru1 0.00767 0.01053 0.00211
Ru2 0.01103 -0.01969 0.00649

Ge1 moved by -0.00751 -0.01298 0.00000
O1 0.00627 -0.00487 0.00270
O2 -0.02677 -0.02813 0.00698
O3 0.00554 0.00096 -0.00127
O4 0.00687 -0.00390 0.00029
O5 0.01456 0.00800 -0.00260
O6 0.00120 0.01084 0.00270
O7 -0.00352 0.00587 -0.00359
O8 0.00459 0.00367 -0.00750
O9 -0.00550 -0.00402 -0.00575
O10 -0.01242 -0.03288 0.00442
O11 -0.03279 -0.02633 0.01039
O12 -0.02607 -0.04179 -0.01461
O13 0.00824 -0.00438 0.01037
O14 -0.00756 0.00751 0.01130
O15 0.00542 0.01303 0.00924
O16 -0.00375 0.00525 -0.00309
O17 -0.00843 0.00534 0.01270
O18 -0.00301 -0.00959 -0.00898
O19 0.00113 0.00440 -0.00711
O20 0.00743 -0.00117 -0.00430
O21 -0.00110 -0.00557 -0.00573
O22 -0.00065 0.00303 -0.00569
O23 0.00162 0.00230 -0.00709
O24 0.00598 0.01340 0.00856
O25 -0.00174 0.01543 -0.00204
O26 0.01644 0.00673 -0.00341
O27 -0.02094 -0.03597 -0.00920
O28 0.01034 -0.01022 0.01480
O29 0.00890 -0.00250 -0.00487
O30 -0.00436 -0.00573 -0.00701
O31 -0.00827 -0.03894 0.01022
O32 -0.00792 0.00284 0.00168
O33 0.00127 0.00734 -0.00075
O34 -0.00290 0.02061 -0.00563
O35 -0.00778 0.00447 0.00336
O36 0.00718 0.00497 0.00140
Ti1 -0.03225 0.00511 0.02515
Ti2 0.01583 -0.02805 0.02044
Ti3 -0.03233 -0.05514 -0.03841
Ti4 -0.02872 0.00024 0.02115
Ti5 -0.03178 -0.05110 -0.04310
Ti6 0.01910 -0.02209 0.02096
Ge1 0.18966 0.31250 -0.01026
Ge2 0.00459 -0.00516 0.00173
Ge3 0.00604 -0.00656 0.00044
Ge4 -0.00509 -0.00939 0.00060
Sr1 -0.01825 0.01255 -0.00937
Sr2 -0.00328 -0.00141 0.00168
Sr3 -0.00320 -0.00013 0.00083
Sr4 0.00844 0.01326 0.00295
Sr5 0.00121 -0.00359 -0.00297
Sr6 0.02041 -0.00880 -0.00849
Sr7 0.00615 0.01423 0.00204
Sr8 -0.01779 -0.03200 0.01889
Sr9 -0.01835 -0.03270 0.01686
Sr10 -0.01866 0.01362 -0.00896
Sr11 0.01951 -0.00990 -0.00877
Sr12 0.00088 -0.00466 -0.00242
Ru1 -0.00315 -0.00868 0.00123
Ru2 -0.00647 0.01786 -0.00316

Ge1 moved by -0.00503 0.00000 0.01413
O1 0.01061 -0.00727 0.00637
O2 -0.03769 -0.00130 0.04687
O3 0.01122 0.00744 0.00461
O4 0.01428 -0.01009 0.00544
O5 -0.01084 -0.00003 0.00554
O6 0.00293 0.01074 0.00721
O7 -0.00203 0.00330 -0.00614
O8 0.00290 0.00317 -0.00822
O9 -0.00655 -0.00211 -0.00723
O10 -0.00728 -0.00624 0.03395
O11 -0.03828 0.00041 0.04736
O12 -0.00777 0.00654 0.03520
O13 -0.00755 0.00787 -0.01231
O14 0.00386 -0.00076 -0.01021
O15 -0.00468 -0.00486 -0.00750
O16 -0.00257 0.00267 -0.00589
O17 0.00304 -0.00325 -0.00837
O18 0.00058 -0.01065 -0.01708
O19 0.00253 0.00878 -0.01609
O20 0.01375 0.00050 -0.01249
O21 0.00288 -0.00622 -0.01344
O22 0.00060 0.00834 -0.01495
O23 -0.00079 0.00170 -0.00738
O24 -0.00351 -0.00484 -0.00794
O25 0.00258 -0.01057 0.00658
O26 -0.00485 -0.00222 0.00536
O27 -0.00499 0.00919 0.03687
O28 -0.00564 0.00228 -0.00803
O29 0.01590 -0.00035 -0.01290
O30 -0.00558 -0.00369 -0.00836
O31 -0.00357 -0.01269 0.03909
O32 -0.00982 0.00171 0.00560
O33 0.00160 0.00434 0.00326
O34 -0.00033 -0.00301 0.00302
O35 -0.00471 0.00245 0.00588
O36 0.01158 0.00861 0.00704
Ti1 -0.06370 0.00060 0.04749
Ti2 0.01404 -0.02650 0.01920
Ti3 0.01788 0.02207 0.02415
Ti4 -0.05931 -0.00098 0.04159
Ti5 0.01422 0.02715 0.01930
Ti6 0.01930 -0.01973 0.01914
Ge1 0.14064 0.00372 -0.35640
Ge2 0.00099 0.00131 0.02009
Ge3 0.00252 -0.00071 0.01865
Ge4 -0.00348 -0.00035 -0.02035
Sr1 0.00226 -0.00004 -0.01563
Sr2 -0.00098 -0.00049 0.00499
Sr3 -0.00098 0.00110 0.00461
Sr4 0.00550 -0.00009 0.04295
Sr5 -0.00021 -0.00011 0.00389
Sr6 -0.00647 0.02076 -0.00680
Sr7 0.00372 0.00071 0.04232
Sr8 -0.00623 -0.01975 -0.00571
Sr9 -0.00650 -0.02133 -0.00743
Sr10 0.00186 0.00050 -0.01547
Sr11 -0.00815 0.01911 -0.00674
Sr12 -0.00045 -0.00107 0.00517
Ru1 -0.00175 -0.00299 -0.01941
Ru2 0.00347 -0.00277 0.01957

Ge1 moved by 0.00503 0.00000 -0.01413
O1 -0.01330 0.00873 -0.00700
O2 0.03271 -0.00165 -0.04448
O3 -0.01457 -0.01533 -0.01127
O4 -0.01269 0.01061 -0.00591
O5 0.01015 0.00242 -0.00590
O6 -0.00285 -0.00759 -0.00575
O7 0.00304 -0.00501 0.00649
O8 -0.00154 -0.00206 0.00820
O9 0.00566 0.00447 0.00884
O10 0.00514 0.00888 -0.03666
O11 0.04162 0.00083 -0.05113
O12 0.00440 -0.00758 -0.03644
O13 0.00414 0.00007 0.00567
O14 -0.00040 0.00375 0.00725
O15 0.00190 0.00332 0.00686
O16 0.00294 -0.00467 0.00761
O17 -0.00136 0.00186 0.00874
O18 -0.00260 0.00544 0.01354
O19 -0.00082 -0.00657 0.01359
O20 -0.01671 0.00050 0.01386
O21 -0.00096 0.00952 0.01647
O22 -0.00307 -0.00854 0.01451
O23 -0.00459 -0.00278 0.00921
O24 0.00212 0.00340 0.00591
O25 -0.00350 0.00821 -0.00498
O26 0.00618 0.00106 -0.00540
O27 0.00684 -0.00619 -0.03572
O28 0.00569 -0.00543 0.00947
O29 -0.01666 -0.00203 0.01258
O30 0.00722 0.00320 0.00786
O31 0.00635 0.00815 -0.03535
O32 0.00678 -0.00271 -0.00417
O33 0.00017 -0.00661 -0.00579
O34 -0.00176 0.00817 -0.00652
O35 0.00641 -0.00111 -0.00549
O36 -0.01130 -0.00668 -0.00533
Ti1 0.06309 0.00395 -0.04011
Ti2 -0.01560 0.02297 -0.02081
Ti3 -0.01818 -0.02659 -0.01690
Ti4 0.06425 -0.00507 -0.04435
Ti5 -0.01579 -0.02370 -0.02096
Ti6 -0.01462 0.02582 -0.02184
Ge1 -0.13874 -0.00194 0.35512
Ge2 -0.00203 0.00027 -0.01903
Ge3 -0.00030 -0.00111 -0.02012
Ge4 0.00244 -0.00110 0.02141
Sr1 -0.00165 -0.00024 0.01476
Sr2 0.00050 -0.00121 -0.00420
Sr3 0.00085 0.00045 -0.00579
Sr4 -0.00360 -0.00011 -0.04150
Sr5 0.00070 0.00039 -0.00474
Sr6 0.00675 -0.01909 0.00695
Sr7 -0.00551 0.00106 -0.04085
Sr8 0.00823 0.01975 0.00795
Sr9 0.00641 0.01999 0.00631
Sr10 -0.00245 0.00119 0.01628
Sr11 0.00625 -0.02108 0.00744
Sr12 0.00078 -0.00038 -0.00496
Ru1 0.00632 0.00478 0.02273
Ru2 0.00110 0.00094 -0.01623

Ge2 moved by 0.00751 -0.01298 0.00000
O1 0.00156 -0.00422 0.00477
O2 -0.00280 0.00154 0.00680
O3 0.00306 0.00367 0.00204
O4 -0.00619 0.01353 -0.00854
O5 -0.00197 0.00406 0.00537
O6 0.00099 0.00676 0.00822
O7 -0.00637 0.00340 -0.00042
O8 0.02437 -0.02657 -0.00483
O9 -0.00653 -0.00303 0.00022
O10 0.00163 -0.00650 0.00664
O11 0.00687 0.00690 -0.01149
O12 0.00282 0.00735 0.00365
O13 -0.00292 0.01340 -0.00559
O14 0.01067 0.00535 -0.00518
O15 0.00930 -0.03674 -0.00686
O16 0.02779 -0.04884 0.01949
O17 0.02709 -0.02794 -0.00722
O18 0.00986 -0.03594 -0.00701
O19 0.03108 -0.05305 0.02264
O20 -0.01631 0.00784 0.00373
O21 0.00273 0.01972 0.00521
O22 -0.00167 0.00885 -0.00100
O23 -0.01833 0.00711 0.00459
O24 -0.00864 -0.00682 -0.00445
O25 -0.00101 -0.00604 0.00614
O26 -0.00696 -0.00338 0.00319
O27 0.00017 0.00432 0.00572
O28 -0.00744 0.00386 -0.00191
O29 0.00630 0.00226 -0.00107
O30 0.00204 0.01661 0.00241
O31 -0.00532 0.01297 -0.00722
O32 0.00592 0.00558 -0.01120
O33 -0.00767 -0.00635 -0.01205
O34 0.00200 -0.00221 0.00308
O35 -0.00620 -0.00223 0.00406
O36 -0.00821 -0.00420 -0.00977
Ti1 -0.01759 -0.02547 -0.01943
Ti2 0.02833 0.00032 -0.02321
Ti3 -0.01622 -0.02907 -0.01624
Ti4 0.03468 -0.05873 0.04036
Ti5 0.03050 0.00362 -0.02046
Ti6 0.03088 -0.05040 0.03880
Ge1 -0.00418 -0.00497 -0.00228
Ge2 -0.19050 0.33408 -0.01553
Ge3 0.00584 -0.00943 -0.00027
Ge4 0.00711 0.01593 0.00215
Sr1 0.00408 -0.00104 -0.00174
Sr2 0.01865 -0.03359 -0.01742
Sr3 0.01872 0.01395 0.00849
Sr4 -0.01956 -0.00937 0.01005
Sr5 -0.02077 -0.00974 0.00841
Sr6 -0.00780 0.01449 -0.00101
Sr7 0.01727 -0.03074 -0.01691
Sr8 0.00477 -0.00084 -0.00058
Sr9 -0.00762 0.01316 -0.00199
Sr10 -0.00124 -0.00340 0.00350
Sr11 -0.00232 -0.00518 0.00326
Sr12 0.01916 0.01251 0.00917
Ru1 -0.00182 -0.00630 -0.00138
Ru2 0.00790 -0.01082 0.00203

Ge2 moved by -0.00751 0.01298 0.00000
O1 -0.00430 0.00571 -0.00536
O2 0.00625 -0.00449 -0.00975
O3 -0.00652 -0.01164 -0.00872
O4 0.00791 -0.01312 0.00808
O5 0.00124 -0.00167 -0.00577
O6 -0.00091 -0.00361 -0.00680
O7 0.00743 -0.00513 0.00077
O8 -0.02430 0.02749 0.00580
O9 0.00560 0.00539 0.00138
O10 -0.00304 0.00800 -0.00872
O11 -0.01222 -0.00574 0.01324
O12 -0.00534 -0.00705 -0.00405
O13 -0.00054 -0.00549 -0.00108
O14 -0.00721 -0.00239 0.00219
O15 -0.01120 0.03616 0.00720
O16 -0.03163 0.05385 -0.02417
O17 -0.02400 0.02682 0.00653
O18 -0.01278 0.02976 0.00247
O19 -0.02547 0.04833 -0.01886
O20 0.01323 -0.00681 -0.00235
O21 -0.00074 -0.01640 -0.00225
O22 -0.00084 -0.00910 0.00061
O23 0.01301 -0.00825 -0.00271
O24 0.00724 0.00534 0.00240
O25 0.00009 0.00365 -0.00449
O26 0.00836 0.00222 -0.00325
O27 0.00086 -0.00257 -0.00532
O28 0.00749 -0.00702 0.00338
O29 -0.00702 -0.00465 0.00071
O30 -0.00038 -0.01717 -0.00284
O31 0.00726 -0.01613 0.01019
O32 -0.00894 -0.00662 0.01270
O33 0.00948 0.00409 0.00959
O34 -0.00410 0.00738 -0.00661
O35 0.00783 0.00358 -0.00365
O36 0.00851 0.00616 0.01138
Ti1 0.01729 0.03007 0.02665
Ti2 -0.02983 -0.00383 0.02157
Ti3 0.01590 0.02445 0.02347
Ti4 -0.02989 0.05248 -0.04277
Ti5 -0.03213 -0.00011 0.01883
Ti6 -0.02628 0.05658 -0.04166
Ge1 0.00638 0.00667 0.00082
Ge2 0.18966 -0.33246 0.01677
Ge3 -0.00368 0.00766 -0.00120
Ge4 -0.00815 -0.01741 -0.00109
Sr1 -0.00356 0.00075 0.00090
Sr2 -0.01952 0.03255 0.01863
Sr3 -0.01898 -0.01255 -0.00973
Sr4 0.02140 0.00912 -0.00770
Sr5 0.02149 0.01007 -0.00932
Sr6 0.00813 -0.01306 0.00131
Sr7 -0.01885 0.03190 0.01715
Sr8 -0.00274 0.00104 0.00286
Sr9 0.00749 -0.01466 0.00072
Sr10 0.00075 0.00510 -0.00270
Sr11 0.00038 0.00341 -0.00261
Sr12 -0.01870 -0.01382 -0.00890
Ru1 0.00639 0.00816 0.00472
Ru2 -0.00329 0.00902 0.00131

Ge2 moved by 0.00751 0.01298 0.00000
O1 -0.01000 0.00624 -0.01138
O2 0.01150 -0.00789 -0.01433
O3 -0.00841 -0.01755 -0.01212
O4 0.00546 -0.00690 0.00478
O5 0.00946 -0.00529 -0.01355
O6 0.00132 0.00764 0.00666
O7 -0.00701 0.00516 -0.00283
O8 0.02451 0.02778 -0.00595
O9 -0.00815 -0.00426 -0.00195
O10 -0.00087 -0.00235 0.00436
O11 -0.00694 -0.00236 0.00881
O12 -0.00758 -0.01565 -0.00926
O13 0.00073 -0.01364 0.00065
O14 -0.01423 -0.00674 0.00268
O15 0.02673 0.04870 0.01813
O16 0.00827 0.03758 -0.00959
O17 0.02460 0.02586 -0.00563
O18 0.01838 0.03229 0.00515
O19 0.00958 0.03991 -0.01139
O20 0.00594 -0.00199 -0.00090
O21 0.00075 -0.00693 0.00102
O22 0.00035 -0.01887 0.00383
O23 0.00588 -0.00401 -0.00240
O24 -0.00757 -0.00457 -0.00158
O25 0.00013 -0.00614 0.00850
O26 -0.00611 0.00264 0.00311
O27 0.00278 0.00831 0.00757
O28 -0.00649 0.00346 -0.00090
O29 -0.01625 -0.00900 0.00344
O30 0.00102 -0.00858 -0.00158
O31 0.00475 -0.00797 0.00495
O32 -0.00357 -0.00262 0.00658
O33 0.00370 0.00362 0.00326
O34 -0.00975 0.00807 -0.01321
O35 -0.00585 0.00386 0.00319
O36 0.00307 0.00599 0.00565
Ti1 0.03342 0.05851 0.04573
Ti2 0.02947 -0.00351 -0.01973
Ti3 0.02878 0.05354 0.04630
Ti4 -0.01532 0.02413 -0.02342
Ti5 0.02743 -0.00029 -0.02273
Ti6 -0.01236 0.02825 -0.02045
Ge1 -0.00398 0.00676 -0.00128
Ge2 -0.17618 -0.32415 0.00522
Ge3 0.00595 0.00786 -0.00095
Ge4 0.00724 -0.01748 0.00316
Sr1 -0.00058 0.00392 0.00214
Sr2 -0.02064 0.00906 0.00906
Sr3 0.01764 -0.01259 0.00823
Sr4 0.01862 0.03104 -0.01623
Sr5 0.01949 0.03362 -0.01849
Sr6 -0.00714 -0.01316 -0.00122
Sr7 -0.02104 0.01017 0.00885
Sr8 0.00002 0.00435 0.00424
Sr9 -0.00756 -0.01454 -0.00249
Sr10 0.00329 0.00211 -0.00083
Sr11 0.00280 0.00038 -0.00117
Sr12 0.01888 -0.01429 0.00902
Ru1 -0.00310 0.00564 0.00177
Ru2 0.00470 0.00690 0.00145

Ge2 moved by -0.00751 -0.01298 0.00000
O1 0.00730 -0.00474 0.01085
O2 -0.00807 0.00498 0.01144
O3 0.00496 0.00956 0.00544
O4 -0.00377 0.00736 -0.00526
O5 -0.01017 0.00763 0.01312
O6 -0.00127 -0.00453 -0.00524
O7 0.00802 -0.00690 0.00319
O8 -0.02441 -0.02638 0.00691
O9 0.00724 0.00660 0.00354
O10 -0.00053 0.00382 -0.00643
O11 0.00156 0.00348 -0.00701
O12 0.00508 0.01600 0.00888
O13 -0.00413 0.02147 -0.00735
O14 0.01763 0.00967 -0.00571
O15 -0.02543 -0.04327 -0.01269
O16 -0.00878 -0.03872 0.01035
O17 -0.02175 -0.02745 0.00511
O18 -0.02400 -0.04387 -0.01427
O19 -0.00684 -0.03867 0.01000
O20 -0.00894 0.00300 0.00230
O21 0.00120 0.01020 0.00196
O22 -0.00291 0.01868 -0.00418
O23 -0.01127 0.00290 0.00425
O24 0.00614 0.00311 -0.00045
O25 -0.00105 0.00378 -0.00686
O26 0.00752 -0.00379 -0.00317
O27 -0.00176 -0.00655 -0.00717
O28 0.00655 -0.00662 0.00237
O29 0.01560 0.00663 -0.00373
O30 0.00066 0.00807 0.00111
O31 -0.00279 0.00475 -0.00196
O32 0.00057 0.00162 -0.00514
O33 -0.00192 -0.00588 -0.00577
O34 0.00761 -0.00291 0.00963
O35 0.00747 -0.00252 -0.00278
O36 -0.00273 -0.00404 -0.00397
Ti1 -0.03387 -0.05423 -0.03882
Ti2 -0.03096 0.00005 0.01810
Ti3 -0.02896 -0.05789 -0.03884
Ti4 0.01997 -0.03010 0.02078
Ti5 -0.02907 0.00376 0.02110
Ti6 0.01706 -0.02229 0.01781
Ge1 0.00623 -0.00505 -0.00020
Ge2 0.17459 0.32539 -0.00483
Ge3 -0.00365 -0.00963 -0.00053
Ge4 -0.00828 0.01600 -0.00210
Sr1 0.00109 -0.00419 -0.00300
Sr2 0.01995 -0.01071 -0.00821
Sr3 -0.01789 0.01428 -0.00947
Sr4 -0.01693 -0.03186 0.01893
Sr5 -0.01860 -0.03268 0.01720
Sr6 0.00747 0.01465 0.00153
Sr7 0.01929 -0.00845 -0.00827
Sr8 0.00203 -0.00416 -0.00195
Sr9 0.00741 0.01296 0.00123
Sr10 -0.00378 -0.00042 0.00162
Sr11 -0.00473 -0.00215 0.00183
Sr12 -0.01843 0.01268 -0.00874
Ru1 0.00766 -0.00380 0.00156
Ru2 -0.00020 -0.00867 0.00187

Ge2 moved by -0.00503 0.00000 0.01413
O1 -0.00593 0.00217 -0.00884
O2 0.00399 -0.00412 -0.01031
O3 -0.00620 -0.01130 -0.01167
O4 -0.00433 0.00774 -0.00773
O5 0.00433 -0.00233 -0.00758
O6 -0.00076 -0.00991 -0.01577
O7 0.01192 -0.00959 0.00637
O8 -0.03166 0.00018 0.04399
O9 0.01295 0.01170 0.00663
O10 0.00058 0.00861 -0.01655
O11 -0.00084 0.00330 -0.00761
O12 -0.00347 -0.00405 -0.00640
O13 0.00136 -0.00495 0.00341
O14 -0.00372 -0.00055 0.00430
O15 -0.00511 0.00944 0.03722
O16 -0.00259 -0.01339 0.04080
O17 -0.02313 -0.00037 0.03924
O18 -0.00750 0.00336 0.03143
O19 -0.00199 -0.01242 0.03869
O20 -0.01138 0.00202 0.00669
O21 0.00145 0.00715 0.00619
O22 -0.00051 -0.00598 0.00432
O23 -0.00767 0.00127 0.00637
O24 0.01090 0.00753 0.00569
O25 -0.00029 0.00930 -0.01490
O26 0.01163 -0.00091 -0.01104
O27 0.00196 -0.00744 -0.01472
O28 0.01297 -0.01340 0.00882
O29 -0.00900 -0.00392 0.00431
O30 0.00417 0.00916 0.00538
O31 -0.00108 0.00216 -0.00480
O32 0.00358 0.00193 -0.00765
O33 -0.00275 -0.00207 -0.00908
O34 -0.00487 0.00382 -0.00966
O35 0.01153 0.00040 -0.01169
O36 -0.00423 -0.00005 -0.00728
Ti1 0.01799 0.02967 0.02564
Ti2 -0.05903 -0.00166 0.04178
Ti3 0.01234 0.02342 0.02328
Ti4 0.02114 -0.03048 0.01927
Ti5 -0.05852 0.00148 0.04150
Ti6 0.01389 -0.02239 0.01848
Ge1 0.00242 0.00073 0.01876
Ge2 0.11175 0.00956 -0.34903
Ge3 -0.00208 -0.00082 -0.02170
Ge4 -0.00167 -0.00126 0.01809
Sr1 -0.00045 -0.00097 0.00414
Sr2 -0.00676 0.01950 -0.00639
Sr3 0.00264 0.00138 -0.01652
Sr4 -0.00586 -0.02020 -0.00578
Sr5 -0.00661 -0.02047 -0.00686
Sr6 0.00467 0.00096 0.04093
Sr7 -0.00780 0.02024 -0.00662
Sr8 0.00058 -0.00054 0.00640
Sr9 0.00417 -0.00081 0.04194
Sr10 -0.00083 0.00151 0.00489
Sr11 -0.00108 -0.00046 0.00543
Sr12 0.00207 -0.00083 -0.01583
Ru1 0.00493 0.00476 0.02088
Ru2 -0.00221 0.00317 -0.01932

Ge2 moved by 0.00503 0.00000 -0.01413
O1 0.00320 -0.00068 0.00823
O2 -0.00053 0.00122 0.00734
O3 0.00271 0.00329 0.00500
O4 0.00602 -0.00730 0.00727
O5 -0.00504 0.00466 0.00717
O6 0.00091 0.01301 0.01714
O7 -0.01082 0.00780 -0.00601
O8 0.02501 0.00100 -0.03878
O9 -0.01380 -0.00932 -0.00504
O10 -0.00193 -0.00707 0.01446
O11 -0.00454 -0.00212 0.00944
O12 0.00095 0.00437 0.00602
O13 -0.00483 0.01289 -0.01005
O14 0.00716 0.00349 -0.00729
O15 0.00314 -0.00977 -0.03721
O16 0.00203 0.01271 -0.03980
O17 0.03280 -0.00111 -0.04399
O18 0.00465 -0.00976 -0.03568
O19 0.00467 0.01329 -0.04045
O20 0.00832 -0.00104 -0.00524
O21 0.00053 -0.00391 -0.00319
O22 -0.00203 0.00571 -0.00472
O23 0.00230 -0.00240 -0.00452
O24 -0.01238 -0.00905 -0.00773
O25 -0.00070 -0.01170 0.01656
O26 -0.01021 -0.00024 0.01094
O27 -0.00099 0.00924 0.01512
O28 -0.01293 0.01027 -0.00738
O29 0.00832 0.00156 -0.00470
O30 -0.00251 -0.00966 -0.00587
O31 0.00304 -0.00536 0.00778
O32 -0.00660 -0.00295 0.00911
O33 0.00454 -0.00019 0.00656
O34 0.00277 0.00134 0.00615
O35 -0.00992 0.00094 0.01216
O36 0.00455 0.00201 0.00897
Ti1 -0.01831 -0.02508 -0.01837
Ti2 0.05720 -0.00182 -0.04328
Ti3 -0.01267 -0.02802 -0.01607
Ti4 -0.01644 0.02447 -0.02197
Ti5 0.05723 0.00200 -0.04327
Ti6 -0.00917 0.02838 -0.02111
Ge1 -0.00019 0.00089 -0.02023
Ge2 -0.11280 -0.00779 0.35004
Ge3 0.00431 -0.00086 0.02023
Ge4 0.00063 -0.00022 -0.01703
Sr1 0.00095 0.00067 -0.00498
Sr2 0.00623 -0.02100 0.00711
Sr3 -0.00266 0.00017 0.01531
Sr4 0.00786 0.01981 0.00800
Sr5 0.00715 0.02097 0.00609
Sr6 -0.00450 0.00049 -0.04153
Sr7 0.00590 -0.01867 0.00732
Sr8 0.00146 0.00074 -0.00412
Sr9 -0.00414 -0.00075 -0.04229
Sr10 0.00035 0.00019 -0.00410
Sr11 -0.00086 -0.00131 -0.00478
Sr12 -0.00185 -0.00063 0.01606
Ru1 -0.00035 -0.00285 -0.01753
Ru2 0.00678 -0.00501 0.02265

Sr1 moved by 0.00751 -0.01298 0.00000
O1 0.00343 -0.00721 0.00818
O2 0.00670 -0.00851 -0.00561
O3 0.00198 -0.00979 -0.00424
O4 0.00356 -0.00875 0.00156
O5 0.00359 0.00453 -0.00016
O6 0.00621 0.00718 0.00290
O7 0.00080 0.00244 -0.00243
O8 0.00417 0.00160 -0.00128
O9 0.00276 -0.00466 -0.00289
O10 0.00483 -0.00848 0.00141
O11 -0.00929 -0.00262 0.00242
O12 -0.00646 -0.00084 0.00023
O13 0.00319 -0.00380 0.00693
O14 -0.00365 0.00385 0.00255
O15 -0.00049 0.00527 0.00366
O16 0.00071 0.00032 0.00117
O17 0.00047 0.00028 0.00027
O18 0.00001 -0.00419 -0.00158
O19 -0.00164 0.00223 -0.00377
O20 0.00141 -0.00516 -0.00415
O21 -0.00150 -0.00094 -0.00022
O22 -0.00119 -0.00154 -0.00045
O23 -0.00215 0.00016 -0.00024
O24 -0.00124 0.00081 -0.00134
O25 0.00003 0.00077 0.00031
O26 -0.00326 0.00249 0.00285
O27 -0.00050 0.00025 0.00047
O28 0.00071 -0.00363 0.00143
O29 -0.00022 -0.00433 0.00163
O30 0.00146 -0.00119 0.00034
O31 -0.00192 -0.00082 -0.00120
O32 0.00259 0.00058 -0.00102
O33 0.00045 0.00417 0.00159
O34 -0.00794 0.01485 -0.00522
O35 0.00749 0.00543 -0.00209
O36 -0.00764 -0.00192 -0.00144
Ti1 -0.01052 0.01970 0.00200
Ti2 -0.02739 -0.01434 0.00956
Ti3 0.02015 -0.03855 -0.01723
Ti4 0.02368 0.01312 0.00897
Ti5 0.00182 0.00022 -0.00123
Ti6 0.00032 -0.00084 -0.00074
Ge1 0.01952 0.01362 0.00681
Ge2 -0.00177 -0.00310 0.00046
Ge3 0.00471 -0.00195 0.00007
Ge4 0.01836 -0.03361 -0.01517
Sr1 -0.04800 0.08801 -0.00112
Sr2 -0.00606 -0.00319 -0.00399
Sr3 0.00020 -0.00050 -0.00128
Sr4 0.00632 0.00423 -0.00345
Sr5 0.00038 -0.00092 -0.00124
Sr6 -0.00569 -0.00233 -0.00501
Sr7 -0.00027 0.00152 0.00247
Sr8 0.00577 -0.00880 0.01070
Sr9 0.00218 -0.00567 -0.00055
Sr10 0.00513 0.00491 -0.00486
Sr11 0.00229 -0.00507 -0.00002
Sr12 0.00566 -0.01034 0.00987
Ru1 -0.01812 -0.00954 0.00758
Ru2 -0.00611 0.01459 -0.00322

Sr1 moved by -0.00751 0.01298 0.00000
O1 -0.00637 0.00903 -0.00847
O2 -0.00316 0.00551 0.00276
O3 -0.00544 0.00174 -0.00231
O4 -0.00201 0.00929 -0.00210
O5 -0.00409 -0.00298 -0.00027
O6 -0.00615 -0.00405 -0.00147
O7 0.00021 -0.00421 0.00282
O8 -0.00282 -0.00042 0.00126
O9 -0.00366 0.00717 0.00446
O10 -0.00621 0.01004 -0.00351
O11 0.00391 0.00373 -0.00058
O12 0.00452 0.00052 -0.00071
O13 -0.00645 0.01143 -0.01372
O14 0.00705 -0.00091 -0.00546
O15 -0.00224 -0.00672 -0.00423
O16 -0.00038 -0.00226 0.00051
O17 0.00124 -0.00161 0.00010
O18 -0.00210 -0.00097 -0.00193
O19 0.00343 0.00004 0.00126
O20 -0.00457 0.00621 0.00555
O21 0.00347 0.00420 0.00323
O22 -0.00135 0.00128 0.00005
O23 -0.00320 -0.00128 0.00205
O24 -0.00018 -0.00231 -0.00073
O25 -0.00092 -0.00317 0.00134
O26 0.00462 -0.00364 -0.00290
O27 0.00158 0.00154 -0.00006
O28 -0.00064 0.00050 -0.00002
O29 -0.00046 0.00195 -0.00202
O30 0.00018 0.00064 -0.00089
O31 0.00390 -0.00247 0.00419
O32 -0.00561 -0.00158 0.00246
O33 0.00132 -0.00643 -0.00414
O34 0.00585 -0.00968 0.00171
O35 -0.00591 -0.00317 0.00248
O36 0.00730 0.00440 0.00315
Ti1 0.01025 -0.01518 0.00497
Ti2 0.02606 0.01069 -0.01129
Ti3 -0.02009 0.03338 0.02402
Ti4 -0.01898 -0.01944 -0.01171
Ti5 -0.00342 0.00324 -0.00041
Ti6 0.00439 0.00691 -0.00188
Ge1 -0.01729 -0.01166 -0.00818
Ge2 0.00070 0.00455 0.00058
Ge3 -0.00247 0.00025 -0.00155
Ge4 -0.01973 0.03269 0.01667
Sr1 0.04849 -0.08842 0.00020
Sr2 0.00553 0.00154 0.00478
Sr3 -0.00032 0.00203 0.00011
Sr4 -0.00429 -0.00437 0.00573
Sr5 0.00014 0.00123 0.00037
Sr6 0.00604 0.00374 0.00524
Sr7 -0.00166 0.00025 -0.00183
Sr8 -0.00369 0.00891 -0.00822
Sr9 -0.00234 0.00410 -0.00064
Sr10 -0.00559 -0.00327 0.00567
Sr11 -0.00417 0.00332 0.00065
Sr12 -0.00541 0.00897 -0.00983
Ru1 0.02255 0.01153 -0.00417
Ru2 0.01065 -0.01633 0.00680

Sr1 moved by 0.00751 0.01298 0.00000
O1 0.00240 0.00806 -0.00427
O2 0.00583 0.00535 -0.00551
O3 0.00152 0.00115 -0.00086
O4 -0.00399 0.00282 -0.00188
O5 0.00481 -0.00095 -0.00172
O6 -0.00822 -0.01238 -0.00394
O7 0.00118 -0.00781 0.00426
O8 -0.00552 -0.00247 0.00379
O9 0.00247 0.00601 0.00811
O10 -0.00654 0.00219 -0.00112
O11 -0.00946 0.00360 0.00251
O12 0.00379 0.00936 0.00213
O13 0.00122 0.01039 -0.00810
O14 0.00492 0.00084 -0.00285
O15 -0.00135 -0.00365 -0.00262
O16 -0.00037 -0.00288 0.00067
O17 0.00046 -0.00132 -0.00035
O18 -0.00124 -0.00164 -0.00250
O19 -0.00179 0.00382 -0.00294
O20 -0.00025 0.00594 -0.00359
O21 -0.00177 0.00018 -0.00083
O22 -0.00050 0.00195 -0.00060
O23 -0.00330 -0.00162 0.00115
O24 0.00016 -0.00128 -0.00007
O25 0.00041 -0.00697 0.00356
O26 0.00232 -0.00109 0.00013
O27 -0.00304 -0.00055 -0.00296
O28 0.00040 0.00014 0.00065
O29 0.00285 0.00165 -0.00153
O30 0.00109 0.00121 0.00014
O31 -0.00026 -0.00090 0.00157
O32 -0.00683 -0.00322 0.00320
O33 0.00149 -0.00515 -0.00430
O34 0.00520 -0.00192 0.00003
O35 0.00530 -0.00324 -0.00015
O36 0.00581 0.01008 0.00339
Ti1 -0.00979 -0.01395 0.00618
Ti2 0.02401 0.04157 -0.02160
Ti3 -0.02410 0.00745 0.01332
Ti4 0.02419 -0.01873 0.00803
Ti5 -0.00149 0.00566 -0.00148
Ti6 0.00629 0.00555 -0.00165
Ge1 0.01975 -0.01199 0.00707
Ge2 0.00371 0.00185 0.00090
Ge3 -0.00025 0.00266 -0.00123
Ge4 -0.02175 0.00910 0.00843
Sr1 -0.05160 -0.09057 0.00266
Sr2 0.00468 0.00815 0.00937
Sr3 -0.00047 0.00172 -0.00213
Sr4 0.00651 -0.00461 -0.00347
Sr5 0.00043 0.00120 -0.00176
Sr6 0.00580 0.01030 0.01041
Sr7 0.00022 0.00042 0.00254
Sr8 -0.00431 0.00253 -0.00336
Sr9 0.00306 0.00334 -0.00028
Sr10 0.00471 -0.00272 -0.00413
Sr11 0.00104 0.00397 0.00047
Sr12 -0.00651 0.00180 -0.00492
Ru1 0.02135 0.03435 -0.01047
Ru2 -0.00469 -0.01473 0.00444

Sr1 moved by -0.00751 -0.01298 0.00000
O1 -0.00515 -0.00646 0.00377
O2 -0.00228 -0.00825 0.00266
O3 -0.00519 -0.00938 -0.00546
O4 0.00494 -0.00276 0.00141
O5 -0.00554 0.00243 0.00134
O6 0.00831 0.01546 0.00536
O7 -0.00012 0.00600 -0.00384
O8 0.00683 0.00364 -0.00377
O9 -0.00317 -0.00329 -0.00669
O10 0.00578 -0.00011 -0.00100
O11 0.00407 -0.00247 -0.00067
O12 -0.00631 -0.00918 -0.00259
O13 -0.00473 -0.00252 0.00145
O14 -0.00149 0.00209 -0.00011
O15 -0.00142 0.00216 0.00202
O16 0.00071 0.00094 0.00101
O17 0.00125 -0.00001 0.00070
O18 -0.00084 -0.00350 -0.00099
O19 0.00355 -0.00157 0.00042
O20 -0.00294 -0.00506 0.00506
O21 0.00377 0.00307 0.00385
O22 -0.00204 -0.00222 0.00020
O23 -0.00204 0.00048 0.00068
O24 -0.00159 -0.00024 -0.00200
O25 -0.00137 0.00461 -0.00198
O26 -0.00103 -0.00004 -0.00012
O27 0.00407 0.00234 0.00333
O28 -0.00026 -0.00330 0.00072
O29 -0.00354 -0.00399 0.00109
O30 0.00055 -0.00173 -0.00069
O31 0.00230 -0.00240 0.00147
O32 0.00385 0.00223 -0.00178
O33 0.00031 0.00290 0.00176
O34 -0.00728 0.00708 -0.00354
O35 -0.00343 0.00549 0.00048
O36 -0.00554 -0.00812 -0.00172
Ti1 0.00948 0.01856 0.00078
Ti2 -0.02518 -0.04436 0.01944
Ti3 0.02401 -0.01187 -0.00614
Ti4 -0.01945 0.01293 -0.01080
Ti5 -0.00004 -0.00219 -0.00014
Ti6 -0.00163 0.00055 -0.00097
Ge1 -0.01754 0.01349 -0.00845
Ge2 -0.00474 -0.00041 0.00015
Ge3 0.00245 -0.00435 -0.00025
Ge4 0.02052 -0.01072 -0.00729
Sr1 0.05191 0.08993 -0.00343
Sr2 -0.00524 -0.00994 -0.00872
Sr3 0.00037 -0.00019 0.00091
Sr4 -0.00449 0.00437 0.00576
Sr5 0.00007 -0.00087 0.00093
Sr6 -0.00544 -0.00876 -0.01000
Sr7 -0.00215 0.00134 -0.00190
Sr8 0.00636 -0.00228 0.00566
Sr9 -0.00312 -0.00492 -0.00092
Sr10 -0.00517 0.00448 0.00491
Sr11 -0.00300 -0.00571 0.00017
Sr12 0.00679 -0.00332 0.00513
Ru1 -0.01705 -0.03297 0.01418
Ru2 0.00928 0.01288 -0.00086

Sr1 moved by -0.00503 0.00000 0.01413
O1 -0.00139 -0.00257 -0.00027
O2 -0.00563 -0.00103 0.00269
O3 0.00142 0.00511 0.00220
O4 0.00230 -0.00058 0.00794
O5 -0.00580 -0.00003 0.00803
O6 0.00367 0.00926 0.00656
O7 0.00018 0.00235 -0.00042
O8 0.00391 0.00185 -0.00168
O9 0.00047 0.00697 0.00337
O10 0.00086 0.00147 0.00747
O11 0.00033 0.00062 0.00230
O12 -0.00033 -0.00094 0.00733
O13 -0.00303 0.00239 -0.00597
O14 0.00392 0.00068 -0.00304
O15 -0.00175 -0.00312 -0.00091
O16 0.00001 -0.00183 -0.00086
O17 0.00026 -0.00072 -0.00142
O18 -0.00295 -0.00574 -0.00818
O19 0.00055 0.00103 -0.00077
O20 -0.00898 0.00045 0.00461
O21 0.00064 0.00162 0.00194
O22 -0.00277 0.00338 -0.00599
O23 -0.00347 -0.00048 -0.00040
O24 -0.00110 -0.00013 -0.00301
O25 -0.00130 0.00263 -0.00087
O26 0.00429 -0.00218 -0.00140
O27 -0.00070 -0.00007 0.00069
O28 -0.00225 0.00272 -0.00682
O29 0.00810 0.00020 -0.01150
O30 -0.00238 -0.00441 -0.00676
O31 -0.00041 -0.00031 0.00192
O32 0.00103 0.00068 -0.00041
O33 0.00028 -0.00491 -0.00161
O34 -0.00019 -0.00098 0.00107
O35 -0.00521 0.00096 0.01065
O36 0.00200 0.00094 0.00995
Ti1 0.00023 -0.00175 0.05303
Ti2 -0.01198 -0.03176 -0.01059
Ti3 -0.00631 0.01971 -0.00187
Ti4 0.00663 -0.00253 -0.01896
Ti5 0.00072 -0.00258 0.00586
Ti6 0.00332 0.00687 0.00489
Ge1 0.00518 0.00102 -0.01523
Ge2 -0.00033 0.00377 0.00543
Ge3 0.00175 -0.00364 0.00399
Ge4 -0.00828 0.02164 -0.00637
Sr1 0.03591 0.00248 -0.10069
Sr2 0.00396 0.00400 0.00137
Sr3 -0.00223 0.00122 0.00517
Sr4 -0.01069 0.00007 0.00819
Sr5 -0.00186 0.00041 0.00496
Sr6 0.00501 0.00684 0.00078
Sr7 0.00279 0.00078 0.00395
Sr8 0.00537 -0.00535 0.00149
Sr9 -0.00153 -0.00076 -0.00238
Sr10 -0.01263 0.00056 0.00652
Sr11 -0.00295 -0.00096 -0.00130
Sr12 0.00497 -0.00602 0.00140
Ru1 -0.00849 -0.02549 -0.00774
Ru2 0.00684 -0.00383 0.04163

Sr1 moved by 0.00503 0.00000 -0.01413
O1 -0.00161 0.00441 0.00059
O2 0.00915 -0.00191 -0.00514
O3 -0.00519 -0.01335 -0.00793
O4 -0.00076 0.00102 -0.00841
O5 0.00512 0.00231 -0.00848
O6 -0.00348 -0.00606 -0.00512
O7 0.00086 -0.00413 0.00079
O8 -0.00258 -0.00071 0.00164
O9 -0.00111 -0.00414 -0.00260
O10 -0.00219 0.00013 -0.00962
O11 -0.00568 0.00051 -0.00047
O12 -0.00212 0.00109 -0.00782
O13 -0.00014 0.00509 -0.00143
O14 -0.00047 0.00228 0.00004
O15 -0.00101 0.00163 0.00028
O16 0.00033 -0.00012 0.00253
O17 0.00144 -0.00062 0.00178
O18 0.00081 0.00053 0.00462
O19 0.00121 0.00123 -0.00177
O20 0.00582 0.00056 -0.00361
O21 0.00135 0.00164 0.00105
O22 0.00018 -0.00359 0.00554
O23 -0.00187 -0.00063 0.00221
O24 -0.00032 -0.00138 0.00093
O25 0.00040 -0.00502 0.00252
O26 -0.00293 0.00100 0.00140
O27 0.00175 0.00185 -0.00029
O28 0.00232 -0.00577 0.00834
O29 -0.00880 -0.00260 0.01117
O30 0.00411 0.00389 0.00635
O31 0.00240 -0.00296 0.00113
O32 -0.00410 -0.00161 0.00197
O33 0.00150 0.00264 -0.00088
O34 -0.00190 0.00616 -0.00459
O35 0.00694 0.00043 -0.01030
O36 -0.00180 0.00105 -0.00821
Ti1 -0.00030 0.00630 -0.04498
Ti2 0.01043 0.02840 0.00922
Ti3 0.00597 -0.02435 0.00935
Ti4 -0.00174 -0.00351 0.01648
Ti5 -0.00230 0.00609 -0.00750
Ti6 0.00137 -0.00085 -0.00759
Ge1 -0.00313 0.00070 0.01360
Ge2 -0.00068 -0.00227 -0.00433
Ge3 0.00048 0.00190 -0.00542
Ge4 0.00721 -0.02299 0.00718
Sr1 -0.03547 -0.00291 0.09927
Sr2 -0.00447 -0.00572 -0.00053
Sr3 0.00211 0.00037 -0.00635
Sr4 0.01291 -0.00028 -0.00593
Sr5 0.00239 -0.00019 -0.00579
Sr6 -0.00466 -0.00536 -0.00062
Sr7 -0.00472 0.00099 -0.00330
Sr8 -0.00333 0.00554 0.00075
Sr9 0.00144 -0.00080 0.00117
Sr10 0.01192 0.00115 -0.00565
Sr11 0.00103 -0.00081 0.00193
Sr12 -0.00469 0.00460 -0.00111
Ru1 0.01304 0.02715 0.01079
Ru2 -0.00243 0.00199 -0.03893

Sr2 moved by 0.00751 -0.01298 0.00000
O1 -0.00076 0.00183 0.00021
O2 0.00212 -0.00085 -0.00257
O3 -0.00146 -0.00594 -0.00361
O4 0.00356 -0.00355 0.00750
O5 0.00130 -0.00478 -0.00431
O6 0.00284 -0.00589 -0.00408
O7 0.00617 -0.01062 0.00255
O8 0.00732 0.00265 -0.00265
O9 0.00420 0.00522 0.00228
O10 -0.00055 0.00389 -0.00377
O11 -0.00855 0.00325 0.00477
O12 -0.00383 -0.00280 -0.00186
O13 0.00235 -0.00608 -0.00070
O14 -0.00503 -0.00200 0.00026
O15 -0.00899 -0.00449 -0.00310
O16 0.00453 -0.00821 0.00908
O17 -0.00321 0.00256 0.00290
O18 -0.00141 0.00281 0.00110
O19 -0.00575 0.01308 -0.00449
O20 0.00293 0.00566 -0.00023
O21 -0.00679 0.00151 0.00153
O22 -0.00434 0.00078 -0.00311
O23 0.00184 -0.00756 -0.00327
O24 -0.00187 -0.00136 -0.00081
O25 -0.00005 -0.00275 0.00135
O26 0.00032 0.00052 -0.00001
O27 0.00000 0.00258 -0.00011
O28 0.00093 0.00135 -0.00091
O29 0.00331 -0.00073 -0.00232
O30 0.00425 -0.00651 -0.00169
O31 0.00118 -0.00303 0.00126
O32 0.00061 -0.00337 0.00051
O33 0.00196 -0.00275 -0.00115
O34 -0.00390 0.00405 -0.00451
O35 0.00402 0.00139 -0.00115
O36 0.00105 0.00744 0.00482
Ti1 -0.00186 -0.00119 0.00443
Ti2 -0.02694 -0.01237 0.01035
Ti3 0.02142 0.01448 0.01341
Ti4 0.02315 -0.04083 -0.02026
Ti5 0.00214 -0.00042 -0.00080
Ti6 -0.00836 0.02086 -0.00147
Ge1 0.00494 -0.00018 -0.00008
Ge2 0.01908 -0.03240 -0.01482
Ge3 0.01984 0.01200 0.00671
Ge4 -0.00182 -0.00479 0.00037
Sr1 -0.00591 -0.00276 -0.00485
Sr2 -0.04708 0.08658 -0.00020
Sr3 -0.00627 -0.00220 -0.00605
Sr4 0.00428 -0.00471 0.00093
Sr5 0.00582 0.00414 -0.00525
Sr6 0.00049 -0.00069 -0.00088
Sr7 0.00407 -0.00833 0.01035
Sr8 0.00190 0.00068 0.00343
Sr9 0.00531 -0.01026 0.00883
Sr10 -0.00023 0.00011 -0.00098
Sr11 0.00458 0.00358 -0.00452
Sr12 0.00214 -0.00563 0.00008
Ru1 -0.00411 0.01522 0.00360
Ru2 -0.01693 -0.00815 0.00789

Sr2 moved by -0.00751 0.01298 0.00000
O1 -0.00199 -0.00036 -0.00081
O2 0.00130 -0.00209 -0.00038
O3 -0.00197 -0.00196 -0.00299
O4 -0.00210 0.00439 -0.00783
O5 -0.00184 0.00709 0.00393
O6 -0.00275 0.00894 0.00559
O7 -0.00516 0.00879 -0.00213
O8 -0.00587 -0.00250 0.00262
O9 -0.00509 -0.00283 -0.00065
O10 -0.00085 -0.00239 0.00169
O11 0.00323 -0.00212 -0.00299
O12 0.00129 0.00304 0.00143
O13 -0.00575 0.01404 -0.00594
O14 0.00848 0.00496 -0.00323
O15 0.00689 0.00250 0.00248
O16 -0.00399 0.00592 -0.00768
O17 0.00488 -0.00391 -0.00250
O18 -0.00067 -0.00798 -0.00458
O19 0.00751 -0.01081 0.00196
O20 -0.00613 -0.00391 0.00174
O21 0.00825 0.00227 0.00154
O22 0.00180 -0.00100 0.00272
O23 -0.00730 0.00649 0.00498
O24 0.00041 -0.00016 -0.00128
O25 -0.00085 0.00036 0.00030
O26 0.00100 -0.00168 -0.00002
O27 0.00104 -0.00080 0.00050
O28 -0.00087 -0.00449 0.00234
O29 -0.00400 -0.00163 0.00193
O30 -0.00258 0.00609 0.00104
O31 0.00080 -0.00021 0.00173
O32 -0.00365 0.00238 0.00095
O33 -0.00019 0.00048 -0.00138
O34 0.00180 0.00111 0.00097
O35 -0.00233 -0.00007 0.00153
O36 -0.00073 -0.00552 -0.00317
Ti1 0.00152 0.00573 0.00278
Ti2 0.02511 0.00902 -0.01190
Ti3 -0.02174 -0.01881 -0.00603
Ti4 -0.01882 0.03541 0.01809
Ti5 -0.00369 0.00395 -0.00084
Ti6 0.01302 -0.01474 -0.00091
Ge1 -0.00273 0.00188 -0.00137
Ge2 -0.01979 0.03333 0.01546
Ge3 -0.01760 -0.01396 -0.00827
Ge4 0.00080 0.00334 0.00071
Sr1 0.00646 0.00243 0.00401
Sr2 0.04660 -0.08802 0.00097
Sr3 0.00612 0.00381 0.00485
Sr4 -0.00229 0.00450 0.00138
Sr5 -0.00534 -0.00380 0.00438
Sr6 -0.00017 0.00218 0.00108
Sr7 -0.00605 0.01019 -0.00989
Sr8 0.00014 -0.00049 -0.00113
Sr9 -0.00536 0.00862 -0.00985
Sr10 -0.00027 0.00157 0.00179
Sr11 -0.00650 -0.00541 0.00518
Sr12 -0.00178 0.00419 0.00014
Ru1 0.00867 -0.01346 -0.00053
Ru2 0.02163 0.00614 -0.00457

Sr2 moved by 0.00751 0.01298 0.00000
O1 -0.00199 -0.00111 -0.00036
O2 0.00091 -0.00238 -0.00106
O3 -0.00107 -0.00178 -0.00249
O4 0.00400 0.00577 -0.00384
O5 0.00185 0.00642 -0.00345
O6 0.00497 0.01004 0.01054
O7 -0.00449 0.00070 0.00069
O8 0.00477 -0.00249 0.00038
O9 -0.00688 -0.01121 -0.00324
O10 0.00003 -0.00523 0.00308
O11 0.00087 -0.00016 -0.00043
O12 -0.00338 -0.00076 -0.00199
O13 -0.00351 0.00432 -0.00215
O14 -0.00419 0.00441 -0.00023
O15 0.00391 0.00769 0.00194
O16 0.00399 0.00586 -0.00344
O17 0.00253 -0.00157 0.00040
O18 -0.00072 -0.00672 -0.00480
O19 0.00711 -0.00340 0.00036
O20 0.00426 -0.00209 -0.00117
O21 0.00638 0.01099 0.00400
O22 -0.00264 0.00088 -0.00019
O23 0.00160 0.00643 -0.00323
O24 -0.00409 -0.00236 -0.00413
O25 0.00023 -0.00072 0.00180
O26 0.00047 -0.00149 -0.00043
O27 0.00129 0.00006 0.00112
O28 0.00035 -0.00871 0.00502
O29 -0.00646 -0.00368 0.00448
O30 0.00493 0.00688 0.00379
O31 0.00174 0.00029 0.00141
O32 -0.00081 0.00255 0.00195
O33 0.00076 -0.00008 -0.00188
O34 -0.00344 0.00476 -0.00311
O35 -0.00439 -0.00188 0.00397
O36 0.00023 -0.00219 -0.00161
Ti1 0.00471 0.00436 0.00257
Ti2 0.02161 0.03749 -0.02230
Ti3 0.01917 -0.01537 0.01078
Ti4 -0.02248 0.00759 0.00859
Ti5 -0.00216 0.00696 -0.00219
Ti6 -0.00728 -0.01503 -0.00089
Ge1 -0.00029 0.00398 -0.00130
Ge2 -0.02106 0.01090 0.00829
Ge3 0.01971 -0.01353 0.00729
Ge4 0.00332 0.00072 0.00098
Sr1 0.00563 0.00871 0.00827
Sr2 -0.05261 -0.09117 0.00230
Sr3 0.00576 0.01048 0.00998
Sr4 0.00307 0.00467 0.00155
Sr5 0.00496 -0.00360 -0.00499
Sr6 -0.00010 0.00190 -0.00093
Sr7 -0.00694 0.00332 -0.00468
Sr8 0.00199 -0.00040 0.00317
Sr9 -0.00615 0.00182 -0.00538
Sr10 -0.00022 0.00156 -0.00054
Sr11 0.00404 -0.00519 -0.00435
Sr12 0.00331 0.00369 0.00044
Ru1 -0.00599 -0.01475 -0.00337
Ru2 0.01886 0.03290 -0.01504

Sr2 moved by -0.00751 -0.01298 0.00000
O1 -0.00075 0.00258 -0.00024
O2 0.00250 -0.00056 -0.00190
O3 -0.00239 -0.00613 -0.00410
O4 -0.00236 -0.00512 0.00339
O5 -0.00242 -0.00401 0.00311
O6 -0.00505 -0.00720 -0.00890
O7 0.00479 -0.00311 -0.00023
O8 -0.00362 0.00267 -0.00033
O9 0.00599 0.01355 0.00487
O10 -0.00147 0.00677 -0.00519
O11 -0.00623 0.00130 0.00225
O12 0.00083 0.00103 0.00157
O13 0.00082 0.00410 -0.00445
O14 0.00766 -0.00147 -0.00275
O15 -0.00659 -0.00919 -0.00252
O16 -0.00364 -0.00793 0.00502
O17 -0.00080 0.00021 -0.00005
O18 -0.00141 0.00153 0.00130
O19 -0.00535 0.00566 -0.00289
O20 -0.00719 0.00390 0.00260
O21 -0.00443 -0.00766 -0.00095
O22 0.00005 -0.00108 -0.00026
O23 -0.00707 -0.00760 0.00494
O24 0.00269 0.00084 0.00209
O25 -0.00113 -0.00169 -0.00014
O26 0.00087 0.00033 0.00043
O27 -0.00024 0.00172 -0.00073
O28 -0.00032 0.00552 -0.00357
O29 0.00570 0.00128 -0.00480
O30 -0.00309 -0.00704 -0.00464
O31 0.00024 -0.00354 0.00159
O32 -0.00223 -0.00353 -0.00047
O33 0.00101 -0.00220 -0.00066
O34 0.00137 0.00042 -0.00040
O35 0.00613 0.00322 -0.00365
O36 0.00013 0.00413 0.00329
Ti1 -0.00496 0.00015 0.00464
Ti2 -0.02355 -0.04163 0.02115
Ti3 -0.01954 0.01059 -0.00347
Ti4 0.02694 -0.01378 -0.01114
Ti5 0.00054 -0.00344 0.00053
Ti6 0.01194 0.02102 -0.00150
Ge1 0.00255 -0.00229 -0.00016
Ge2 0.02023 -0.00927 -0.00732
Ge3 -0.01748 0.01204 -0.00886
Ge4 -0.00438 -0.00217 0.00009
Sr1 -0.00506 -0.00892 -0.00896
Sr2 0.05237 0.08997 -0.00158
Sr3 -0.00595 -0.00904 -0.01136
Sr4 -0.00097 -0.00490 0.00077
Sr5 -0.00448 0.00384 0.00414
Sr6 0.00041 -0.00041 0.00117
Sr7 0.00497 -0.00161 0.00530
Sr8 0.00005 0.00059 -0.00087
Sr9 0.00607 -0.00332 0.00420
Sr10 -0.00029 0.00011 0.00132
Sr11 -0.00595 0.00348 0.00500
Sr12 -0.00305 -0.00513 -0.00022
Ru1 0.01058 0.01662 0.00644
Ru2 -0.01399 -0.03420 0.01803

Sr2 moved by -0.00503 0.00000 0.01413
O1 -0.00168 -0.00026 -0.00207
O2 0.00087 -0.00143 -0.00285
O3 -0.00394 -0.00773 -0.01090
O4 0.00125 -0.00483 0.00109
O5 -0.00678 0.00124 0.00449
O6 -0.00168 0.00220 0.00077
O7 0.00097 -0.00014 0.00817
O8 -0.00475 0.00041 0.00981
O9 0.00228 0.00788 0.00602
O10 -0.00083 0.00296 -0.00141
O11 0.00049 -0.00047 -0.00110
O12 -0.00182 0.00001 -0.00001
O13 -0.00177 0.00453 0.00383
O14 0.00439 0.00158 0.00009
O15 0.00111 -0.00042 0.00908
O16 0.00139 -0.00609 -0.00022
O17 0.00473 -0.00238 -0.00116
O18 -0.00177 -0.00653 -0.00211
O19 0.00196 -0.00275 0.00194
O20 -0.00711 -0.00155 0.00965
O21 0.00268 0.00114 0.00983
O22 -0.00284 0.00124 0.00023
O23 -0.01118 -0.00025 0.00501
O24 -0.00216 -0.00204 -0.00061
O25 -0.00360 0.00283 -0.00573
O26 -0.00009 -0.00077 -0.00141
O27 0.00034 0.00158 -0.00152
O28 -0.00012 0.00147 -0.00021
O29 0.00039 -0.00057 -0.00118
O30 0.00235 0.00587 -0.00039
O31 -0.00077 0.00193 -0.00489
O32 0.00756 -0.00114 -0.01163
O33 -0.00119 -0.00456 -0.00769
O34 -0.00166 0.00282 -0.00158
O35 0.00293 0.00158 -0.00113
O36 -0.00040 -0.00211 -0.00021
Ti1 0.00143 0.00582 0.00910
Ti2 -0.00944 -0.02779 -0.00800
Ti3 0.00473 -0.00361 -0.01296
Ti4 -0.00616 0.02245 -0.00944
Ti5 0.00035 -0.00195 0.00535
Ti6 0.00394 0.00234 0.05059
Ge1 0.00134 -0.00184 0.00418
Ge2 -0.00894 0.02281 -0.00678
Ge3 0.00587 -0.00123 -0.01564
Ge4 0.00039 0.00248 0.00554
Sr1 0.00495 0.00511 0.00067
Sr2 0.03429 0.00168 -0.09969
Sr3 0.00512 0.00747 0.00009
Sr4 -0.00111 0.00000 -0.00044
Sr5 -0.01231 -0.00033 0.00548
Sr6 -0.00217 0.00106 0.00582
Sr7 0.00381 -0.00519 0.00061
Sr8 0.00486 0.00001 0.00484
Sr9 0.00396 -0.00537 0.00074
Sr10 -0.00244 0.00062 0.00575
Sr11 -0.01272 -0.00116 0.00775
Sr12 -0.00117 -0.00055 -0.00163
Ru1 0.00611 0.00400 0.04378
Ru2 -0.00426 -0.02208 -0.00573

Sr2 moved by 0.00503 0.00000 -0.01413
O1 -0.00107 0.00174 0.00147
O2 0.00256 -0.00153 -0.00009
O3 0.00053 -0.00013 0.00420
O4 0.00016 0.00570 -0.00083
O5 0.00625 0.00115 -0.00442
O6 0.00142 0.00046 0.00149
O7 -0.00005 -0.00174 -0.00772
O8 0.00606 0.00069 -0.00983
O9 -0.00322 -0.00555 -0.00441
O10 -0.00059 -0.00147 -0.00063
O11 -0.00584 0.00157 0.00295
O12 -0.00071 0.00024 -0.00039
O13 -0.00155 0.00348 -0.01053
O14 -0.00097 0.00137 -0.00305
O15 -0.00372 -0.00111 -0.00974
O16 -0.00082 0.00384 0.00104
O17 -0.00306 0.00106 0.00150
O18 -0.00032 0.00138 -0.00143
O19 -0.00016 0.00498 -0.00444
O20 0.00405 0.00261 -0.00815
O21 -0.00079 0.00223 -0.00673
O22 0.00028 -0.00148 -0.00067
O23 0.00574 -0.00088 -0.00369
O24 0.00073 0.00054 -0.00149
O25 0.00263 -0.00518 0.00729
O26 0.00141 -0.00037 0.00141
O27 0.00070 0.00020 0.00192
O28 0.00017 -0.00459 0.00161
O29 -0.00106 -0.00182 0.00076
O30 -0.00044 -0.00607 -0.00100
O31 0.00281 -0.00523 0.00794
O32 -0.01055 0.00011 0.01303
O33 0.00300 0.00234 0.00520
O34 -0.00042 0.00235 -0.00192
O35 -0.00124 -0.00023 0.00153
O36 0.00075 0.00404 0.00193
Ti1 -0.00173 -0.00126 -0.00186
Ti2 0.00789 0.02422 0.00612
Ti3 -0.00522 -0.00097 0.02004
Ti4 0.01082 -0.02834 0.00651
Ti5 -0.00188 0.00540 -0.00695
Ti6 0.00048 0.00369 -0.05412
Ge1 0.00087 0.00358 -0.00570
Ge2 0.00791 -0.02145 0.00810
Ge3 -0.00345 -0.00050 0.01433
Ge4 -0.00144 -0.00398 -0.00452
Sr1 -0.00440 -0.00536 -0.00158
Sr2 -0.03469 -0.00325 0.10098
Sr3 -0.00527 -0.00593 -0.00121
Sr4 0.00315 -0.00018 0.00275
Sr5 0.01303 0.00062 -0.00638
Sr6 0.00247 0.00034 -0.00561
Sr7 -0.00577 0.00697 0.00009
Sr8 -0.00282 0.00019 -0.00255
Sr9 -0.00407 0.00381 -0.00200
Sr10 0.00195 0.00111 -0.00496
Sr11 0.01059 -0.00062 -0.00707
Sr12 0.00148 -0.00091 0.00186
Ru1 -0.00141 -0.00216 -0.03980
Ru2 0.00883 0.02028 0.00931

Sr3 moved by 0.00751 -0.01298 0.00000
O1 0.00186 -0.00422 0.00729
O2 -0.00448 0.00143 0.00275
O3 -0.00049 0.00306 0.00112
O4 0.00103 0.00165 -0.00014
O5 -0.00089 0.00206 -0.00032
O6 0.00143 0.00086 0.00172
O7 0.00467 -0.00831 0.00981
O8 0.00472 -0.00625 -0.00401
O9 0.00269 -0.00455 -0.00058
O10 -0.00068 -0.00040 -0.00119
O11 -0.00215 0.00129 -0.00024
O12 -0.00177 0.00217 -0.00046
O13 -0.00089 0.00711 -0.00503
O14 -0.00183 0.00468 0.00092
O15 -0.00266 -0.00145 -0.00025
O16 0.00600 -0.01069 0.00338
O17 -0.00591 -0.00407 0.00178
O18 -0.00761 -0.00323 -0.00203
O19 -0.00213 0.00192 -0.00410
O20 0.00214 0.00073 -0.00141
O21 0.00053 0.00704 0.00443
O22 -0.00806 0.01253 -0.00358
O23 0.00322 0.00145 -0.00087
O24 -0.00720 -0.00512 -0.00339
O25 -0.00390 0.00031 -0.00235
O26 0.00366 -0.00758 -0.00364
O27 -0.00215 -0.00191 -0.00151
O28 0.00400 -0.01163 0.00339
O29 0.00399 0.00273 -0.00147
O30 0.00557 0.00380 0.00122
O31 0.00118 0.00190 -0.00119
O32 0.00262 0.00002 -0.00093
O33 0.00510 -0.00791 -0.00423
O34 -0.00188 0.00332 -0.00382
O35 0.00109 -0.00335 0.00180
O36 0.00200 -0.00022 0.00175
Ti1 0.02299 -0.03987 -0.01688
Ti2 -0.01068 0.01570 -0.00206
Ti3 0.00335 -0.00540 0.00438
Ti4 0.00054 -0.00693 -0.00068
Ti5 0.02222 0.01877 0.00971
Ti6 -0.02588 -0.01018 0.00970
Ge1 0.00514 -0.00054 -0.00009
Ge2 0.01794 0.01389 0.00799
Ge3 0.01994 -0.03254 -0.01618
Ge4 -0.00791 0.01310 0.00019
Sr1 0.00044 -0.00144 -0.00191
Sr2 -0.00624 -0.00377 -0.00513
Sr3 -0.05088 0.09423 -0.00218
Sr4 0.00591 -0.00906 0.01090
Sr5 0.00225 -0.00462 -0.00047
Sr6 0.00582 0.00552 -0.00461
Sr7 0.00231 -0.00376 0.00008
Sr8 0.00683 -0.01004 0.01084
Sr9 0.00116 -0.00003 0.00170
Sr10 -0.00659 -0.00183 -0.00394
Sr11 -0.00113 -0.00224 -0.00024
Sr12 0.00522 0.00335 -0.00472
Ru1 0.00089 -0.00355 0.00062
Ru2 -0.01647 -0.00795 0.00828

Sr3 moved by -0.00751 0.01298 0.00000
O1 -0.00440 0.00535 -0.00809
O2 0.00787 -0.00439 -0.00566
O3 -0.00293 -0.01096 -0.00771
O4 0.00061 -0.00112 -0.00038
O5 0.00022 0.00033 -0.00008
O6 -0.00134 0.00232 -0.00026
O7 -0.00381 0.00685 -0.00917
O8 -0.00330 0.00735 0.00410
O9 -0.00361 0.00686 0.00234
O10 -0.00073 0.00188 -0.00086
O11 -0.00319 -0.00017 0.00204
O12 -0.00078 -0.00193 0.00003
O13 -0.00252 0.00080 -0.00160
O14 0.00529 -0.00173 -0.00392
O15 -0.00006 -0.00002 -0.00033
O16 -0.00563 0.00878 -0.00171
O17 0.00759 0.00272 -0.00140
O18 0.00608 -0.00247 -0.00155
O19 0.00390 0.00031 0.00156
O20 -0.00516 0.00025 0.00286
O21 0.00146 -0.00378 -0.00145
O22 0.00552 -0.01278 0.00317
O23 -0.00869 -0.00146 0.00271
O24 0.00500 0.00419 0.00134
O25 0.00299 -0.00267 0.00400
O26 -0.00247 0.00648 0.00358
O27 0.00318 0.00368 0.00190
O28 -0.00396 0.00847 -0.00195
O29 -0.00453 -0.00592 0.00102
O30 -0.00394 -0.00431 -0.00173
O31 0.00078 -0.00515 0.00421
O32 -0.00565 -0.00099 0.00238
O33 -0.00329 0.00581 0.00164
O34 -0.00023 0.00189 0.00027
O35 0.00059 0.00469 -0.00142
O36 -0.00166 0.00215 -0.00007
Ti1 -0.02289 0.04375 0.02360
Ti2 0.00914 -0.01927 0.00013
Ti3 -0.00368 0.00080 0.00287
Ti4 0.00417 0.00090 -0.00194
Ti5 -0.02378 -0.01553 -0.01148
Ti6 0.03081 0.01606 -0.01247
Ge1 -0.00290 0.00228 -0.00139
Ge2 -0.01900 -0.01217 -0.00685
Ge3 -0.01804 0.03136 0.01513
Ge4 0.00685 -0.01452 0.00108
Sr1 0.00008 0.00117 0.00104
Sr2 0.00579 0.00202 0.00593
Sr3 0.05076 -0.09294 0.00117
Sr4 -0.00382 0.00877 -0.00842
Sr5 -0.00178 0.00488 -0.00038
Sr6 -0.00553 -0.00400 0.00481
Sr7 -0.00419 0.00555 0.00055
Sr8 -0.00486 0.01033 -0.00873
Sr9 -0.00128 -0.00151 -0.00289
Sr10 0.00607 0.00356 0.00473
Sr11 -0.00079 0.00045 0.00089
Sr12 -0.00488 -0.00486 0.00496
Ru1 0.00365 0.00534 0.00270
Ru2 0.02090 0.00631 -0.00494

Sr3 moved by 0.00751 0.01298 0.00000
O1 0.00283 0.00641 -0.00390
O2 0.00544 -0.00238 -0.00301
O3 -0.00185 -0.00762 -0.00593
O4 0.00013 -0.00102 -0.00110
O5 -0.00109 0.00028 0.00013
O6 -0.00035 0.00169 -0.00056
O7 0.00415 0.00617 -0.00451
O8 0.00501 0.00756 -0.00445
O9 0.00348 0.00769 0.00573
O10 -0.00007 0.00260 -0.00119
O11 -0.00377 -0.00050 0.00136
O12 -0.00057 -0.00088 0.00073
O13 -0.00129 -0.00316 0.00091
O14 0.00294 0.00070 -0.00096
O15 -0.00485 -0.00211 -0.00356
O16 -0.00441 0.00248 -0.00002
O17 -0.00541 0.00245 0.00156
O18 0.00475 0.00679 0.00110
O19 -0.00056 0.00220 -0.00148
O20 -0.00708 -0.00173 0.00503
O21 0.00128 -0.00293 -0.00199
O22 0.00503 -0.00496 0.00144
O23 0.00240 -0.00177 0.00016
O24 0.00448 0.00840 0.00149
O25 -0.00244 0.00101 -0.00048
O26 0.00322 0.00601 -0.00320
O27 -0.00182 -0.00021 -0.00160
O28 -0.00159 -0.00125 0.00209
O29 0.00565 -0.00370 -0.00161
O30 -0.00572 -0.01268 -0.00417
O31 0.00172 -0.00837 0.00561
O32 -0.00781 -0.00344 0.00516
O33 0.00470 0.00571 0.00477
O34 0.00094 0.00314 -0.00012
O35 0.00084 0.00459 0.00181
O36 -0.00061 0.00052 -0.00092
Ti1 -0.02642 0.01426 0.01329
Ti2 -0.00989 -0.01943 -0.00102
Ti3 -0.00118 0.00278 0.00206
Ti4 0.00775 -0.00012 -0.00113
Ti5 0.02108 -0.01227 0.00691
Ti6 0.02905 0.04744 -0.02288
Ge1 -0.00026 0.00438 -0.00141
Ge2 0.01762 -0.01302 0.00900
Ge3 -0.01977 0.00860 0.00746
Ge4 -0.00819 -0.01461 0.00016
Sr1 -0.00008 0.00078 -0.00130
Sr2 0.00546 0.00908 0.01141
Sr3 -0.05644 -0.09628 0.00235
Sr4 -0.00451 0.00230 -0.00355
Sr5 0.00361 0.00440 -0.00006
Sr6 0.00574 -0.00410 -0.00488
Sr7 0.00097 0.00586 0.00079
Sr8 -0.00596 0.00290 -0.00391
Sr9 0.00111 -0.00149 0.00154
Sr10 0.00528 0.01012 0.00865
Sr11 -0.00078 0.00055 -0.00138
Sr12 0.00472 -0.00446 -0.00423
Ru1 0.00577 0.00304 0.00313
Ru2 0.01762 0.03167 -0.01537

Sr3 moved by -0.00751 -0.01298 0.00000
O1 -0.00555 -0.00508 0.00323
O2 -0.00201 -0.00059 0.00005
O3 -0.00164 -0.00033 -0.00069
O4 0.00152 0.00155 0.00058
O5 0.00040 0.00209 -0.00055
O6 0.00047 0.00151 0.00202
O7 -0.00311 -0.00783 0.00500
O8 -0.00358 -0.00635 0.00455
O9 -0.00456 -0.00563 -0.00377
O10 -0.00134 -0.00111 -0.00086
O11 -0.00156 0.00161 0.00045
O12 -0.00198 0.00111 -0.00115
O13 -0.00209 0.01115 -0.00755
O14 0.00046 0.00227 -0.00197
O15 0.00209 0.00064 0.00293
O16 0.00555 -0.00377 0.00166
O17 0.00707 -0.00378 -0.00118
O18 -0.00682 -0.01204 -0.00464
O19 0.00237 0.00002 -0.00101
O20 0.00411 0.00274 -0.00366
O21 0.00074 0.00620 0.00499
O22 -0.00756 0.00471 -0.00185
O23 -0.00759 0.00173 0.00161
O24 -0.00596 -0.00989 -0.00358
O25 0.00150 -0.00338 0.00210
O26 -0.00202 -0.00721 0.00310
O27 0.00287 0.00196 0.00199
O28 0.00084 -0.00243 -0.00070
O29 -0.00645 0.00045 0.00122
O30 0.00736 0.01221 0.00365
O31 0.00029 0.00508 -0.00255
O32 0.00475 0.00247 -0.00364
O33 -0.00269 -0.00756 -0.00757
O34 -0.00304 0.00206 -0.00342
O35 0.00084 -0.00324 -0.00143
O36 0.00094 0.00138 0.00258
Ti1 0.02636 -0.00952 -0.00616
Ti2 0.00835 0.01598 -0.00091
Ti3 0.00091 -0.00735 0.00519
Ti4 -0.00312 -0.00588 -0.00149
Ti5 -0.02260 0.01602 -0.00863
Ti6 -0.02396 -0.04071 0.01967
Ge1 0.00246 -0.00263 -0.00007
Ge2 -0.01866 0.01429 -0.00786
Ge3 0.02180 -0.01046 -0.00885
Ge4 0.00713 0.01308 0.00112
Sr1 0.00060 -0.00105 0.00048
Sr2 -0.00588 -0.01066 -0.01044
Sr3 0.05603 0.09715 -0.00325
Sr4 0.00659 -0.00245 0.00587
Sr5 -0.00306 -0.00413 -0.00079
Sr6 -0.00544 0.00551 0.00508
Sr7 -0.00296 -0.00406 -0.00017
Sr8 0.00796 -0.00275 0.00621
Sr9 -0.00123 -0.00007 -0.00273
Sr10 -0.00583 -0.00851 -0.00801
Sr11 -0.00115 -0.00234 0.00200
Sr12 -0.00438 0.00305 0.00445
Ru1 -0.00119 -0.00126 0.00019
Ru2 -0.01334 -0.03399 0.01908

Sr3 moved by -0.00503 0.00000 0.01413
O1 0.00113 -0.00724 -0.00077
O2 0.00482 -0.00267 -0.00352
O3 -0.00322 -0.00871 -0.00555
O4 0.00051 0.00005 -0.00181
O5 0.00000 0.00112 -0.00189
O6 -0.00317 -0.00336 -0.00675
O7 0.00166 -0.00623 -0.00173
O8 -0.00837 0.00062 0.00365
O9 0.00066 0.00677 0.00015
O10 -0.00294 0.00450 -0.00805
O11 -0.00330 0.00083 -0.00066
O12 -0.00148 0.00064 -0.00220
O13 -0.00167 0.00684 -0.00405
O14 0.00537 -0.00022 -0.00253
O15 -0.00242 -0.00182 0.00062
O16 0.00123 -0.00078 0.01005
O17 0.00348 -0.00061 0.00192
O18 0.00062 -0.00341 0.00655
O19 -0.00051 0.00245 -0.00048
O20 -0.00062 0.00129 -0.00022
O21 0.00048 -0.00168 0.00163
O22 -0.00031 -0.00418 0.00295
O23 -0.00842 -0.00029 0.01162
O24 0.00074 0.00003 0.00864
O25 -0.00141 -0.00052 0.00168
O26 -0.00991 -0.00060 0.00450
O27 -0.00026 0.00073 0.00041
O28 -0.00055 -0.00153 0.00826
O29 -0.00590 -0.00377 0.00842
O30 0.00409 0.00699 0.00537
O31 0.00079 0.00154 0.00087
O32 0.00233 0.00102 -0.00081
O33 0.00257 0.00533 0.00127
O34 -0.00243 0.00471 -0.00765
O35 0.00863 0.00065 -0.01227
O36 -0.00123 -0.00093 -0.00488
Ti1 -0.00912 0.03012 -0.00394
Ti2 0.00343 -0.00179 0.05213
Ti3 -0.00010 -0.00467 0.00896
Ti4 0.00302 -0.00100 0.00333
Ti5 0.00487 0.00061 -0.01865
Ti6 -0.00982 -0.02779 -0.01095
Ge1 0.00158 -0.00217 0.00497
Ge2 0.00403 0.00081 -0.01476
Ge3 -0.00689 0.02096 -0.00828
Ge4 0.00140 -0.00046 0.04151
Sr1 -0.00177 -0.00048 0.00538
Sr2 0.00480 0.00560 0.00096
Sr3 0.03672 0.00417 -0.10210
Sr4 0.00572 -0.00596 0.00126
Sr5 -0.00118 0.00015 -0.00219
Sr6 -0.01235 0.00076 0.00769
Sr7 -0.00304 0.00090 -0.00154
Sr8 0.00608 -0.00556 0.00278
Sr9 0.00331 -0.00070 0.00356
Sr10 0.00428 0.00632 0.00198
Sr11 -0.00298 -0.00039 0.00651
Sr12 -0.01219 -0.00105 0.00580
Ru1 0.00351 0.00547 0.00773
Ru2 -0.00432 -0.02141 -0.00494

Sr3 moved by 0.00503 0.00000 -0.01413
O1 -0.00363 0.00841 -0.00061
O2 -0.00140 -0.00026 0.00053
O3 -0.00022 0.00078 -0.00113
O4 0.00113 0.00048 0.00129
O5 -0.00067 0.00126 0.00149
O6 0.00320 0.00647 0.00816
O7 -0.00083 0.00471 0.00287
O8 0.00976 0.00054 -0.00320
O9 -0.00180 -0.00466 0.00225
O10 0.00149 -0.00296 0.00594
O11 -0.00205 0.00029 0.00247
O12 -0.00107 -0.00041 0.00177
O13 -0.00171 0.00106 -0.00255
O14 -0.00191 0.00315 -0.00041
O15 -0.00032 0.00034 -0.00120
O16 -0.00079 -0.00107 -0.00844
O17 -0.00178 -0.00073 -0.00155
O18 -0.00264 -0.00187 -0.01015
O19 0.00229 -0.00021 -0.00201
O20 -0.00243 -0.00027 0.00168
O21 0.00151 0.00493 0.00142
O22 -0.00225 0.00395 -0.00339
O23 0.00309 -0.00080 -0.00982
O24 -0.00230 -0.00148 -0.01066
O25 0.00049 -0.00185 -0.00008
O26 0.01110 -0.00055 -0.00497
O27 0.00128 0.00103 -0.00005
O28 0.00048 -0.00169 -0.00677
O29 0.00525 0.00132 -0.00885
O30 -0.00241 -0.00747 -0.00587
O31 0.00120 -0.00482 0.00213
O32 -0.00538 -0.00204 0.00224
O33 -0.00048 -0.00712 -0.00475
O34 0.00037 0.00045 0.00416
O35 -0.00695 0.00070 0.01265
O36 0.00160 0.00289 0.00658
Ti1 0.00884 -0.02571 0.01147
Ti2 -0.00477 -0.00171 -0.05285
Ti3 -0.00023 0.00014 -0.00175
Ti4 0.00166 -0.00506 -0.00600
Ti5 -0.00622 0.00290 0.01719
Ti6 0.01452 0.03398 0.00858
Ge1 0.00066 0.00388 -0.00641
Ge2 -0.00525 0.00068 0.01567
Ge3 0.00910 -0.02256 0.00656
Ge4 -0.00262 -0.00103 -0.04118
Sr1 0.00229 0.00016 -0.00624
Sr2 -0.00526 -0.00728 -0.00022
Sr3 -0.03700 -0.00280 0.10096
Sr4 -0.00365 0.00575 0.00098
Sr5 0.00170 0.00013 0.00132
Sr6 0.01288 0.00069 -0.00751
Sr7 0.00110 0.00087 0.00217
Sr8 -0.00408 0.00576 -0.00041
Sr9 -0.00342 -0.00085 -0.00474
Sr10 -0.00480 -0.00463 -0.00113
Sr11 0.00104 -0.00134 -0.00586
Sr12 0.01230 -0.00042 -0.00555
Ru1 0.00108 -0.00363 -0.00435
Ru2 0.00889 0.01957 0.00805

Sr4 moved by 0.00751 -0.01298 0.00000
O1 -0.00160 -0.00051 -0.00047
O2 0.00183 -0.00554 0.00019
O3 -0.00043 -0.00466 -0.00236
O4 -0.00260 0.00172 -0.00336
O5 0.00409 0.00160 -0.00187
O6 0.00134 0.00880 0.00534
O7 -0.00661 0.01148 -0.00315
O8 0.00508 0.00596 -0.00052
O9 -0.00627 0.00019 -0.00017
O10 0.00185 -0.00424 0.00679
O11 0.00082 -0.00646 -0.00283
O12 0.00307 -0.00666 -0.00309
O13 0.00514 -0.00460 -0.00061
O14 0.00854 0.00517 -0.00368
O15 0.00513 0.00330 0.00138
O16 0.00077 0.00279 -0.00228
O17 0.00209 -0.00013 0.00060
O18 0.00231 -0.00973 -0.00613
O19 0.00656 -0.00907 0.00151
O20 -0.00729 -0.00143 0.00203
O21 -0.00166 -0.00418 -0.00045
O22 0.00276 -0.00769 0.00945
O23 -0.00668 0.00277 0.00351
O24 -0.00131 0.00421 0.00172
O25 -0.00018 -0.00016 0.00122
O26 0.00066 0.00011 -0.00075
O27 0.00233 0.00008 0.00135
O28 -0.00286 -0.00092 -0.00107
O29 0.00233 -0.00697 -0.00151
O30 -0.00151 -0.00290 -0.00276
O31 -0.00003 -0.00060 -0.00086
O32 -0.00158 0.00031 0.00013
O33 0.00010 0.00049 -0.00184
O34 -0.00089 0.00609 -0.00453
O35 -0.00541 0.00355 0.00423
O36 -0.00238 -0.00149 -0.00079
Ti1 -0.00888 0.02036 0.00265
Ti2 0.02275 -0.04277 -0.02095
Ti3 -0.02712 -0.01364 0.01406
Ti4 0.02757 0.01487 0.00999
Ti5 -0.00134 -0.00204 -0.00128
Ti6 0.00654 0.00081 0.00068
Ge1 -0.00643 0.01425 -0.00112
Ge2 -0.02096 -0.00860 0.00791
Ge3 0.01921 -0.03331 -0.01655
Ge4 0.00371 -0.00197 0.00122
Sr1 0.00583 0.00428 -0.00487
Sr2 0.00227 -0.00589 0.00008
Sr3 0.00521 -0.00785 0.00907
Sr4 -0.05594 0.09072 -0.00098
Sr5 -0.00563 -0.00256 -0.00521
Sr6 0.00003 -0.00063 -0.00144
Sr7 0.00413 0.00486 -0.00506
Sr8 0.00102 -0.00115 0.00060
Sr9 -0.00696 -0.00360 -0.00555
Sr10 0.00076 0.00136 0.00271
Sr11 0.00481 -0.01117 0.01030
Sr12 0.00335 -0.00484 0.00017
Ru1 0.00045 -0.00370 0.00091
Ru2 0.01804 0.01152 0.00827

Sr4 moved by -0.00751 0.01298 0.00000
O1 -0.00116 0.00202 -0.00016
O2 0.00162 0.00259 -0.00317
O3 -0.00301 -0.00330 -0.00431
O4 0.00424 -0.00122 0.00284
O5 -0.00478 0.00076 0.00148
O6 -0.00130 -0.00568 -0.00394
O7 0.00764 -0.01323 0.00352
O8 -0.00392 -0.00396 0.00056
O9 0.00472 0.00273 0.00185
O10 -0.00347 0.00611 -0.00867
O11 -0.00605 0.00753 0.00472
O12 -0.00565 0.00675 0.00272
O13 -0.00861 0.01250 -0.00604
O14 -0.00499 -0.00313 0.00070
O15 -0.00790 -0.00480 -0.00200
O16 -0.00044 -0.00474 0.00399
O17 -0.00037 -0.00119 -0.00026
O18 -0.00442 0.00464 0.00252
O19 -0.00474 0.01131 -0.00401
O20 0.00424 0.00242 -0.00058
O21 0.00461 0.00676 0.00345
O22 -0.00514 0.00714 -0.01010
O23 0.00130 -0.00390 -0.00166
O24 -0.00009 -0.00569 -0.00375
O25 -0.00073 -0.00223 0.00042
O26 0.00067 -0.00126 0.00075
O27 -0.00130 0.00171 -0.00096
O28 0.00292 -0.00219 0.00250
O29 -0.00308 0.00462 0.00099
O30 0.00315 0.00239 0.00225
O31 0.00203 -0.00271 0.00391
O32 -0.00148 -0.00132 0.00133
O33 0.00169 -0.00273 -0.00067
O34 -0.00118 -0.00091 0.00099
O35 0.00714 -0.00220 -0.00391
O36 0.00274 0.00343 0.00247
Ti1 0.00853 -0.01574 0.00488
Ti2 -0.02471 0.03996 0.01983
Ti3 0.02661 0.00922 -0.00668
Ti4 -0.02290 -0.02061 -0.01254
Ti5 -0.00026 0.00550 -0.00037
Ti6 -0.00184 0.00526 -0.00337
Ge1 0.00868 -0.01258 -0.00056
Ge2 0.02012 0.00996 -0.00694
Ge3 -0.01668 0.03104 0.01466
Ge4 -0.00477 0.00046 -0.00015
Sr1 -0.00530 -0.00462 0.00403
Sr2 -0.00273 0.00423 0.00073
Sr3 -0.00539 0.00948 -0.01044
Sr4 0.05774 -0.09088 0.00308
Sr5 0.00612 0.00288 0.00435
Sr6 0.00028 0.00207 0.00168
Sr7 -0.00609 -0.00303 0.00569
Sr8 0.00101 0.00136 0.00169
Sr9 0.00688 0.00200 0.00437
Sr10 -0.00124 0.00033 -0.00191
Sr11 -0.00668 0.00931 -0.00947
Sr12 -0.00308 0.00336 0.00005
Ru1 0.00415 0.00555 0.00245
Ru2 -0.01338 -0.01356 -0.00493

Sr4 moved by 0.00751 0.01298 0.00000
O1 -0.00054 0.00240 -0.00039
O2 0.00165 0.00257 0.00019
O3 -0.00211 -0.00358 -0.00424
O4 -0.00160 0.00312 -0.00200
O5 -0.00616 -0.00128 0.00321
O6 0.00002 -0.00228 -0.00233
O7 0.00676 -0.00515 0.00178
O8 0.00747 -0.00365 -0.00216
O9 0.00627 0.00909 0.00349
O10 0.00378 0.00662 -0.00465
O11 0.00066 0.00757 -0.00285
O12 0.00143 0.00603 0.00541
O13 -0.00939 0.01065 -0.00770
O14 0.00510 -0.00297 -0.00169
O15 -0.00838 -0.01185 -0.00338
O16 -0.00024 -0.00603 0.00388
O17 -0.00329 -0.00361 0.00287
O18 0.00355 0.00554 0.00734
O19 -0.00390 0.00632 -0.00350
O20 -0.00962 0.00314 0.00322
O21 0.00631 0.01170 0.00421
O22 0.00225 0.00701 -0.00485
O23 -0.00175 -0.00118 0.00162
O24 -0.00022 -0.00436 -0.00409
O25 -0.00123 -0.00180 -0.00056
O26 0.00025 -0.00153 -0.00035
O27 -0.00054 -0.00011 -0.00231
O28 -0.00312 0.00217 -0.00230
O29 0.00379 0.00485 -0.00344
O30 -0.00157 -0.00112 -0.00235
O31 0.00270 -0.00074 0.00268
O32 -0.00229 -0.00128 0.00096
O33 0.00147 -0.00217 -0.00057
O34 -0.00043 -0.00397 0.00215
O35 0.00434 -0.00034 -0.00133
O36 -0.00266 -0.00024 -0.00166
Ti1 -0.01006 -0.01621 0.00269
Ti2 -0.02737 0.00998 0.00909
Ti3 0.02538 0.03388 -0.01378
Ti4 0.02930 -0.02173 0.00927
Ti5 0.00391 0.00307 0.00172
Ti6 0.00225 0.00706 -0.00208
Ge1 -0.00637 -0.01240 -0.00108
Ge2 0.01747 0.03242 -0.01536
Ge3 -0.01890 0.00857 0.00637
Ge4 -0.00199 0.00322 0.00036
Sr1 0.00550 -0.00445 -0.00467
Sr2 0.00254 0.00350 0.00035
Sr3 -0.00607 0.00338 -0.00562
Sr4 -0.05574 -0.09077 0.00187
Sr5 0.00550 0.00864 0.00868
Sr6 0.00017 0.00216 -0.00055
Sr7 0.00446 -0.00296 -0.00471
Sr8 0.00113 0.00130 -0.00041
Sr9 0.00578 0.00949 0.00946
Sr10 0.00061 0.00028 0.00283
Sr11 -0.00770 0.00188 -0.00441
Sr12 0.00237 0.00413 -0.00023
Ru1 0.00574 0.00281 0.00347
Ru2 0.02334 -0.01680 0.01235

Sr4 moved by -0.00751 -0.01298 0.00000
O1 -0.00222 -0.00090 -0.00023
O2 0.00180 -0.00552 -0.00316
O3 -0.00133 -0.00438 -0.00243
O4 0.00327 -0.00261 0.00150
O5 0.00551 0.00365 -0.00364
O6 0.00007 0.00543 0.00376
O7 -0.00573 0.00338 -0.00141
O8 -0.00601 0.00569 0.00213
O9 -0.00719 -0.00666 -0.00187
O10 -0.00523 -0.00497 0.00264
O11 -0.00588 -0.00640 0.00475
O12 -0.00420 -0.00619 -0.00557
O13 0.00531 -0.00330 0.00111
O14 -0.00182 0.00502 -0.00122
O15 0.00562 0.01035 0.00277
O16 0.00060 0.00407 -0.00216
O17 0.00497 0.00227 -0.00246
O18 -0.00547 -0.01041 -0.01111
O19 0.00653 -0.00344 0.00097
O20 0.00658 -0.00213 -0.00176
O21 -0.00427 -0.00843 -0.00117
O22 -0.00481 -0.00736 0.00433
O23 -0.00357 0.00004 0.00018
O24 -0.00122 0.00287 0.00204
O25 0.00033 -0.00060 0.00221
O26 0.00106 0.00039 0.00034
O27 0.00160 0.00192 0.00273
O28 0.00319 -0.00532 0.00376
O29 -0.00456 -0.00727 0.00296
O30 0.00323 0.00058 0.00184
O31 -0.00071 -0.00255 0.00034
O32 -0.00075 0.00027 0.00050
O33 0.00031 -0.00007 -0.00194
O34 -0.00168 0.00917 -0.00571
O35 -0.00265 0.00170 0.00170
O36 0.00299 0.00221 0.00333
Ti1 0.00972 0.02070 0.00481
Ti2 0.02557 -0.01363 -0.01062
Ti3 -0.02605 -0.03904 0.02150
Ti4 -0.02462 0.01537 -0.01181
Ti5 -0.00547 0.00039 -0.00339
Ti6 0.00240 -0.00100 -0.00059
Ge1 0.00862 0.01417 -0.00061
Ge2 -0.01820 -0.03040 0.01601
Ge3 0.02133 -0.01017 -0.00793
Ge4 0.00098 -0.00473 0.00071
Sr1 -0.00497 0.00422 0.00382
Sr2 -0.00307 -0.00517 0.00045
Sr3 0.00592 -0.00188 0.00442
Sr4 0.05769 0.09069 0.00022
Sr5 -0.00504 -0.00845 -0.00971
Sr6 0.00014 -0.00071 0.00075
Sr7 -0.00641 0.00467 0.00534
Sr8 0.00091 -0.00109 0.00273
Sr9 -0.00584 -0.01093 -0.01047
Sr10 -0.00110 0.00141 -0.00203
Sr11 0.00581 -0.00360 0.00505
Sr12 -0.00202 -0.00561 0.00046
Ru1 -0.00118 -0.00096 -0.00013
Ru2 -0.01879 0.01521 -0.00911

Sr4 moved by -0.00503 0.00000 0.01413
O1 -0.00394 0.00438 -0.00732
O2 0.00934 -0.00166 -0.01396
O3 -0.00478 -0.00879 -0.01068
O4 0.00006 0.00051 0.00109
O5 0.00380 0.00237 -0.00166
O6 -0.00147 -0.00330 -0.00130
O7 0.00154 -0.00509 0.00338
O8 -0.00552 0.00053 0.01021
O9 0.00156 0.00011 0.00797
O10 0.00171 -0.00673 -0.00060
O11 -0.01318 0.00041 0.00647
O12 0.00032 0.00626 0.00328
O13 0.00103 0.00217 0.00629
O14 -0.00415 0.00135 0.00907
O15 -0.00019 0.00285 0.00298
O16 -0.00036 0.00262 0.00075
O17 0.00459 0.00103 -0.00096
O18 -0.00050 0.00262 -0.00415
O19 0.00180 0.00098 0.00809
O20 -0.00200 0.00056 0.00389
O21 0.00127 0.00207 0.01094
O22 -0.00033 -0.00640 -0.00352
O23 0.00121 -0.00223 -0.00032
O24 -0.00115 -0.00416 -0.00100
O25 -0.00058 -0.00163 -0.00055
O26 0.00015 -0.00030 -0.00144
O27 -0.00064 -0.00110 -0.00539
O28 0.00004 -0.00240 0.00222
O29 -0.01005 -0.00145 0.00149
O30 0.00187 0.00109 0.00116
O31 -0.00006 0.00034 -0.00410
O32 -0.00136 -0.00050 -0.00078
O33 0.00083 -0.00033 -0.00305
O34 -0.00140 0.00595 -0.00259
O35 0.00411 -0.00044 -0.00187
O36 -0.00044 0.00124 0.00156
Ti1 0.00496 0.00287 0.05599
Ti2 -0.01002 0.02624 -0.00863
Ti3 -0.01087 -0.02795 -0.00610
Ti4 0.00845 -0.00316 -0.02177
Ti5 -0.00106 0.00459 0.00361
Ti6 0.00174 -0.00011 0.00308
Ge1 0.00280 0.00089 0.04081
Ge2 -0.00779 -0.02101 -0.00639
Ge3 -0.00637 0.02104 -0.00754
Ge4 -0.00015 -0.00428 0.00606
Sr1 -0.01212 -0.00019 0.00648
Sr2 -0.00186 -0.00027 -0.00100
Sr3 0.00481 -0.00503 -0.00035
Sr4 0.03789 0.00146 -0.09888
Sr5 0.00510 0.00579 0.00015
Sr6 -0.00188 0.00008 0.00628
Sr7 -0.01415 0.00101 0.00674
Sr8 -0.00101 0.00066 0.00727
Sr9 0.00477 0.00483 0.00088
Sr10 0.00318 0.00101 0.00394
Sr11 0.00421 -0.00637 0.00173
Sr12 -0.00177 -0.00127 -0.00163
Ru1 0.00321 0.00555 0.00759
Ru2 0.00480 0.00067 -0.01397

Sr4 moved by 0.00503 0.00000 -0.01413
O1 0.00123 -0.00293 0.00675
O2 -0.00589 -0.00129 0.01099
O3 0.00139 0.00090 0.00406
O4 0.00161 0.00000 -0.00157
O5 -0.00448 0.00003 0.00130
O6 0.00153 0.00644 0.00278
O7 -0.00049 0.00330 -0.00298
O8 0.00682 0.00067 -0.01021
O9 -0.00255 0.00235 -0.00625
O10 -0.00338 0.00855 -0.00070
O11 0.00798 0.00071 -0.00417
O12 -0.00318 -0.00645 -0.00278
O13 -0.00453 0.00571 -0.01288
O14 0.00755 0.00156 -0.01201
O15 -0.00255 -0.00431 -0.00357
O16 0.00070 -0.00459 0.00091
O17 -0.00292 -0.00239 0.00131
O18 -0.00137 -0.00754 -0.00015
O19 0.00011 0.00132 -0.01065
O20 -0.00101 0.00045 -0.00246
O21 0.00086 0.00114 -0.00796
O22 -0.00202 0.00594 0.00239
O23 -0.00658 0.00113 0.00212
O24 -0.00027 0.00268 -0.00109
O25 -0.00032 -0.00077 0.00219
O26 0.00118 -0.00086 0.00144
O27 0.00165 0.00285 0.00575
O28 -0.00002 -0.00071 -0.00080
O29 0.00932 -0.00095 -0.00231
O30 -0.00025 -0.00164 -0.00170
O31 0.00202 -0.00359 0.00710
O32 -0.00170 -0.00051 0.00223
O33 0.00095 -0.00192 0.00054
O34 -0.00070 -0.00075 -0.00091
O35 -0.00241 0.00177 0.00227
O36 0.00080 0.00071 0.00016
Ti1 -0.00549 0.00170 -0.04968
Ti2 0.00842 -0.02958 0.00670
Ti3 0.01056 0.02322 0.01306
Ti4 -0.00403 -0.00287 0.01892
Ti5 -0.00049 -0.00109 -0.00523
Ti6 0.00297 0.00616 -0.00571
Ge1 -0.00040 0.00084 -0.04154
Ge2 0.00677 0.02260 0.00769
Ge3 0.00862 -0.02288 0.00631
Ge4 -0.00090 0.00281 -0.00504
Sr1 0.01243 -0.00009 -0.00730
Sr2 0.00137 -0.00143 0.00181
Sr3 -0.00496 0.00658 -0.00077
Sr4 -0.03580 -0.00161 0.10113
Sr5 -0.00461 -0.00552 -0.00095
Sr6 0.00219 0.00141 -0.00607
Sr7 0.01243 0.00076 -0.00614
Sr8 0.00305 -0.00050 -0.00498
Sr9 -0.00487 -0.00637 -0.00213
Sr10 -0.00367 0.00068 -0.00315
Sr11 -0.00611 0.00460 -0.00116
Sr12 0.00208 -0.00018 0.00186
Ru1 0.00133 -0.00374 -0.00429
Ru2 0.00000 -0.00251 0.01746

Sr6 moved by 0.00751 -0.01298 0.00000
O1 0.00457 -0.00865 0.00240
O2 0.00822 0.00153 -0.00356
O3 0.00456 0.00171 -0.00122
O4 0.00113 0.00269 -0.00113
O5 0.00392 0.00191 -0.00206
O6 0.00358 -0.00417 -0.00122
O7 0.00055 -0.00214 -0.00003
O8 0.00061 -0.00352 0.00202
O9 0.00124 0.00043 0.00203
O10 0.00412 -0.00761 0.00722
O11 -0.00614 0.00370 0.00331
O12 -0.00157 0.00556 0.00269
O13 -0.00157 0.00553 -0.00343
O14 0.00239 0.00222 -0.00267
O15 0.00053 -0.00187 0.00076
O16 0.00368 -0.00668 0.00828
O17 0.00363 -0.00754 -0.00394
O18 0.00318 -0.00905 -0.00506
O19 0.00013 0.00181 -0.00326
O20 -0.00163 0.00118 0.00014
O21 0.00055 0.00367 0.00129
O22 -0.00099 0.00354 -0.00281
O23 -0.00857 0.00220 0.00483
O24 -0.00344 -0.00342 -0.00298
O25 0.00211 -0.01046 0.00298
O26 -0.00638 -0.00378 0.00153
O27 -0.00646 -0.00307 -0.00221
O28 -0.00317 0.00021 -0.00237
O29 0.00346 -0.00035 -0.00155
O30 0.00162 0.00676 0.00409
O31 -0.00583 0.01057 -0.00177
O32 0.00361 0.00216 -0.00042
O33 -0.00588 -0.00183 -0.00166
O34 -0.00401 0.00342 -0.00463
O35 0.00565 -0.00635 -0.00352
O36 -0.00107 0.00020 0.00081
Ti1 -0.02887 -0.01172 0.01451
Ti2 -0.01117 0.01553 -0.00255
Ti3 -0.00218 -0.00631 0.00442
Ti4 0.00547 -0.00600 -0.00041
Ti5 0.02320 0.01887 0.00990
Ti6 0.02443 -0.03818 -0.02175
Ge1 0.01957 -0.03132 -0.01626
Ge2 -0.00803 0.01474 -0.00004
Ge3 0.00492 -0.00217 -0.00002
Ge4 0.01800 0.01254 0.00802
Sr1 -0.00549 -0.00307 -0.00550
Sr2 0.00003 -0.00232 -0.00106
Sr3 0.00563 0.00550 -0.00530
Sr4 0.00089 -0.00144 0.00062
Sr5 -0.00642 -0.00246 -0.00513
Sr6 -0.05134 0.09518 -0.00008
Sr7 0.00488 -0.00923 0.00981
Sr8 0.00436 -0.00410 0.00083
Sr9 0.00503 0.00332 -0.00558
Sr10 0.00191 -0.00415 0.00062
Sr11 0.00375 -0.00990 0.00989
Sr12 0.00139 0.00006 0.00231
Ru1 -0.01797 -0.00869 0.00785
Ru2 0.00167 -0.00516 0.00195

Sr6 moved by -0.00751 0.01298 0.00000
O1 -0.00734 0.01008 -0.00299
O2 -0.00467 -0.00542 0.00057
O3 -0.00798 -0.00963 -0.00541
O4 0.00050 -0.00216 0.00061
O5 -0.00462 0.00048 0.00168
O6 -0.00349 0.00742 0.00259
O7 0.00049 0.00039 0.00039
O8 0.00074 0.00468 -0.00205
O9 -0.00216 0.00192 -0.00042
O10 -0.00535 0.00879 -0.00958
O11 0.00076 -0.00258 -0.00145
O12 -0.00098 -0.00530 -0.00308
O13 -0.00187 0.00239 -0.00320
O14 0.00103 0.00074 -0.00027
O15 -0.00327 0.00040 -0.00135
O16 -0.00355 0.00510 -0.00638
O17 -0.00180 0.00614 0.00437
O18 -0.00531 0.00371 0.00161
O19 0.00166 0.00042 0.00077
O20 -0.00142 -0.00019 0.00132
O21 0.00145 -0.00040 0.00173
O22 -0.00154 -0.00379 0.00237
O23 0.00325 -0.00331 -0.00305
O24 0.00204 0.00192 0.00091
O25 -0.00294 0.00804 -0.00132
O26 0.00774 0.00263 -0.00156
O27 0.00820 0.00430 0.00258
O28 0.00324 -0.00339 0.00380
O29 -0.00415 -0.00205 0.00116
O30 0.00001 -0.00731 -0.00464
O31 0.00782 -0.01382 0.00478
O32 -0.00682 -0.00216 0.00191
O33 0.00705 0.00012 -0.00080
O34 0.00192 0.00179 0.00113
O35 -0.00405 0.00774 0.00376
O36 0.00138 0.00173 0.00085
Ti1 0.02830 0.01645 -0.00716
Ti2 0.00955 -0.01897 0.00117
Ti3 0.00186 0.00174 0.00279
Ti4 -0.00075 -0.00001 -0.00226
Ti5 -0.02479 -0.01507 -0.01144
Ti6 -0.02013 0.04490 0.01961
Ge1 -0.01702 0.03250 0.01437
Ge2 0.00701 -0.01332 0.00088
Ge3 -0.00271 0.00043 -0.00145
Ge4 -0.01903 -0.01427 -0.00705
Sr1 0.00596 0.00284 0.00464
Sr2 -0.00052 0.00061 0.00187
Sr3 -0.00573 -0.00401 0.00413
Sr4 0.00114 0.00126 0.00166
Sr5 0.00697 0.00270 0.00427
Sr6 0.05177 -0.09381 0.00017
Sr7 -0.00676 0.01090 -0.00899
Sr8 -0.00237 0.00428 0.00148
Sr9 -0.00517 -0.00482 0.00438
Sr10 -0.00236 0.00587 0.00018
Sr11 -0.00573 0.00822 -0.00943
Sr12 -0.00107 -0.00153 -0.00209
Ru1 0.02266 0.01035 -0.00458
Ru2 0.00292 0.00336 0.00139

Sr6 moved by 0.00751 0.01298 0.00000
O1 -0.00693 0.00243 -0.00077
O2 0.00602 -0.00565 -0.00202
O3 -0.00986 -0.01749 -0.00749
O4 0.00193 -0.00575 0.00274
O5 -0.00543 -0.00106 0.00193
O6 0.00342 0.00721 0.00489
O7 0.00105 0.00127 -0.00031
O8 0.00128 0.00454 0.00100
O9 -0.00083 0.00129 -0.00061
O10 0.00298 0.00775 -0.00501
O11 -0.00135 -0.00007 0.00140
O12 -0.00095 -0.00431 -0.00345
O13 -0.00227 0.00252 -0.00384
O14 0.00068 0.00034 -0.00118
O15 -0.00215 -0.00133 -0.00233
O16 0.00429 0.00543 -0.00271
O17 0.00361 0.00598 -0.00387
O18 0.00215 0.00314 0.00523
O19 0.00294 0.00172 0.00027
O20 -0.00259 -0.00003 0.00124
O21 0.00174 0.00080 0.00241
O22 -0.00075 -0.00738 0.00380
O23 0.00069 -0.00129 -0.00042
O24 -0.00356 -0.00216 -0.00348
O25 -0.00392 0.00276 -0.00087
O26 -0.00632 0.00264 0.00166
O27 0.00600 0.01045 0.00302
O28 -0.00238 0.00109 -0.00098
O29 -0.00728 -0.00452 0.00430
O30 0.00155 -0.00343 -0.00264
O31 0.00719 -0.00613 0.00318
O32 0.00257 0.00013 0.00001
O33 0.00610 0.00814 0.00143
O34 -0.00251 0.00363 -0.00200
O35 0.00482 0.00757 -0.00367
O36 -0.00339 -0.00019 -0.00209
Ti1 0.02630 0.04685 -0.01808
Ti2 -0.00914 -0.01807 0.00077
Ti3 0.00443 0.00074 0.00425
Ti4 0.00152 0.00169 -0.00299
Ti5 0.02286 -0.01538 0.00952
Ti6 -0.02304 0.01476 0.00846
Ge1 -0.01926 0.01055 0.00674
Ge2 -0.00826 -0.01288 0.00032
Ge3 0.00005 0.00284 -0.00112
Ge4 0.01856 -0.01387 0.00841
Sr1 0.00571 0.00941 0.00960
Sr2 -0.00045 0.00027 -0.00058
Sr3 0.00554 -0.00400 -0.00527
Sr4 0.00103 0.00135 -0.00053
Sr5 0.00586 0.00982 0.00910
Sr6 -0.05510 -0.09578 0.00133
Sr7 -0.00776 0.00367 -0.00440
Sr8 0.00308 0.00486 0.00135
Sr9 0.00442 -0.00458 -0.00521
Sr10 0.00274 0.00516 0.00060
Sr11 -0.00621 0.00154 -0.00436
Sr12 0.00142 -0.00154 0.00240
Ru1 0.02105 0.03264 -0.01094
Ru2 0.00608 -0.00005 0.00180

Sr6 moved by -0.00751 -0.01298 0.00000
O1 0.00343 -0.00158 0.00021
O2 -0.00275 0.00177 -0.00089
O3 0.00642 0.00959 0.00089
O4 -0.00025 0.00622 -0.00321
O5 0.00469 0.00343 -0.00229
O6 -0.00315 -0.00376 -0.00374
O7 -0.00002 -0.00302 0.00068
O8 0.00007 -0.00338 -0.00103
O9 -0.00009 0.00106 0.00222
O10 -0.00440 -0.00636 0.00283
O11 -0.00397 0.00117 0.00039
O12 -0.00162 0.00455 0.00305
O13 -0.00119 0.00541 -0.00278
O14 0.00274 0.00262 -0.00178
O15 -0.00058 -0.00012 0.00175
O16 -0.00397 -0.00724 0.00445
O17 -0.00178 -0.00727 0.00429
O18 -0.00447 -0.00871 -0.00851
O19 -0.00115 0.00050 -0.00277
O20 -0.00045 0.00101 0.00025
O21 0.00026 0.00248 0.00061
O22 -0.00182 0.00716 -0.00426
O23 -0.00606 0.00019 0.00225
O24 0.00213 0.00067 0.00141
O25 0.00377 -0.00463 0.00248
O26 0.00768 -0.00380 -0.00168
O27 -0.00489 -0.00868 -0.00261
O28 0.00251 -0.00426 0.00243
O29 0.00662 0.00215 -0.00475
O30 0.00012 0.00293 0.00212
O31 -0.00522 0.00288 -0.00017
O32 -0.00556 -0.00008 0.00143
O33 -0.00436 -0.01034 -0.00392
O34 0.00038 0.00159 -0.00155
O35 -0.00323 -0.00628 0.00393
O36 0.00374 0.00212 0.00380
Ti1 -0.02702 -0.04301 0.02587
Ti2 0.00754 0.01452 -0.00213
Ti3 -0.00470 -0.00535 0.00296
Ti4 0.00312 -0.00771 0.00030
Ti5 -0.02445 0.01861 -0.01106
Ti6 0.02751 -0.00888 -0.01101
Ge1 0.02168 -0.00870 -0.00829
Ge2 0.00723 0.01442 0.00052
Ge3 0.00221 -0.00459 -0.00034
Ge4 -0.01959 0.01262 -0.00744
Sr1 -0.00525 -0.00979 -0.01064
Sr2 -0.00005 -0.00199 0.00135
Sr3 -0.00563 0.00561 0.00409
Sr4 0.00100 -0.00153 0.00284
Sr5 -0.00530 -0.00944 -0.00978
Sr6 0.05571 0.09766 -0.00132
Sr7 0.00587 -0.00186 0.00504
Sr8 -0.00101 -0.00470 0.00095
Sr9 -0.00457 0.00299 0.00402
Sr10 -0.00328 -0.00345 0.00020
Sr11 0.00426 -0.00336 0.00500
Sr12 -0.00109 0.00008 -0.00218
Ru1 -0.01625 -0.03041 0.01391
Ru2 -0.00153 -0.00174 0.00152

Sr6 moved by -0.00503 0.00000 0.01413
O1 -0.00018 0.00111 0.00890
O2 -0.00419 -0.00119 0.00923
O3 0.00163 0.00330 0.00243
O4 0.00013 0.00362 -0.00170
O5 0.00171 0.00220 -0.00101
O6 0.00382 0.01153 0.00287
O7 -0.00119 0.00267 -0.00593
O8 0.00790 0.00113 -0.01155
O9 -0.00315 -0.00286 -0.00643
O10 -0.00025 -0.00314 -0.00209
O11 0.00088 -0.00116 -0.00016
O12 -0.00169 -0.00327 -0.00033
O13 -0.00204 0.00379 -0.00509
O14 0.00123 0.00174 -0.00308
O15 -0.00312 -0.00288 -0.00623
O16 0.00174 -0.00752 0.00189
O17 -0.01038 -0.00056 0.00439
O18 0.00077 0.00455 0.00113
O19 -0.00048 0.00322 -0.00711
O20 -0.00078 0.00056 -0.00124
O21 0.00074 0.00196 -0.00060
O22 -0.00154 0.00334 -0.00078
O23 0.00026 -0.00179 -0.00087
O24 -0.00122 -0.00071 -0.00048
O25 0.00060 -0.00245 0.00915
O26 0.00355 -0.00046 0.00147
O27 0.00229 0.00110 0.00935
O28 -0.00064 -0.00096 0.00117
O29 0.00358 0.00079 -0.00133
O30 -0.00093 -0.00532 -0.00190
O31 0.00190 -0.00548 0.00461
O32 -0.00747 -0.00219 0.01024
O33 0.00241 -0.00182 0.00736
O34 -0.00230 0.00384 -0.00100
O35 -0.00692 0.00103 0.00417
O36 -0.00085 -0.00005 0.00168
Ti1 -0.01232 -0.02890 -0.00637
Ti2 0.00167 -0.00447 0.04791
Ti3 0.00022 -0.00001 0.00880
Ti4 0.00256 -0.00584 0.00457
Ti5 0.00395 0.00198 -0.01952
Ti6 -0.00599 0.03110 -0.00924
Ge1 -0.00643 0.02244 -0.00783
Ge2 0.00230 0.00050 0.04146
Ge3 0.00145 -0.00368 0.00466
Ge4 0.00384 -0.00071 -0.01452
Sr1 0.00510 0.00597 0.00031
Sr2 -0.00218 -0.00075 0.00625
Sr3 -0.01305 0.00064 0.00692
Sr4 -0.00102 0.00035 0.00732
Sr5 0.00518 0.00588 0.00082
Sr6 0.03715 0.00233 -0.10175
Sr7 0.00398 -0.00449 0.00180
Sr8 -0.00105 0.00012 -0.00065
Sr9 -0.01181 -0.00114 0.00520
Sr10 -0.00168 0.00089 -0.00139
Sr11 0.00333 -0.00646 0.00060
Sr12 0.00355 -0.00078 0.00413
Ru1 -0.00751 -0.02442 -0.00770
Ru2 0.00299 0.00174 0.00702

Sr6 moved by 0.00503 0.00000 -0.01413
O1 -0.00266 0.00028 -0.00943
O2 0.00760 -0.00179 -0.01217
O3 -0.00507 -0.01126 -0.00909
O4 0.00150 -0.00310 0.00115
O5 -0.00238 0.00017 0.00059
O6 -0.00357 -0.00817 -0.00216
O7 0.00226 -0.00446 0.00634
O8 -0.00655 0.00002 0.01151
O9 0.00227 0.00528 0.00809
O10 -0.00092 0.00431 -0.00086
O11 -0.00626 0.00230 0.00196
O12 -0.00086 0.00353 -0.00011
O13 -0.00138 0.00412 -0.00155
O14 0.00220 0.00121 0.00013
O15 0.00034 0.00139 0.00560
O16 -0.00168 0.00595 0.00065
O17 0.01218 -0.00079 -0.00360
O18 -0.00315 -0.01013 -0.00377
O19 0.00223 -0.00095 0.00457
O20 -0.00227 0.00044 0.00270
O21 0.00126 0.00132 0.00363
O22 -0.00101 -0.00357 0.00038
O23 -0.00561 0.00066 0.00272
O24 -0.00018 -0.00079 -0.00156
O25 -0.00140 0.00012 -0.00756
O26 -0.00221 -0.00069 -0.00149
O27 -0.00113 0.00063 -0.00901
O28 0.00072 -0.00219 0.00030
O29 -0.00426 -0.00316 0.00097
O30 0.00260 0.00480 0.00142
O31 0.00010 0.00220 -0.00158
O32 0.00443 0.00122 -0.00876
O33 -0.00072 -0.00033 -0.00979
O34 0.00020 0.00135 -0.00254
O35 0.00851 0.00030 -0.00430
O36 0.00118 0.00199 -0.00002
Ti1 0.01200 0.03330 0.01330
Ti2 -0.00346 0.00098 -0.05039
Ti3 -0.00051 -0.00454 -0.00154
Ti4 0.00215 -0.00022 -0.00722
Ti5 -0.00575 0.00151 0.01770
Ti6 0.01064 -0.02492 0.00630
Ge1 0.00868 -0.02084 0.00660
Ge2 -0.00316 0.00099 -0.03968
Ge3 0.00077 0.00197 -0.00616
Ge4 -0.00470 -0.00077 0.01573
Sr1 -0.00462 -0.00627 -0.00111
Sr2 0.00169 -0.00091 -0.00546
Sr3 0.01272 0.00090 -0.00807
Sr4 0.00306 -0.00058 -0.00502
Sr5 -0.00464 -0.00559 -0.00173
Sr6 -0.03665 -0.00073 0.10205
Sr7 -0.00588 0.00625 -0.00122
Sr8 0.00310 0.00008 0.00296
Sr9 0.01189 -0.00041 -0.00643
Sr10 0.00119 0.00080 0.00219
Sr11 -0.00528 0.00470 0.00010
Sr12 -0.00324 -0.00068 -0.00391
Ru1 0.01211 0.02639 0.01129
Ru2 0.00157 -0.00356 -0.00371

Sr7 moved by 0.00751 -0.01298 0.00000
O1 -0.00430 0.00227 -0.00313
O2 0.00465 -0.00828 -0.00578
O3 -0.00431 -0.00692 -0.00522
O4 0.00072 -0.00065 -0.00100
O5 -0.00147 0.00172 0.00030
O6 -0.00065 0.00264 -0.00016
O7 0.00110 0.00292 -0.00295
O8 -0.00341 0.00377 0.00246
O9 -0.00266 -0.00160 -0.00179
O10 -0.00181 0.00188 -0.00354
O11 -0.00283 -0.00351 0.00261
O12 0.00043 -0.00078 0.00101
O13 -0.00471 0.00439 -0.00492
O14 0.00267 0.00204 -0.00078
O15 -0.00185 0.00445 0.00265
O16 -0.00690 0.01056 -0.00221
O17 0.00742 0.00317 -0.00184
O18 -0.00645 -0.00740 -0.00438
O19 0.00442 -0.00548 0.00861
O20 0.00189 -0.00564 0.00012
O21 0.00464 -0.00589 -0.00257
O22 0.00409 -0.01055 0.00257
O23 0.00206 0.00383 0.00019
O24 0.00588 0.00353 0.00075
O25 0.00031 0.00222 -0.00199
O26 0.00433 0.00027 -0.00127
O27 0.00487 -0.00547 -0.00296
O28 0.00725 -0.01042 0.00383
O29 -0.00631 -0.00331 0.00121
O30 -0.00396 -0.00305 -0.00168
O31 0.00407 -0.00787 0.00840
O32 -0.00788 0.00229 0.00514
O33 0.00172 0.00571 0.00280
O34 -0.00044 0.00356 -0.00098
O35 0.00055 0.00180 -0.00011
O36 0.00092 -0.00061 0.00089
Ti1 0.02633 0.02071 0.01527
Ti2 0.00350 -0.00397 0.00136
Ti3 -0.00026 -0.00601 0.00249
Ti4 -0.00628 0.01495 -0.00283
Ti5 -0.02695 -0.00983 0.00894
Ti6 0.02660 -0.03700 -0.02210
Ge1 -0.00622 0.01437 -0.00062
Ge2 0.01730 -0.03037 -0.01440
Ge3 -0.01963 -0.00994 0.00660
Ge4 -0.00195 -0.00501 0.00036
Sr1 0.00104 0.00055 0.00195
Sr2 0.00521 -0.00994 0.01055
Sr3 0.00227 -0.00442 -0.00088
Sr4 0.00619 0.00385 -0.00419
Sr5 0.00345 -0.00401 -0.00043
Sr6 0.00594 -0.00929 0.00964
Sr7 -0.05745 0.09203 -0.00161
Sr8 -0.00599 -0.00275 -0.00364
Sr9 0.00004 -0.00228 -0.00119
Sr10 0.00515 0.00545 -0.00413
Sr11 -0.00087 -0.00204 -0.00131
Sr12 -0.00579 -0.00363 -0.00484
Ru1 0.00599 0.00041 0.00211
Ru2 0.01830 0.01261 0.00851

Sr7 moved by -0.00751 0.01298 0.00000
O1 0.00156 -0.00076 0.00253
O2 -0.00135 0.00538 0.00276
O3 0.00085 -0.00102 -0.00143
O4 0.00094 0.00115 0.00051
O5 0.00078 0.00065 -0.00071
O6 0.00073 0.00050 0.00158
O7 -0.00004 -0.00469 0.00331
O8 0.00476 -0.00262 -0.00250
O9 0.00176 0.00397 0.00342
O10 0.00037 -0.00034 0.00144
O11 -0.00254 0.00463 -0.00078
O12 -0.00298 0.00101 -0.00144
O13 0.00129 0.00351 -0.00170
O14 0.00073 0.00089 -0.00216
O15 -0.00091 -0.00595 -0.00330
O16 0.00725 -0.01252 0.00390
O17 -0.00583 -0.00357 0.00223
O18 0.00351 0.00284 0.00088
O19 -0.00281 0.00803 -0.01090
O20 -0.00484 0.00662 0.00147
O21 -0.00265 0.00906 0.00568
O22 -0.00670 0.01032 -0.00301
O23 -0.00725 -0.00577 0.00157
O24 -0.00728 -0.00503 -0.00281
O25 -0.00124 -0.00460 0.00363
O26 -0.00300 -0.00140 0.00126
O27 -0.00380 0.00739 0.00330
O28 -0.00715 0.00731 -0.00239
O29 0.00563 0.00094 -0.00160
O30 0.00631 0.00195 0.00110
O31 -0.00187 0.00423 -0.00560
O32 0.00481 -0.00328 -0.00364
O33 0.00008 -0.00793 -0.00528
O34 -0.00165 0.00163 -0.00255
O35 0.00117 -0.00045 0.00048
O36 -0.00058 0.00257 0.00081
Ti1 -0.02665 -0.01646 -0.00814
Ti2 -0.00508 0.00044 -0.00297
Ti3 -0.00002 0.00148 0.00475
Ti4 0.01102 -0.02107 -0.00011
Ti5 0.02559 0.01318 -0.01071
Ti6 -0.02153 0.04240 0.01893
Ge1 0.00843 -0.01260 -0.00064
Ge2 -0.01864 0.03237 0.01585
Ge3 0.02166 0.00835 -0.00798
Ge4 0.00088 0.00350 0.00069
Sr1 -0.00054 -0.00084 -0.00280
Sr2 -0.00564 0.00816 -0.00957
Sr3 -0.00243 0.00593 -0.00032
Sr4 -0.00413 -0.00410 0.00650
Sr5 -0.00290 0.00432 -0.00043
Sr6 -0.00568 0.01085 -0.00960
Sr7 0.05559 -0.09017 0.00247
Sr8 0.00799 0.00300 0.00593
Sr9 -0.00015 0.00072 0.00001
Sr10 -0.00566 -0.00370 0.00491
Sr11 -0.00106 0.00029 0.00194
Sr12 0.00613 0.00212 0.00507
Ru1 -0.00140 0.00144 0.00123
Ru2 -0.01383 -0.01422 -0.00516

Sr7 moved by 0.00751 0.01298 0.00000
O1 -0.00400 0.00307 -0.00196
O2 0.00433 0.00517 -0.00537
O3 -0.00473 -0.00552 -0.00618
O4 0.00238 0.00116 0.00076
O5 -0.00010 0.00063 -0.00128
O6 0.00031 0.00043 0.00103
O7 0.00006 -0.00601 0.00315
O8 0.00192 -0.00004 0.00049
O9 -0.00279 0.00027 -0.00126
O10 0.00111 0.00147 0.00019
O11 -0.00252 0.00463 0.00264
O12 -0.00235 -0.00089 -0.00267
O13 -0.00490 0.00752 -0.00625
O14 -0.00234 -0.00156 0.00105
O15 -0.00087 -0.00443 -0.00344
O16 0.00646 -0.00501 0.00241
O17 0.00466 -0.00341 -0.00017
O18 0.00415 0.00723 0.00108
O19 0.00466 0.00792 -0.00572
O20 0.00265 0.00678 -0.00126
O21 0.00518 0.00949 0.01040
O22 -0.00782 0.00423 -0.00256
O23 0.00349 -0.00577 -0.00103
O24 -0.00773 -0.01200 -0.00418
O25 -0.00006 -0.00785 0.00513
O26 -0.00510 -0.00303 0.00318
O27 0.00341 0.00691 0.00600
O28 -0.00773 0.00430 -0.00311
O29 -0.00850 0.00121 0.00224
O30 0.00766 0.00761 0.00231
O31 0.00540 0.00462 -0.00203
O32 0.00210 -0.00116 -0.00082
O33 0.00109 -0.00448 -0.00385
O34 -0.00178 0.00113 -0.00246
O35 0.00096 -0.00009 -0.00054
O36 -0.00006 0.00200 0.00040
Ti1 0.02596 -0.01555 0.01368
Ti2 -0.00128 0.00250 -0.00122
Ti3 0.00407 -0.00046 0.00610
Ti4 -0.00751 -0.02084 -0.00225
Ti5 0.02386 0.03968 -0.01905
Ti6 -0.02428 0.01475 0.00870
Ge1 -0.00619 -0.01244 -0.00093
Ge2 -0.02070 0.00994 0.00767
Ge3 0.01965 0.03046 -0.01617
Ge4 0.00332 0.00054 0.00144
Sr1 0.00134 -0.00055 0.00186
Sr2 -0.00655 0.00186 -0.00489
Sr3 0.00283 0.00520 -0.00066
Sr4 0.00641 -0.00386 -0.00388
Sr5 0.00231 0.00502 -0.00069
Sr6 -0.00667 0.00347 -0.00463
Sr7 -0.05666 -0.08979 0.00032
Sr8 0.00697 0.01015 0.01097
Sr9 -0.00014 0.00051 -0.00213
Sr10 0.00488 -0.00344 -0.00373
Sr11 -0.00099 0.00036 -0.00024
Sr12 0.00565 0.00795 0.00956
Ru1 0.00146 0.00480 0.00174
Ru2 0.02362 -0.01676 0.01201

Sr7 moved by -0.00751 -0.01298 0.00000
O1 0.00123 -0.00159 0.00135
O2 -0.00102 -0.00818 0.00235
O3 0.00131 -0.00243 -0.00046
O4 -0.00072 -0.00067 -0.00125
O5 -0.00057 0.00174 0.00088
O6 -0.00024 0.00271 0.00041
O7 0.00097 0.00426 -0.00280
O8 -0.00062 0.00121 -0.00048
O9 0.00187 0.00214 0.00288
O10 -0.00253 0.00005 -0.00227
O11 -0.00285 -0.00351 -0.00081
O12 -0.00022 0.00109 0.00221
O13 0.00148 0.00040 -0.00040
O14 0.00579 0.00451 -0.00405
O15 -0.00186 0.00294 0.00280
O16 -0.00611 0.00305 -0.00072
O17 -0.00281 0.00301 0.00049
O18 -0.00629 -0.01242 -0.00462
O19 -0.00287 -0.00557 0.00329
O20 -0.00559 -0.00575 0.00282
O21 -0.00338 -0.00654 -0.00709
O22 0.00449 -0.00506 0.00216
O23 -0.00897 0.00380 0.00287
O24 0.00633 0.01053 0.00211
O25 -0.00083 0.00544 -0.00346
O26 0.00640 0.00189 -0.00316
O27 -0.00216 -0.00475 -0.00586
O28 0.00837 -0.00690 0.00450
O29 0.00781 -0.00360 -0.00264
O30 -0.00598 -0.00818 -0.00282
O31 -0.00338 -0.00805 0.00497
O32 -0.00512 0.00014 0.00226
O33 0.00066 0.00223 0.00134
O34 -0.00033 0.00406 -0.00107
O35 0.00074 0.00144 0.00090
O36 0.00040 -0.00003 0.00131
Ti1 -0.02624 0.02041 -0.00655
Ti2 -0.00026 -0.00601 -0.00041
Ti3 -0.00439 -0.00406 0.00116
Ti4 0.01223 0.01486 -0.00068
Ti5 -0.02507 -0.03558 0.01693
Ti6 0.02919 -0.00855 -0.01148
Ge1 0.00839 0.01411 -0.00033
Ge2 0.01946 -0.00857 -0.00652
Ge3 -0.01774 -0.03273 0.01511
Ge4 -0.00434 -0.00206 -0.00039
Sr1 -0.00084 0.00027 -0.00271
Sr2 0.00610 -0.00350 0.00570
Sr3 -0.00291 -0.00368 -0.00053
Sr4 -0.00435 0.00371 0.00619
Sr5 -0.00183 -0.00471 -0.00018
Sr6 0.00694 -0.00205 0.00484
Sr7 0.05479 0.09149 0.00046
Sr8 -0.00499 -0.01006 -0.00885
Sr9 0.00002 -0.00207 0.00093
Sr10 -0.00539 0.00508 0.00452
Sr11 -0.00094 -0.00211 0.00090
Sr12 -0.00528 -0.00932 -0.00916
Ru1 0.00308 -0.00296 0.00159
Ru2 -0.01905 0.01470 -0.00858

Sr7 moved by -0.00503 0.00000 0.01413
O1 -0.00204 0.00052 0.00044
O2 -0.00970 -0.00139 0.00311
O3 -0.00240 -0.00422 -0.00261
O4 -0.00243 0.00485 -0.00774
O5 0.00032 0.00110 -0.00188
O6 -0.00019 0.00183 -0.00093
O7 -0.00003 0.00285 0.00002
O8 0.00452 -0.00108 -0.00115
O9 0.00050 0.00255 0.00227
O10 -0.00196 0.00272 -0.00658
O11 0.00468 0.00066 -0.01128
O12 -0.00240 -0.00180 -0.00582
O13 -0.00166 0.00324 -0.00182
O14 0.00575 0.00329 -0.00273
O15 -0.00185 -0.00428 -0.00033
O16 0.00123 -0.00474 0.00409
O17 -0.00497 -0.00058 0.01057
O18 -0.00042 -0.00202 0.00762
O19 0.00180 -0.00500 -0.00387
O20 -0.01034 0.00056 0.00495
O21 0.00152 0.00685 0.00096
O22 -0.00024 -0.00033 0.00916
O23 -0.00873 -0.00045 0.01146
O24 0.00026 0.00282 0.00215
O25 -0.00201 0.00377 -0.00086
O26 0.00370 0.00036 -0.00162
O27 0.00262 0.00787 0.00203
O28 0.00319 -0.00296 0.01008
O29 -0.00106 -0.00124 0.00311
O30 0.00298 -0.00087 0.00745
O31 0.00302 -0.00856 0.00184
O32 0.00231 -0.00209 -0.00088
O33 0.00042 -0.00453 -0.00213
O34 -0.00113 0.00186 -0.00357
O35 0.00026 0.00037 -0.00127
O36 -0.00212 -0.00258 -0.00587
Ti1 0.00654 0.00223 -0.01663
Ti2 -0.00103 -0.00477 0.00359
Ti3 -0.00093 0.00057 0.00845
Ti4 0.00784 -0.00395 0.05144
Ti5 -0.01047 -0.02468 -0.00972
Ti6 -0.00768 0.02968 -0.00918
Ge1 0.00333 0.00038 0.03967
Ge2 -0.00780 0.02212 -0.00671
Ge3 -0.00656 -0.02310 -0.00811
Ge4 0.00003 0.00267 0.00588
Sr1 0.00374 -0.00020 0.00309
Sr2 0.00489 -0.00694 0.00074
Sr3 -0.00158 0.00141 -0.00226
Sr4 -0.01240 0.00003 0.00760
Sr5 -0.00167 -0.00036 -0.00203
Sr6 0.00487 -0.00451 0.00158
Sr7 0.03452 0.00183 -0.10084
Sr8 0.00619 0.00563 0.00264
Sr9 -0.00219 -0.00008 0.00555
Sr10 -0.01263 0.00064 0.00749
Sr11 -0.00305 -0.00150 0.00675
Sr12 0.00502 0.00515 0.00052
Ru1 0.00302 -0.00201 0.00685
Ru2 0.00457 0.00043 -0.01483

Sr7 moved by 0.00503 0.00000 -0.01413
O1 -0.00073 0.00098 -0.00108
O2 0.01302 -0.00156 -0.00651
O3 -0.00104 -0.00371 -0.00407
O4 0.00404 -0.00429 0.00719
O5 -0.00099 0.00129 0.00149
O6 0.00024 0.00130 0.00237
O7 0.00107 -0.00459 0.00038
O8 -0.00316 0.00221 0.00116
O9 -0.00138 -0.00014 -0.00060
O10 0.00057 -0.00123 0.00453
O11 -0.01005 0.00046 0.01311
O12 -0.00012 0.00206 0.00542
O13 -0.00171 0.00465 -0.00479
O14 -0.00229 -0.00032 -0.00021
O15 -0.00090 0.00277 -0.00026
O16 -0.00090 0.00282 -0.00241
O17 0.00670 -0.00073 -0.01022
O18 -0.00181 -0.00311 -0.01110
O19 -0.00022 0.00747 0.00206
O20 0.00741 0.00046 -0.00300
O21 0.00022 -0.00387 0.00290
O22 -0.00244 0.00003 -0.00953
O23 0.00341 -0.00071 -0.00965
O24 -0.00169 -0.00434 -0.00423
O25 0.00110 -0.00616 0.00246
O26 -0.00237 -0.00153 0.00158
O27 -0.00129 -0.00571 -0.00253
O28 -0.00305 -0.00013 -0.00869
O29 0.00035 -0.00115 -0.00347
O30 -0.00124 0.00027 -0.00805
O31 -0.00077 0.00493 0.00035
O32 -0.00534 0.00110 0.00229
O33 0.00136 0.00230 -0.00041
O34 -0.00097 0.00333 0.00004
O35 0.00144 0.00098 0.00162
O36 0.00243 0.00450 0.00753
Ti1 -0.00658 0.00233 0.02406
Ti2 -0.00057 0.00128 -0.00525
Ti3 0.00060 -0.00513 -0.00124
Ti4 -0.00293 -0.00210 -0.05319
Ti5 0.00891 0.02833 0.00836
Ti6 0.01239 -0.02378 0.00681
Ge1 -0.00129 0.00135 -0.04187
Ge2 0.00674 -0.02053 0.00753
Ge3 0.00876 0.02126 0.00640
Ge4 -0.00105 -0.00414 -0.00479
Sr1 -0.00322 -0.00008 -0.00395
Sr2 -0.00535 0.00524 -0.00001
Sr3 0.00146 0.00014 0.00106
Sr4 0.01422 -0.00023 -0.00526
Sr5 0.00219 0.00064 0.00116
Sr6 -0.00459 0.00597 -0.00130
Sr7 -0.03659 0.00000 0.10140
Sr8 -0.00418 -0.00544 -0.00027
Sr9 0.00207 -0.00144 -0.00674
Sr10 0.01235 0.00105 -0.00674
Sr11 0.00112 -0.00030 -0.00611
Sr12 -0.00468 -0.00660 -0.00036
Ru1 0.00155 0.00383 -0.00347
Ru2 -0.00024 -0.00223 0.01802

Ru1 moved by 0.00751 -0.01298 0.00000
O1 -0.00078 0.00999 -0.00098
O2 0.01211 0.00275 -0.00511
O3 -0.00435 -0.07105 -0.03168
O4 0.06013 -0.09107 0.04503
O5 0.05784 -0.03965 -0.01624
O6 -0.00088 -0.06265 -0.02720
O7 0.00489 -0.00585 0.00664
O8 -0.00352 0.00447 0.00891
O9 0.00491 0.00955 0.00659
O10 0.00002 0.01048 -0.00176
O11 -0.01352 0.00626 0.00372
O12 -0.00801 -0.00514 -0.00298
O13 -0.00078 -0.00069 0.00124
O14 -0.00362 -0.00235 0.00203
O15 -0.00235 0.00233 0.00546
O16 0.00179 -0.00631 0.00668
O17 0.00722 0.00387 -0.00779
O18 0.00327 0.00474 0.00290
O19 -0.00533 0.01473 -0.00898
O20 0.00343 0.00443 -0.00781
O21 -0.00698 -0.00291 -0.00855
O22 0.00271 -0.00510 0.00590
O23 -0.00824 -0.00403 0.00435
O24 -0.00864 -0.00515 -0.01119
O25 0.05989 -0.09596 0.05032
O26 -0.01019 0.00525 0.00247
O27 0.00132 0.01792 0.00247
O28 -0.00624 0.01076 -0.00672
O29 -0.00237 0.00187 0.00696
O30 0.00003 0.00370 0.00674
O31 -0.00293 0.00036 0.00095
O32 0.05634 -0.04042 -0.01343
O33 -0.00575 -0.00581 -0.00383
O34 -0.00545 0.00537 -0.00288
O35 0.01111 0.00503 -0.00326
O36 0.00096 0.01790 0.00326
Ti1 -0.01918 -0.02635 -0.01957
Ti2 -0.02222 -0.03382 -0.02725
Ti3 0.02529 0.00094 -0.01380
Ti4 0.02833 -0.04826 0.03337
Ti5 0.02591 -0.04463 0.03494
Ti6 0.02678 0.00494 -0.01881
Ge1 0.00320 -0.00680 0.00141
Ge2 -0.00304 -0.00567 -0.00247
Ge3 0.00682 0.01616 0.00022
Ge4 0.00165 -0.00870 0.00271
Sr1 -0.02020 -0.01071 0.01067
Sr2 -0.00643 0.01361 -0.00270
Sr3 0.00296 -0.00113 -0.00305
Sr4 0.00421 -0.00182 -0.00150
Sr5 -0.00597 0.01439 -0.00279
Sr6 -0.01979 -0.00861 0.01122
Sr7 -0.00243 -0.00260 0.00289
Sr8 0.01655 0.01288 0.00945
Sr9 0.02072 -0.03093 -0.01576
Sr10 0.02099 -0.02954 -0.01477
Sr11 0.01558 0.01211 0.00868
Sr12 -0.00121 -0.00458 0.00241
Ru1 -0.28618 0.49666 -0.00819
Ru2 -0.00040 -0.00515 0.00041

Ru1 moved by -0.00751 0.01298 0.00000
O1 -0.00199 -0.00851 0.00033
O2 -0.00863 -0.00572 0.00210
O3 0.00264 0.06385 0.02647
O4 -0.06362 0.09984 -0.05378
O5 -0.05701 0.04273 0.01466
O6 -0.00070 0.06504 0.02713
O7 -0.00384 0.00408 -0.00623
O8 0.00485 -0.00326 -0.00889
O9 -0.00583 -0.00719 -0.00496
O10 -0.00143 -0.00894 -0.00027
O11 0.00801 -0.00515 -0.00176
O12 0.00543 0.00537 0.00261
O13 -0.00265 0.00844 -0.00770
O14 0.00716 0.00529 -0.00504
O15 -0.00044 -0.00376 -0.00601
O16 -0.00140 0.00445 -0.00511
O17 -0.00568 -0.00519 0.00823
O18 -0.00537 -0.00988 -0.00642
O19 0.00698 -0.01228 0.00638
O20 -0.00629 -0.00345 0.00918
O21 0.00898 0.00609 0.01161
O22 -0.00526 0.00485 -0.00633
O23 0.00279 0.00292 -0.00248
O24 0.00720 0.00373 0.00908
O25 -0.05600 0.08568 -0.04079
O26 0.01168 -0.00640 -0.00264
O27 -0.00035 -0.01613 -0.00219
O28 0.00643 -0.01407 0.00825
O29 0.00168 -0.00428 -0.00738
O30 0.00166 -0.00426 -0.00730
O31 0.00504 -0.00369 0.00203
O32 -0.06083 0.03861 0.01594
O33 0.00755 0.00357 0.00128
O34 0.00323 -0.00013 -0.00060
O35 -0.00944 -0.00366 0.00366
O36 -0.00055 -0.01597 -0.00148
Ti1 0.01889 0.03087 0.02687
Ti2 0.02057 0.03028 0.02549
Ti3 -0.02519 -0.00545 0.02068
Ti4 -0.02359 0.04206 -0.03601
Ti5 -0.02752 0.04819 -0.03649
Ti6 -0.02246 0.00108 0.01644
Ge1 -0.00096 0.00856 -0.00293
Ge2 0.00211 0.00703 0.00354
Ge3 -0.00460 -0.01787 -0.00170
Ge4 -0.00271 0.00718 -0.00158
Sr1 0.02092 0.01062 -0.01161
Sr2 0.00591 -0.01532 0.00336
Sr3 -0.00311 0.00265 0.00187
Sr4 -0.00214 0.00162 0.00378
Sr5 0.00652 -0.01405 0.00207
Sr6 0.01991 0.00990 -0.01091
Sr7 0.00050 0.00440 -0.00221
Sr8 -0.01424 -0.01257 -0.00698
Sr9 -0.02050 0.02879 0.01426
Sr10 -0.02180 0.03180 0.01588
Sr11 -0.01782 -0.01399 -0.00821
Sr12 0.00151 0.00308 -0.00225
Ru1 0.29091 -0.49499 0.01207
Ru2 0.00483 0.00348 0.00289

Ru1 moved by 0.00751 0.01298 0.00000
O1 -0.00057 -0.02017 0.00346
O2 -0.01591 -0.01124 0.00250
O3 0.06242 0.10428 0.06079
O4 0.00392 0.06265 -0.03156
O5 0.04694 0.03683 -0.02713
O6 0.05274 0.09358 0.04934
O7 -0.00988 0.00455 -0.01365
O8 0.01146 -0.00733 -0.01565
O9 -0.00835 -0.01414 -0.00908
O10 0.00040 -0.02060 0.00341
O11 0.00430 -0.00259 -0.00144
O12 -0.00842 -0.00397 0.00039
O13 -0.00070 0.00093 0.00106
O14 -0.00523 0.00504 0.00109
O15 0.00096 0.00625 0.00635
O16 0.00065 -0.00245 0.00336
O17 -0.00191 -0.00222 0.00520
O18 -0.00814 -0.01884 -0.01251
O19 0.00542 -0.00502 0.00135
O20 -0.00079 -0.00075 0.00371
O21 0.00350 0.00655 0.00542
O22 -0.01126 0.00488 -0.01382
O23 -0.00984 0.00306 0.00287
O24 0.00138 0.00383 0.00271
O25 0.00566 0.05931 -0.02787
O26 0.00687 -0.00351 -0.00204
O27 0.00057 -0.00764 0.00066
O28 0.00458 -0.00748 0.00363
O29 0.00796 -0.00888 -0.01525
O30 -0.00008 0.00384 0.00405
O31 -0.00533 0.00304 -0.00065
O32 0.05200 0.03645 -0.02962
O33 -0.00623 -0.00513 -0.00117
O34 -0.00711 0.00706 -0.00359
O35 -0.01738 -0.00914 0.00462
O36 0.00019 -0.00779 0.00120
Ti1 0.03377 0.06385 0.05203
Ti2 0.03618 0.06385 0.04976
Ti3 0.02513 -0.00544 -0.01564
Ti4 -0.01253 0.01813 -0.01861
Ti5 -0.01509 0.02299 -0.01857
Ti6 0.02739 0.00035 -0.01758
Ge1 0.00637 0.01053 -0.00457
Ge2 -0.00744 0.00633 0.00296
Ge3 0.00989 -0.01961 0.00471
Ge4 0.00533 0.00903 -0.00353
Sr1 0.01982 0.03362 -0.02360
Sr2 -0.00873 -0.01639 0.00209
Sr3 -0.00099 0.00547 0.00391
Sr4 -0.00055 0.00469 0.00535
Sr5 -0.00888 -0.01489 0.00156
Sr6 0.01820 0.03229 -0.02178
Sr7 0.00338 0.00177 -0.00042
Sr8 0.02250 -0.01578 0.00861
Sr9 -0.02376 0.00925 0.00619
Sr10 -0.02461 0.01093 0.00781
Sr11 0.01963 -0.01691 0.00771
Sr12 0.00470 0.00053 -0.00034
Ru1 -0.28192 -0.49261 0.00702
Ru2 -0.00260 0.00476 0.00275

Ru1 moved by -0.00751 -0.01298 0.00000
O1 -0.00222 0.02167 -0.00418
O2 0.01939 0.00827 -0.00558
O3 -0.06025 -0.10267 -0.05771
O4 -0.00371 -0.06162 0.02966
O5 -0.04631 -0.03534 0.02517
O6 -0.05766 -0.09952 -0.05710
O7 0.01092 -0.00625 0.01406
O8 -0.01007 0.00853 0.01565
O9 0.00737 0.01640 0.01065
O10 -0.00179 0.02213 -0.00537
O11 -0.00964 0.00372 0.00330
O12 0.00583 0.00421 -0.00076
O13 -0.00280 0.00698 -0.00762
O14 0.00874 -0.00209 -0.00410
O15 -0.00374 -0.00772 -0.00693
O16 -0.00028 0.00050 -0.00168
O17 0.00362 0.00093 -0.00486
O18 0.00613 0.01381 0.00907
O19 -0.00366 0.00732 -0.00388
O20 -0.00229 0.00167 -0.00216
O21 -0.00146 -0.00329 -0.00236
O22 0.00873 -0.00521 0.01341
O23 0.00440 -0.00419 -0.00099
O24 -0.00285 -0.00534 -0.00482
O25 -0.00524 -0.06228 0.03096
O26 -0.00555 0.00235 0.00198
O27 0.00047 0.00948 -0.00032
O28 -0.00444 0.00428 -0.00219
O29 -0.00873 0.00651 0.01485
O30 0.00172 -0.00441 -0.00462
O31 0.00731 -0.00628 0.00363
O32 -0.05680 -0.03644 0.03295
O33 0.00805 0.00288 -0.00140
O34 0.00501 -0.00190 0.00011
O35 0.01908 0.01051 -0.00415
O36 0.00015 0.00968 0.00054
Ti1 -0.03417 -0.05944 -0.04477
Ti2 -0.03776 -0.06736 -0.05154
Ti3 -0.02536 0.00086 0.02277
Ti4 0.01714 -0.02408 0.01576
Ti5 0.01366 -0.01963 0.01714
Ti6 -0.02271 0.00578 0.01504
Ge1 -0.00413 -0.00886 0.00312
Ge2 0.00638 -0.00489 -0.00193
Ge3 -0.00766 0.01791 -0.00620
Ge4 -0.00639 -0.01049 0.00460
Sr1 -0.01902 -0.03344 0.02239
Sr2 0.00827 0.01472 -0.00152
Sr3 0.00088 -0.00393 -0.00509
Sr4 0.00257 -0.00488 -0.00308
Sr5 0.00935 0.01519 -0.00221
Sr6 -0.01817 -0.03129 0.02239
Sr7 -0.00531 -0.00001 0.00107
Sr8 -0.02027 0.01586 -0.00623
Sr9 0.02389 -0.01095 -0.00750
Sr10 0.02389 -0.00910 -0.00690
Sr11 -0.02176 0.01529 -0.00713
Sr12 -0.00437 -0.00201 0.00055
Ru1 0.28641 0.49398 -0.00458
Ru2 0.00721 -0.00651 0.00059

Ru1 moved by -0.00503 0.00000 0.01413
O1 -0.00010 -0.00677 0.00464
O2 -0.00593 -0.00382 0.00436
O3 0.00968 0.03392 0.06108
O4 -0.00360 -0.03147 0.06792
O5 -0.07101 -0.00322 0.08118
O6 0.00435 0.03359 0.06177
O7 -0.00499 0.00020 -0.00912
O8 0.00261 -0.00330 -0.00912
O9 -0.00683 -0.00858 -0.00783
O10 0.00010 -0.00722 0.00382
O11 -0.00585 0.00156 0.00546
O12 0.00937 0.00848 0.00499
O13 -0.00310 0.01233 -0.01596
O14 0.01159 0.00223 -0.01320
O15 0.00078 -0.00703 -0.01518
O16 0.00102 0.00369 -0.01004
O17 0.00213 0.00016 -0.00583
O18 -0.00448 -0.00843 -0.00896
O19 -0.00155 0.00439 -0.00702
O20 0.00313 0.00233 -0.00495
O21 -0.00271 0.00104 -0.00667
O22 -0.00633 0.00126 -0.00918
O23 0.00660 -0.00039 -0.00970
O24 -0.00464 -0.00153 -0.00947
O25 -0.00507 -0.03407 0.06955
O26 -0.00235 0.00039 0.00471
O27 0.00151 0.00613 0.00451
O28 -0.00358 0.00318 -0.00463
O29 0.00236 -0.00470 -0.00763
O30 0.00322 -0.00812 -0.01460
O31 0.00815 -0.00674 0.00663
O32 -0.09028 -0.00825 0.09033
O33 0.01137 0.00646 0.00394
O34 0.00614 -0.00229 0.00338
O35 -0.00698 -0.00191 0.00598
O36 0.00161 0.00622 0.00519
Ti1 0.01727 0.03001 0.02565
Ti2 0.02030 0.03179 0.02497
Ti3 -0.04849 -0.00542 0.04144
Ti4 0.01181 -0.02332 0.01691
Ti5 0.01120 -0.01844 0.01546
Ti6 -0.04459 0.00269 0.03394
Ge1 -0.00120 0.00056 -0.02115
Ge2 -0.00014 0.00269 0.01893
Ge3 0.00181 -0.00232 0.01698
Ge4 -0.00305 -0.00102 -0.01979
Sr1 -0.00535 -0.01751 -0.00787
Sr2 0.00195 -0.00427 0.04127
Sr3 -0.00036 0.00120 0.00491
Sr4 0.00144 0.00027 0.00689
Sr5 0.00322 -0.00374 0.03956
Sr6 -0.00522 -0.01714 -0.00777
Sr7 -0.00144 0.00154 0.00505
Sr8 0.00510 -0.00108 -0.01394
Sr9 -0.00894 0.01868 -0.00791
Sr10 -0.00899 0.02025 -0.00788
Sr11 0.00255 -0.00178 -0.01573
Sr12 -0.00049 0.00021 0.00499
Ru1 0.19063 0.00901 -0.53159
Ru2 0.00467 -0.00259 0.01626

Ru1 moved by 0.00503 0.00000 -0.01413
O1 -0.00266 0.00829 -0.00529
O2 0.00937 0.00089 -0.00736
O3 -0.01143 -0.04003 -0.06757
O4 0.00410 0.03378 -0.06881
O5 0.08043 0.00585 -0.08729
O6 -0.00587 -0.03233 -0.06058
O7 0.00607 -0.00196 0.00953
O8 -0.00127 0.00452 0.00916
O9 0.00591 0.01094 0.00944
O10 -0.00149 0.00869 -0.00586
O11 0.00061 -0.00052 -0.00363
O12 -0.01199 -0.00821 -0.00534
O13 -0.00041 -0.00438 0.00930
O14 -0.00800 0.00073 0.01008
O15 -0.00364 0.00554 0.01463
O16 -0.00058 -0.00572 0.01182
O17 -0.00044 -0.00141 0.00607
O18 0.00240 0.00329 0.00547
O19 0.00328 -0.00201 0.00441
O20 -0.00623 -0.00144 0.00658
O21 0.00474 0.00224 0.00977
O22 0.00377 -0.00150 0.00874
O23 -0.01210 -0.00074 0.01168
O24 0.00321 0.00003 0.00733
O25 0.00526 0.02994 -0.06729
O26 0.00358 -0.00147 -0.00474
O27 -0.00050 -0.00433 -0.00415
O28 0.00367 -0.00640 0.00616
O29 -0.00303 0.00227 0.00720
O30 -0.00146 0.00761 0.01406
O31 -0.00620 0.00358 -0.00371
O32 0.07663 0.00658 -0.08320
O33 -0.00957 -0.00876 -0.00653
O34 -0.00819 0.00733 -0.00679
O35 0.00869 0.00324 -0.00559
O36 -0.00126 -0.00430 -0.00348
Ti1 -0.01754 -0.02546 -0.01842
Ti2 -0.02197 -0.03533 -0.02664
Ti3 0.04829 0.00092 -0.03424
Ti4 -0.00729 0.01759 -0.01985
Ti5 -0.01254 0.02160 -0.01684
Ti6 0.04928 0.00330 -0.03672
Ge1 0.00339 0.00112 0.01975
Ge2 -0.00095 -0.00124 -0.01787
Ge3 0.00041 0.00059 -0.01847
Ge4 0.00205 -0.00041 0.02081
Sr1 0.00603 0.01761 0.00702
Sr2 -0.00253 0.00259 -0.04122
Sr3 0.00024 0.00035 -0.00609
Sr4 0.00059 -0.00048 -0.00462
Sr5 -0.00261 0.00404 -0.03977
Sr6 0.00535 0.01824 0.00800
Sr7 -0.00049 0.00020 -0.00442
Sr8 -0.00289 0.00134 0.01635
Sr9 0.00889 -0.02050 0.00672
Sr10 0.00848 -0.01835 0.00872
Sr11 -0.00465 -0.00006 0.01627
Sr12 0.00083 -0.00165 -0.00476
Ru1 -0.18569 -0.00665 0.53491
Ru2 -0.00006 0.00081 -0.01290
```

### The stretched cell

Its vectors, as rows in Å, are:

```
 4.7609  -8.2312  -0.0003
 4.7609   8.2312  -0.0003
-3.1889   0.0000   8.9641
```

It returned this stress in GPa, positive in tension:

```
 2.2700   0.0000  -0.0014
 0.0000   2.2688   0.0000
-0.0014   0.0000   2.2692
```

So its pressure is -2.2655 GPa from the relaxed cell's -0.0038, at a volume +1.20% from it. The largest force left on an atom is 4.8 meV/Å. Its displaced cells returned these forces in eV/Å, with the shifts in Å:

```
at rest
O1 -0.00137 0.00076 -0.00029
O2 0.00165 -0.00147 -0.00144
O3 -0.00173 -0.00349 -0.00287
O4 0.00091 0.00015 -0.00021
O5 -0.00072 0.00106 -0.00006
O6 0.00003 0.00120 0.00035
O7 0.00055 -0.00089 0.00016
O8 0.00059 0.00058 -0.00005
O9 -0.00056 0.00105 0.00072
O10 -0.00073 0.00075 -0.00100
O11 -0.00254 0.00058 0.00089
O12 -0.00127 0.00011 -0.00020
O13 -0.00173 0.00349 -0.00287
O14 0.00165 0.00147 -0.00144
O15 -0.00137 -0.00076 -0.00029
O16 0.00011 -0.00093 0.00082
O17 0.00091 -0.00062 0.00017
O18 -0.00108 -0.00259 -0.00175
O19 0.00091 0.00107 -0.00122
O20 -0.00123 0.00034 0.00074
O21 0.00106 0.00166 0.00148
O22 -0.00127 -0.00011 -0.00020
O23 -0.00254 -0.00058 0.00089
O24 -0.00073 -0.00075 -0.00100
O25 -0.00056 -0.00105 0.00072
O26 0.00059 -0.00058 -0.00005
O27 0.00055 0.00089 0.00016
O28 0.00003 -0.00120 0.00035
O29 -0.00072 -0.00106 -0.00006
O30 0.00091 -0.00015 -0.00021
O31 0.00106 -0.00166 0.00148
O32 -0.00123 -0.00034 0.00074
O33 0.00091 -0.00107 -0.00122
O34 -0.00108 0.00259 -0.00175
O35 0.00091 0.00062 0.00017
O36 0.00011 0.00093 0.00082
Ti1 -0.00009 0.00214 0.00335
Ti2 -0.00067 -0.00158 -0.00067
Ti3 -0.00009 -0.00214 0.00335
Ti4 0.00222 -0.00297 -0.00123
Ti5 -0.00067 0.00158 -0.00067
Ti6 0.00222 0.00297 -0.00123
Ge1 0.00108 0.00087 -0.00074
Ge2 -0.00053 0.00075 0.00053
Ge3 0.00108 -0.00087 -0.00074
Ge4 -0.00053 -0.00075 0.00053
Sr1 0.00026 -0.00021 -0.00038
Sr2 -0.00025 -0.00094 0.00046
Sr3 -0.00008 0.00082 -0.00065
Sr4 0.00085 -0.00010 0.00112
Sr5 0.00026 0.00021 -0.00038
Sr6 0.00018 0.00074 0.00003
Sr7 -0.00082 0.00088 0.00034
Sr8 0.00085 0.00010 0.00112
Sr9 -0.00008 -0.00082 -0.00065
Sr10 -0.00025 0.00094 0.00046
Sr11 -0.00082 -0.00088 0.00034
Sr12 0.00018 -0.00074 0.00003
Ru1 0.00234 0.00079 0.00157
Ru2 0.00234 -0.00079 0.00157

O1 moved by 0.00751 -0.01298 0.00000
O1 -0.12138 0.20681 -0.09869
O2 0.04035 -0.01496 -0.00941
O3 -0.01204 -0.04626 -0.01294
O4 -0.00208 0.00301 -0.00259
O5 0.00075 -0.00138 -0.00153
O6 -0.00424 -0.00423 -0.00367
O7 0.00026 -0.00314 0.00037
O8 -0.00302 0.00209 0.00218
O9 -0.00125 0.00377 0.00091
O10 -0.00108 0.00549 -0.00469
O11 -0.00107 0.00166 0.00173
O12 0.00023 -0.00326 -0.00250
O13 -0.00219 0.00202 -0.00241
O14 0.00058 -0.00159 0.00209
O15 -0.00172 -0.00241 -0.00058
O16 -0.00293 0.00133 -0.00220
O17 0.00651 0.00044 -0.00265
O18 0.00821 0.01341 0.01559
O19 0.00405 0.00152 0.00351
O20 -0.00524 0.00196 0.00377
O21 0.00428 0.00352 0.00618
O22 0.01393 -0.02957 0.02143
O23 0.00291 -0.00519 -0.00231
O24 0.00038 -0.00784 -0.00419
O25 0.00491 -0.00890 0.00198
O26 0.05081 -0.01868 -0.00922
O27 0.00636 0.00489 0.00088
O28 -0.00078 0.00308 -0.00342
O29 -0.02080 -0.00253 0.01816
O30 -0.00180 -0.00433 -0.00369
O31 0.00719 -0.01087 0.00288
O32 -0.00757 -0.00248 0.00230
O33 -0.00742 -0.05711 -0.01057
O34 0.00299 -0.00495 0.00516
O35 -0.01835 -0.00405 0.02345
O36 0.01394 0.01475 0.02425
Ti1 0.02128 -0.01981 0.00680
Ti2 0.01371 -0.00402 -0.00495
Ti3 -0.00244 0.00560 0.00073
Ti4 -0.00126 -0.01584 -0.01036
Ti5 -0.02222 0.00230 0.01393
Ti6 0.01386 0.02382 0.01313
Ge1 -0.01418 -0.00021 0.00742
Ge2 -0.00392 -0.00775 -0.00441
Ge3 -0.00703 0.01196 -0.00915
Ge4 0.01888 -0.03477 0.00620
Sr1 0.00518 -0.00794 0.00493
Sr2 0.00036 0.00011 0.00143
Sr3 0.00234 -0.00338 0.00960
Sr4 0.00080 -0.00120 -0.00357
Sr5 0.00330 0.00478 -0.00160
Sr6 0.00690 -0.00807 0.00267
Sr7 -0.00678 0.00057 -0.00194
Sr8 -0.00528 0.01126 0.00276
Sr9 -0.00420 0.00016 -0.00357
Sr10 0.00256 -0.00869 0.00309
Sr11 0.00044 0.00319 -0.00262
Sr12 -0.00074 -0.00021 -0.00317
Ru1 0.01303 0.01572 0.01286
Ru2 0.01169 -0.00360 0.00015

O1 moved by -0.00751 0.01298 0.00000
O1 0.12009 -0.20806 0.10018
O2 -0.03619 0.01184 0.00628
O3 0.00830 0.03851 0.00698
O4 0.00387 -0.00263 0.00213
O5 -0.00216 0.00350 0.00140
O6 0.00423 0.00653 0.00433
O7 0.00083 0.00131 0.00001
O8 0.00419 -0.00093 -0.00225
O9 0.00013 -0.00165 0.00057
O10 -0.00043 -0.00393 0.00266
O11 -0.00397 -0.00049 0.00006
O12 -0.00277 0.00345 0.00206
O13 -0.00127 0.00498 -0.00333
O14 0.00270 0.00451 -0.00492
O15 -0.00103 0.00088 0.00000
O16 0.00317 -0.00323 0.00384
O17 -0.00474 -0.00169 0.00300
O18 -0.01054 -0.01823 -0.01920
O19 -0.00222 0.00063 -0.00593
O20 0.00275 -0.00125 -0.00225
O21 -0.00212 -0.00016 -0.00315
O22 -0.01617 0.02880 -0.02148
O23 -0.00793 0.00400 0.00410
O24 -0.00185 0.00626 0.00220
O25 -0.00608 0.00677 -0.00056
O26 -0.05063 0.01781 0.00925
O27 -0.00524 -0.00310 -0.00057
O28 0.00087 -0.00552 0.00413
O29 0.01912 0.00076 -0.01841
O30 0.00365 0.00409 0.00329
O31 -0.00499 0.00756 0.00006
O32 0.00512 0.00178 -0.00083
O33 0.00947 0.05608 0.00826
O34 -0.00509 0.01000 -0.00860
O35 0.02017 0.00505 -0.02292
O36 -0.01354 -0.01302 -0.02246
Ti1 -0.01877 0.01979 0.00405
Ti2 -0.01483 0.00089 0.00350
Ti3 0.00226 -0.00984 0.00596
Ti4 0.00563 0.00969 0.00777
Ti5 0.02097 0.00089 -0.01531
Ti6 -0.00952 -0.01794 -0.01565
Ge1 0.01622 0.00189 -0.00872
Ge2 0.00287 0.00928 0.00543
Ge3 0.00912 -0.01358 0.00750
Ge4 -0.02406 0.04024 -0.01149
Sr1 -0.00441 0.00712 -0.00619
Sr2 -0.00086 -0.00198 -0.00052
Sr3 -0.00269 0.00536 -0.01050
Sr4 0.00091 0.00096 0.00577
Sr5 -0.00273 -0.00435 0.00082
Sr6 -0.00631 0.00968 -0.00257
Sr7 0.00509 0.00115 0.00257
Sr8 0.00696 -0.01101 -0.00048
Sr9 0.00402 -0.00176 0.00230
Sr10 -0.00330 0.01044 -0.00214
Sr11 -0.00210 -0.00491 0.00331
Sr12 0.00109 -0.00125 0.00317
Ru1 -0.00824 -0.01402 -0.00955
Ru2 -0.00707 0.00203 0.00297

O1 moved by 0.00751 0.01298 0.00000
O1 -0.01791 -0.14683 0.05029
O2 -0.00579 -0.00649 0.00250
O3 0.00002 0.03431 0.00307
O4 0.00271 0.00047 0.00258
O5 -0.00187 0.00259 0.00109
O6 0.00454 0.00731 0.00335
O7 0.00066 0.00196 -0.00197
O8 0.00331 0.00026 -0.00103
O9 -0.00072 -0.00196 -0.00120
O10 0.00152 -0.00254 -0.00077
O11 -0.00049 0.00047 0.00081
O12 -0.00217 0.00065 -0.00047
O13 -0.00172 0.00524 -0.00475
O14 0.00175 0.00307 -0.00341
O15 -0.00071 0.00030 0.00039
O16 0.00222 -0.00017 0.00411
O17 0.00179 -0.00098 0.00139
O18 0.00034 -0.01385 0.00407
O19 0.00242 -0.00037 0.00063
O20 0.00096 0.00004 0.00000
O21 0.00063 0.00251 0.00106
O22 -0.00876 0.01300 -0.00975
O23 -0.00582 0.00223 0.00343
O24 -0.00170 0.00163 -0.00077
O25 0.00081 0.00434 -0.00004
O26 -0.00792 -0.00526 0.00264
O27 0.00208 -0.00038 0.00042
O28 0.00170 -0.00350 0.00063
O29 0.00850 0.00746 -0.02448
O30 0.00396 0.00474 0.00211
O31 0.00147 0.00562 0.00019
O32 0.00445 0.00392 -0.00095
O33 0.00087 0.04878 0.00495
O34 -0.00482 0.00529 -0.00531
O35 0.01384 0.01142 -0.03131
O36 0.00269 -0.00734 0.00871
Ti1 0.01316 0.02472 0.00186
Ti2 -0.01399 -0.00105 0.00733
Ti3 0.00250 -0.00626 0.00528
Ti4 -0.00111 -0.00168 -0.00376
Ti5 0.00042 0.00181 -0.00301
Ti6 -0.00830 -0.01663 -0.01275
Ge1 0.00203 0.00155 -0.00149
Ge2 -0.00278 0.00280 -0.00124
Ge3 0.00645 -0.00752 0.00317
Ge4 0.01169 0.03253 -0.00394
Sr1 0.00399 0.00686 -0.00259
Sr2 -0.00086 -0.00268 -0.00084
Sr3 0.00445 0.00613 -0.00523
Sr4 0.00147 0.00158 0.00334
Sr5 -0.00189 -0.00386 0.00075
Sr6 -0.00612 0.00308 -0.00107
Sr7 -0.00023 0.00133 -0.00002
Sr8 0.00652 -0.00348 0.00054
Sr9 -0.00062 -0.00054 -0.00042
Sr10 -0.00731 0.00219 -0.00060
Sr11 -0.00207 -0.00544 0.00285
Sr12 0.00218 0.00026 0.00176
Ru1 -0.00693 -0.01386 -0.00778
Ru2 -0.00553 0.00020 0.00559

O1 moved by -0.00751 -0.01298 0.00000
O1 0.01544 0.14754 -0.05040
O2 0.00880 0.00375 -0.00535
O3 -0.00339 -0.04194 -0.00884
O4 -0.00091 -0.00011 -0.00306
O5 0.00046 -0.00047 -0.00121
O6 -0.00449 -0.00495 -0.00269
O7 0.00044 -0.00374 0.00228
O8 -0.00210 0.00089 0.00090
O9 -0.00039 0.00405 0.00264
O10 -0.00299 0.00401 -0.00123
O11 -0.00458 0.00070 0.00094
O12 -0.00038 -0.00042 0.00009
O13 -0.00173 0.00173 -0.00095
O14 0.00155 -0.00012 0.00053
O15 -0.00203 -0.00182 -0.00097
O16 -0.00199 -0.00174 -0.00242
O17 0.00004 -0.00029 -0.00104
O18 -0.00272 0.00861 -0.00788
O19 -0.00064 0.00252 -0.00312
O20 -0.00345 0.00066 0.00150
O21 0.00150 0.00084 0.00189
O22 0.00621 -0.01330 0.00939
O23 0.00071 -0.00339 -0.00161
O24 0.00023 -0.00317 -0.00124
O25 -0.00182 -0.00649 0.00151
O26 0.00940 0.00394 -0.00278
O27 -0.00098 0.00217 -0.00009
O28 -0.00165 0.00114 0.00006
O29 -0.00998 -0.00957 0.02463
O30 -0.00213 -0.00500 -0.00250
O31 0.00055 -0.00886 0.00273
O32 -0.00690 -0.00460 0.00243
O33 0.00082 -0.04979 -0.00731
O34 0.00267 -0.00018 0.00184
O35 -0.01194 -0.01013 0.03124
O36 -0.00234 0.00932 -0.00695
Ti1 -0.01240 -0.02143 0.00594
Ti2 0.01266 -0.00208 -0.00863
Ti3 -0.00272 0.00199 0.00141
Ti4 0.00554 -0.00441 0.00130
Ti5 -0.00190 0.00136 0.00172
Ti6 0.01271 0.02243 0.01016
Ge1 0.00025 0.00018 -0.00003
Ge2 0.00175 -0.00116 0.00234
Ge3 -0.00427 0.00576 -0.00466
Ge4 -0.01397 -0.03284 0.00368
Sr1 -0.00340 -0.00737 0.00167
Sr2 0.00036 0.00081 0.00175
Sr3 -0.00465 -0.00436 0.00406
Sr4 0.00020 -0.00180 -0.00108
Sr5 0.00241 0.00428 -0.00154
Sr6 0.00727 -0.00102 0.00109
Sr7 -0.00137 0.00040 0.00069
Sr8 -0.00481 0.00366 0.00170
Sr9 0.00043 -0.00107 -0.00087
Sr10 0.00612 -0.00077 0.00154
Sr11 0.00043 0.00368 -0.00213
Sr12 -0.00181 -0.00173 -0.00172
Ru1 0.01162 0.01550 0.01102
Ru2 0.01023 -0.00178 -0.00249

O1 moved by -0.00503 0.00000 0.01413
O1 -0.00140 0.06192 -0.14817
O2 -0.00196 0.00500 -0.01204
O3 -0.00309 -0.00781 -0.01279
O4 0.00125 0.00297 -0.00113
O5 -0.00062 0.00170 -0.00001
O6 -0.00323 -0.00204 -0.00117
O7 -0.00048 -0.00357 0.00735
O8 -0.00327 0.00119 0.00573
O9 -0.00120 0.00347 0.00685
O10 -0.00458 0.00240 -0.00115
O11 -0.00152 0.00149 0.00051
O12 -0.00196 0.00101 0.00022
O13 -0.00265 0.00151 0.00355
O14 0.00087 -0.00005 0.00176
O15 -0.00111 -0.00109 0.00098
O16 0.00055 0.00169 0.00008
O17 0.00229 0.00017 -0.00026
O18 0.01728 0.00192 0.01641
O19 0.00506 0.00025 0.00535
O20 -0.00516 0.00146 0.00644
O21 0.00368 0.00368 0.00570
O22 0.00688 -0.01494 0.01079
O23 -0.00049 -0.00057 0.00042
O24 -0.00175 -0.00233 -0.00098
O25 -0.00280 -0.00046 -0.00086
O26 -0.00504 0.00538 -0.00849
O27 -0.00081 0.00036 -0.00166
O28 -0.00275 -0.00041 0.00097
O29 -0.01642 -0.02219 0.03133
O30 0.00007 -0.00119 -0.00071
O31 0.00000 -0.00178 0.00036
O32 -0.00144 -0.00150 -0.00047
O33 0.00113 -0.00692 -0.01080
O34 0.00184 -0.00155 -0.00034
O35 -0.01899 -0.02313 0.03814
O36 0.02404 0.00646 0.02511
Ti1 -0.00776 0.00405 0.03289
Ti2 0.01743 -0.00117 -0.01708
Ti3 -0.00082 0.00017 -0.00154
Ti4 -0.00383 -0.01368 -0.01299
Ti5 0.00276 0.00082 0.00236
Ti6 0.00377 0.00496 0.00452
Ge1 0.00245 -0.00027 0.00217
Ge2 -0.00427 -0.00579 -0.00764
Ge3 -0.00321 0.00444 -0.00820
Ge4 -0.00821 -0.00460 0.03410
Sr1 0.00179 -0.00729 -0.00152
Sr2 0.00019 -0.00099 -0.00101
Sr3 0.00165 -0.00602 -0.00192
Sr4 0.00042 -0.00027 -0.00502
Sr5 0.00146 0.00342 -0.00039
Sr6 0.00226 0.00135 0.00930
Sr7 -0.00317 0.00146 0.00050
Sr8 -0.00029 0.00012 0.00350
Sr9 -0.00148 0.00052 0.00009
Sr10 0.00044 0.00096 0.00908
Sr11 -0.00097 0.00252 0.00039
Sr12 -0.00110 0.00038 -0.00556
Ru1 0.00483 0.00316 0.00680
Ru2 0.01337 -0.00074 -0.00988

O1 moved by 0.00503 0.00000 -0.01413
O1 -0.00114 -0.06070 0.14789
O2 0.00490 -0.00780 0.00924
O3 -0.00032 0.00122 0.00707
O4 0.00058 -0.00270 0.00075
O5 -0.00083 0.00038 -0.00006
O6 0.00334 0.00450 0.00194
O7 0.00157 0.00186 -0.00704
O8 0.00452 -0.00001 -0.00584
O9 0.00008 -0.00138 -0.00543
O10 0.00316 -0.00093 -0.00078
O11 -0.00357 -0.00034 0.00130
O12 -0.00056 -0.00080 -0.00057
O13 -0.00080 0.00540 -0.00929
O14 0.00242 0.00299 -0.00462
O15 -0.00163 -0.00042 -0.00157
O16 -0.00034 -0.00353 0.00151
O17 -0.00045 -0.00142 0.00055
O18 -0.01923 -0.00704 -0.01984
O19 -0.00325 0.00190 -0.00780
O20 0.00265 -0.00076 -0.00495
O21 -0.00155 -0.00035 -0.00275
O22 -0.00938 0.01462 -0.01107
O23 -0.00456 -0.00056 0.00131
O24 0.00026 0.00081 -0.00107
O25 0.00169 -0.00163 0.00229
O26 0.00641 -0.00659 0.00829
O27 0.00190 0.00141 0.00198
O28 0.00276 -0.00193 -0.00033
O29 0.01473 0.01961 -0.03086
O30 0.00172 0.00083 0.00023
O31 0.00208 -0.00152 0.00259
O32 -0.00104 0.00081 0.00196
O33 0.00066 0.00446 0.00835
O34 -0.00398 0.00667 -0.00310
O35 0.02121 0.02505 -0.03864
O36 -0.02415 -0.00465 -0.02364
Ti1 0.00856 -0.00122 -0.02527
Ti2 -0.01894 -0.00203 0.01579
Ti3 0.00061 -0.00439 0.00818
Ti4 0.00829 0.00774 0.01048
Ti5 -0.00413 0.00230 -0.00355
Ti6 0.00075 0.00106 -0.00682
Ge1 -0.00021 0.00204 -0.00381
Ge2 0.00318 0.00727 0.00874
Ge3 0.00538 -0.00620 0.00678
Ge4 0.00604 0.00470 -0.03386
Sr1 -0.00101 0.00645 -0.00012
Sr2 -0.00068 -0.00088 0.00193
Sr3 -0.00203 0.00802 0.00135
Sr4 0.00124 0.00007 0.00725
Sr5 -0.00094 -0.00299 -0.00033
Sr6 -0.00177 0.00024 -0.00928
Sr7 0.00153 0.00031 0.00023
Sr8 0.00197 0.00008 -0.00126
Sr9 0.00131 -0.00216 -0.00141
Sr10 -0.00109 0.00081 -0.00816
Sr11 -0.00067 -0.00429 0.00024
Sr12 0.00149 -0.00187 0.00564
Ru1 -0.00022 -0.00168 -0.00382
Ru2 -0.00854 -0.00084 0.01300

O2 moved by 0.00751 -0.01298 0.00000
O1 0.02981 -0.01643 0.00320
O2 -0.12348 0.08966 0.04824
O3 -0.00209 0.00575 0.00071
O4 0.00181 0.00066 -0.00019
O5 -0.00458 0.00098 -0.00010
O6 -0.00051 -0.00005 0.00087
O7 0.00143 -0.00301 0.00134
O8 0.00067 -0.00175 -0.00172
O9 -0.00006 0.00151 0.00130
O10 -0.00917 0.00230 0.00747
O11 0.00145 0.00284 -0.00255
O12 0.00131 -0.01548 -0.03057
O13 -0.00372 0.00639 -0.00582
O14 0.00311 -0.00002 -0.00431
O15 -0.00311 -0.00342 -0.00271
O16 0.00251 -0.00723 0.00268
O17 -0.00192 -0.00150 -0.00031
O18 0.00027 -0.01330 -0.02429
O19 -0.00052 0.00194 -0.00293
O20 0.00308 0.00063 -0.00004
O21 0.00175 0.00267 0.00219
O22 -0.01092 0.00486 0.00540
O23 -0.00326 -0.00267 0.00471
O24 -0.00114 -0.00186 -0.00022
O25 -0.00276 -0.00136 0.00055
O26 0.00524 -0.00570 -0.00018
O27 0.00165 0.01110 0.00305
O28 0.00188 -0.00160 0.00100
O29 0.01866 0.00051 -0.01297
O30 0.00395 0.00143 0.00303
O31 0.04493 -0.02904 0.00831
O32 0.00442 -0.00530 0.00011
O33 0.00231 -0.00898 -0.00224
O34 -0.00008 -0.00116 -0.00191
O35 0.00136 -0.00212 0.00324
O36 0.00266 0.00122 0.00311
Ti1 0.01018 -0.02612 0.00457
Ti2 -0.00101 0.00132 -0.00319
Ti3 0.00814 0.00764 0.01310
Ti4 -0.00183 -0.00560 0.00003
Ti5 -0.00091 0.00063 -0.00309
Ti6 -0.00999 0.02072 -0.01384
Ge1 0.02500 -0.02618 -0.00688
Ge2 0.00494 0.00954 0.00604
Ge3 0.00083 -0.00064 -0.00171
Ge4 -0.00755 0.01222 -0.00660
Sr1 0.00445 -0.00733 -0.00357
Sr2 -0.00018 -0.00053 -0.00002
Sr3 -0.00295 0.00547 0.00098
Sr4 0.00086 -0.00407 0.00527
Sr5 0.00063 -0.00076 0.00018
Sr6 0.00568 0.00555 -0.00127
Sr7 0.00211 -0.00594 -0.00476
Sr8 0.00606 0.00566 -0.00029
Sr9 0.00082 -0.00022 0.00006
Sr10 -0.00686 -0.00243 -0.00040
Sr11 -0.00437 0.00228 0.00280
Sr12 -0.00032 0.00065 -0.00016
Ru1 0.00330 -0.00039 0.00008
Ru2 -0.00395 -0.00392 0.00517

O2 moved by -0.00751 0.01298 0.00000
O1 -0.03319 0.01820 -0.00381
O2 0.12608 -0.09269 -0.05073
O3 -0.00103 -0.01256 -0.00640
O4 0.00002 -0.00036 -0.00023
O5 0.00313 0.00116 -0.00001
O6 0.00058 0.00246 -0.00017
O7 -0.00032 0.00121 -0.00100
O8 0.00051 0.00290 0.00166
O9 -0.00104 0.00059 0.00016
O10 0.00774 -0.00098 -0.00933
O11 -0.00658 -0.00167 0.00436
O12 -0.00386 0.01561 0.02980
O13 0.00027 0.00059 0.00009
O14 0.00023 0.00300 0.00137
O15 0.00036 0.00190 0.00213
O16 -0.00227 0.00535 -0.00100
O17 0.00377 0.00023 0.00064
O18 -0.00239 0.00815 0.02101
O19 0.00234 0.00020 0.00049
O20 -0.00558 0.00006 0.00155
O21 0.00035 0.00064 0.00074
O22 0.00843 -0.00483 -0.00610
O23 -0.00188 0.00153 -0.00287
O24 -0.00036 0.00037 -0.00176
O25 0.00164 -0.00075 0.00089
O26 -0.00415 0.00449 0.00010
O27 -0.00083 -0.00947 -0.00276
O28 -0.00184 -0.00078 -0.00031
O29 -0.02026 -0.00257 0.01294
O30 -0.00211 -0.00170 -0.00342
O31 -0.04172 0.02518 -0.00526
O32 -0.00677 0.00465 0.00134
O33 -0.00049 0.00683 -0.00022
O34 -0.00208 0.00634 -0.00162
O35 0.00050 0.00336 -0.00295
O36 -0.00246 0.00061 -0.00151
Ti1 -0.01180 0.03012 0.00331
Ti2 -0.00040 -0.00439 0.00181
Ti3 -0.00834 -0.01194 -0.00636
Ti4 0.00629 -0.00032 -0.00249
Ti5 -0.00034 0.00264 0.00181
Ti6 0.01431 -0.01468 0.01125
Ge1 -0.02112 0.02841 0.00402
Ge2 -0.00601 -0.00803 -0.00502
Ge3 0.00144 -0.00120 0.00027
Ge4 0.00652 -0.01373 0.00775
Sr1 -0.00404 0.00691 0.00267
Sr2 -0.00031 -0.00134 0.00093
Sr3 0.00281 -0.00383 -0.00231
Sr4 0.00083 0.00388 -0.00303
Sr5 -0.00015 0.00116 -0.00094
Sr6 -0.00538 -0.00313 0.00138
Sr7 -0.00362 0.00768 0.00556
Sr8 -0.00427 -0.00629 0.00249
Sr9 -0.00095 -0.00139 -0.00135
Sr10 0.00637 0.00429 0.00133
Sr11 0.00272 -0.00404 -0.00208
Sr12 0.00068 -0.00214 0.00023
Ru1 0.00131 0.00185 0.00299
Ru2 0.00864 0.00234 -0.00208

O2 moved by 0.00751 0.01298 0.00000
O1 -0.00173 -0.00836 0.00359
O2 -0.11811 -0.08951 0.04893
O3 0.03003 0.01622 0.00271
O4 0.00251 -0.00035 0.00097
O5 -0.00110 0.00282 0.00258
O6 0.00285 0.00815 0.00314
O7 -0.00085 0.00197 -0.00187
O8 0.00185 0.00238 -0.00245
O9 -0.00261 -0.00100 -0.00153
O10 0.00193 0.01787 -0.03317
O11 0.00125 -0.00156 -0.00251
O12 -0.00917 -0.00150 0.00764
O13 -0.00111 0.00316 -0.00265
O14 0.00176 0.00376 -0.00312
O15 -0.00059 0.00124 0.00097
O16 -0.00036 0.00016 0.00167
O17 0.00036 0.00137 0.00383
O18 -0.01085 -0.00711 0.00407
O19 0.00156 0.00019 -0.00056
O20 0.00286 -0.00027 0.00007
O21 -0.00027 0.00075 0.00002
O22 0.00080 0.01074 -0.02165
O23 -0.00518 0.00028 0.00028
O24 0.00173 0.00523 0.00104
O25 0.00021 0.00586 -0.00083
O26 0.00651 0.00355 -0.00110
O27 0.04317 0.02650 0.00700
O28 0.00345 -0.00347 0.00369
O29 0.01653 -0.00132 -0.01141
O30 0.00216 -0.00024 0.00027
O31 0.00093 -0.01166 0.00423
O32 0.00278 0.00383 -0.00011
O33 -0.00098 -0.00050 -0.00113
O34 -0.00201 0.00455 -0.00182
O35 -0.00279 0.00096 0.00040
O36 0.00095 0.00021 0.00072
Ti1 0.00947 0.02541 0.00253
Ti2 0.00647 -0.01336 0.00829
Ti3 0.00006 -0.00514 0.00109
Ti4 -0.00172 -0.00043 -0.00006
Ti5 -0.01214 -0.01636 -0.01259
Ti6 0.00177 0.00372 -0.00319
Ge1 0.02536 0.02779 -0.00646
Ge2 -0.00070 0.00038 -0.00069
Ge3 0.00635 -0.00903 0.00426
Ge4 -0.00038 0.00048 -0.00042
Sr1 0.00411 0.00640 -0.00290
Sr2 -0.00065 -0.00200 -0.00010
Sr3 0.00036 0.00176 0.00007
Sr4 0.00081 0.00375 0.00490
Sr5 -0.00223 -0.00365 0.00054
Sr6 0.00541 -0.00409 -0.00101
Sr7 0.00184 0.00750 -0.00470
Sr8 0.00573 -0.00458 -0.00001
Sr9 -0.00321 -0.00407 0.00165
Sr10 -0.00596 0.00382 -0.00026
Sr11 -0.00027 -0.00122 0.00100
Sr12 0.00035 -0.00117 -0.00040
Ru1 -0.00579 -0.01400 -0.00747
Ru2 -0.00354 0.00325 0.00396

O2 moved by -0.00751 -0.01298 0.00000
O1 -0.00068 0.00971 -0.00415
O2 0.12052 0.08653 -0.05126
O3 -0.03410 -0.02345 -0.00848
O4 -0.00070 0.00069 -0.00143
O5 -0.00029 -0.00070 -0.00274
O6 -0.00280 -0.00579 -0.00249
O7 0.00195 -0.00375 0.00218
O8 -0.00062 -0.00124 0.00230
O9 0.00150 0.00308 0.00297
O10 -0.00340 -0.01628 0.03076
O11 -0.00638 0.00271 0.00432
O12 0.00667 0.00190 -0.00790
O13 -0.00233 0.00381 -0.00306
O14 0.00154 -0.00080 0.00027
O15 -0.00215 -0.00274 -0.00155
O16 0.00055 -0.00202 -0.00002
O17 0.00141 -0.00263 -0.00343
O18 0.00874 0.00172 -0.00788
O19 0.00023 0.00195 -0.00191
O20 -0.00535 0.00096 0.00143
O21 0.00239 0.00257 0.00294
O22 -0.00331 -0.01096 0.02147
O23 0.00012 -0.00141 0.00151
O24 -0.00317 -0.00671 -0.00299
O25 -0.00133 -0.00794 0.00226
O26 -0.00521 -0.00476 0.00098
O27 -0.04103 -0.02423 -0.00657
O28 -0.00337 0.00104 -0.00295
O29 -0.01805 -0.00085 0.01134
O30 -0.00037 -0.00007 -0.00070
O31 0.00089 0.00854 -0.00132
O32 -0.00534 -0.00446 0.00162
O33 0.00280 -0.00164 -0.00132
O34 -0.00014 0.00063 -0.00170
O35 0.00459 0.00027 -0.00006
O36 -0.00072 0.00165 0.00093
Ti1 -0.01094 -0.02081 0.00527
Ti2 -0.00782 0.01024 -0.00958
Ti3 -0.00033 0.00077 0.00559
Ti4 0.00619 -0.00555 -0.00239
Ti5 0.01070 0.01941 0.01112
Ti6 0.00276 0.00209 0.00077
Ge1 -0.02148 -0.02654 0.00360
Ge2 -0.00026 0.00122 0.00179
Ge3 -0.00419 0.00727 -0.00575
Ge4 -0.00073 -0.00187 0.00143
Sr1 -0.00369 -0.00681 0.00198
Sr2 0.00016 0.00012 0.00102
Sr3 -0.00056 -0.00010 -0.00136
Sr4 0.00087 -0.00396 -0.00266
Sr5 0.00277 0.00406 -0.00133
Sr6 -0.00496 0.00650 0.00103
Sr7 -0.00335 -0.00572 0.00549
Sr8 -0.00408 0.00391 0.00228
Sr9 0.00305 0.00245 -0.00290
Sr10 0.00544 -0.00194 0.00118
Sr11 -0.00135 -0.00057 -0.00033
Sr12 0.00001 -0.00032 0.00046
Ru1 0.01052 0.01563 0.01072
Ru2 0.00820 -0.00483 -0.00087

O2 moved by -0.00503 0.00000 0.01413
O1 -0.01529 0.01598 -0.01487
O2 0.17580 -0.00227 -0.19821
O3 -0.01558 -0.01964 -0.01717
O4 0.00077 0.00011 -0.00019
O5 0.00443 0.00206 -0.00200
O6 -0.00201 -0.00501 -0.00271
O7 0.00198 -0.00451 0.00394
O8 -0.00430 0.00111 0.00993
O9 0.00173 0.00303 0.00631
O10 -0.00679 -0.03545 0.04282
O11 -0.01154 0.00047 0.00616
O12 -0.00726 0.03420 0.04182
O13 0.00067 0.00013 0.00392
O14 -0.00314 0.00057 0.00908
O15 0.00039 0.00243 0.00379
O16 -0.00121 0.00416 -0.00077
O17 0.00514 0.00135 -0.00164
O18 -0.00432 0.02444 0.02991
O19 0.00209 0.00142 0.00321
O20 -0.00596 0.00061 0.00853
O21 0.00211 0.00123 0.00579
O22 -0.00480 -0.02798 0.03035
O23 0.00172 -0.00240 -0.00097
O24 -0.00201 -0.00548 -0.00258
O25 -0.00023 -0.00388 0.00013
O26 -0.00406 0.00041 -0.00076
O27 -0.01941 -0.01720 -0.01357
O28 -0.00229 0.00074 -0.00145
O29 -0.04015 -0.00257 0.02569
O30 -0.00034 -0.00145 -0.00228
O31 -0.01913 0.01744 -0.01259
O32 -0.00462 -0.00022 -0.00015
O33 0.00094 0.00261 -0.00244
O34 -0.00140 0.00583 -0.00236
O35 0.00519 -0.00006 -0.00267
O36 -0.00034 0.00154 -0.00014
Ti1 -0.00356 0.00614 0.03309
Ti2 -0.00991 0.01629 -0.01734
Ti3 -0.01075 -0.01800 -0.01373
Ti4 0.00702 -0.00284 -0.00898
Ti5 0.00421 0.01086 0.01068
Ti6 0.00724 -0.00649 0.01058
Ge1 -0.01919 0.00111 0.03651
Ge2 -0.00664 -0.01350 -0.01110
Ge3 -0.00515 0.01289 -0.01224
Ge4 0.00228 -0.00977 0.00903
Sr1 -0.01099 0.00005 0.00135
Sr2 -0.00075 0.00009 -0.00074
Sr3 0.00321 -0.00413 -0.00251
Sr4 0.00391 -0.00005 -0.01261
Sr5 0.00340 0.00472 -0.00149
Sr6 -0.00583 0.00187 0.01051
Sr7 -0.01053 0.00118 0.00542
Sr8 -0.00473 -0.00153 0.01158
Sr9 0.00336 0.00107 -0.00177
Sr10 0.00668 0.00136 0.00349
Sr11 0.00314 -0.00281 -0.00093
Sr12 -0.00053 -0.00188 -0.00160
Ru1 0.00515 0.01023 0.01087
Ru2 0.01218 -0.00062 -0.00999

O2 moved by 0.00503 0.00000 -0.01413
O1 0.01281 -0.01447 0.01398
O2 -0.17525 -0.00082 0.19689
O3 0.01243 0.01275 0.01123
O4 0.00106 0.00018 -0.00020
O5 -0.00592 0.00006 0.00198
O6 0.00209 0.00745 0.00348
O7 -0.00089 0.00277 -0.00364
O8 0.00548 0.00011 -0.00997
O9 -0.00287 -0.00093 -0.00486
O10 0.00547 0.03773 -0.04559
O11 0.00635 0.00069 -0.00425
O12 0.00486 -0.03472 -0.04298
O13 -0.00414 0.00683 -0.00962
O14 0.00643 0.00233 -0.01192
O15 -0.00315 -0.00398 -0.00440
O16 0.00141 -0.00594 0.00233
O17 -0.00325 -0.00261 0.00190
O18 0.00221 -0.02891 -0.03278
O19 -0.00023 0.00070 -0.00562
O20 0.00336 0.00008 -0.00697
O21 0.00005 0.00211 -0.00280
O22 0.00230 0.02709 -0.03016
O23 -0.00674 0.00125 0.00268
O24 0.00052 0.00390 0.00050
O25 -0.00088 0.00176 0.00130
O26 0.00524 -0.00157 0.00066
O27 0.02024 0.01885 0.01401
O28 0.00227 -0.00307 0.00208
O29 0.03789 0.00042 -0.02519
O30 0.00211 0.00110 0.00178
O31 0.02098 -0.02063 0.01567
O32 0.00214 -0.00047 0.00162
O33 0.00087 -0.00474 -0.00001
O34 -0.00076 -0.00069 -0.00108
O35 -0.00338 0.00130 0.00307
O36 0.00055 0.00033 0.00180
Ti1 -0.00220 -0.00177 -0.02268
Ti2 0.00864 -0.01954 0.01596
Ti3 0.01065 0.01382 0.02038
Ti4 -0.00254 -0.00309 0.00640
Ti5 -0.00546 -0.00758 -0.01177
Ti6 -0.00272 0.01230 -0.01280
Ge1 0.03015 0.00061 -0.04338
Ge2 0.00544 0.01483 0.01211
Ge3 0.00719 -0.01449 0.01073
Ge4 -0.00333 0.00828 -0.00807
Sr1 0.01122 -0.00047 -0.00270
Sr2 0.00026 -0.00197 0.00166
Sr3 -0.00332 0.00569 0.00127
Sr4 -0.00223 -0.00015 0.01475
Sr5 -0.00283 -0.00423 0.00078
Sr6 0.00616 -0.00014 -0.01043
Sr7 0.00912 0.00059 -0.00416
Sr8 0.00640 0.00148 -0.00934
Sr9 -0.00351 -0.00269 0.00041
Sr10 -0.00711 0.00051 -0.00253
Sr11 -0.00480 0.00104 0.00154
Sr12 0.00090 0.00040 0.00167
Ru1 -0.00051 -0.00872 -0.00787
Ru2 -0.00725 -0.00095 0.01306

O3 moved by 0.00751 -0.01298 0.00000
O1 -0.00188 -0.03570 0.00291
O2 -0.00776 0.00252 0.00269
O3 0.00391 0.15435 0.06771
O4 0.00316 0.00992 0.00488
O5 0.00784 -0.00388 -0.01793
O6 -0.01903 -0.01630 -0.01992
O7 -0.00029 -0.00111 -0.00133
O8 0.00218 -0.00174 -0.00390
O9 -0.00242 -0.00310 -0.00201
O10 -0.00124 -0.00243 0.00003
O11 -0.00086 0.00064 0.00119
O12 0.00043 0.00332 0.00059
O13 -0.00235 0.00683 -0.00553
O14 0.00319 0.00234 -0.00271
O15 -0.00135 -0.00253 -0.00257
O16 -0.00029 -0.00351 0.00105
O17 -0.00216 -0.00304 0.00181
O18 -0.01021 -0.01712 -0.01386
O19 0.00017 0.00079 -0.00267
O20 0.00169 0.00082 -0.00053
O21 0.00180 0.00311 0.00237
O22 -0.00074 0.01042 0.00416
O23 -0.00217 -0.00017 0.00165
O24 0.00083 -0.00113 0.00131
O25 0.00078 -0.03020 0.00562
O26 0.00565 -0.00508 -0.00080
O27 0.00123 -0.00541 -0.00044
O28 0.00263 -0.00450 0.00101
O29 0.00788 -0.00966 -0.02593
O30 0.00143 0.00087 -0.00025
O31 0.00189 -0.00011 0.00155
O32 -0.00685 0.00400 0.00566
O33 0.00236 -0.00758 -0.00126
O34 0.00084 0.00064 -0.00155
O35 -0.00276 -0.00245 0.00338
O36 0.00222 -0.00007 0.00399
Ti1 0.01883 -0.01205 0.01168
Ti2 0.00655 0.01117 0.00775
Ti3 -0.00936 -0.00440 0.01100
Ti4 0.00008 -0.00560 -0.00186
Ti5 -0.00801 0.01733 -0.00947
Ti6 0.00415 0.00293 -0.00374
Ge1 0.00282 0.00067 -0.00372
Ge2 0.00354 0.00794 0.00624
Ge3 0.00052 -0.00398 -0.00040
Ge4 -0.00675 0.01134 -0.00799
Sr1 0.00445 -0.00537 -0.00607
Sr2 0.00007 -0.00286 0.00293
Sr3 -0.00236 0.00557 0.00198
Sr4 0.00152 -0.00107 0.00412
Sr5 0.00320 -0.00606 -0.00173
Sr6 0.00585 0.00594 -0.00272
Sr7 0.00025 0.00011 0.00056
Sr8 -0.00142 -0.00328 0.00028
Sr9 -0.00285 0.00419 0.00094
Sr10 -0.00948 -0.00103 -0.00169
Sr11 -0.00036 -0.00238 -0.00009
Sr12 0.00009 0.00094 -0.00031
Ru1 0.00209 -0.06226 -0.02459
Ru2 -0.00318 -0.00154 0.00644

O3 moved by -0.00751 0.01298 0.00000
O1 -0.00077 0.03795 -0.00352
O2 0.01084 -0.00565 -0.00557
O3 -0.00642 -0.16095 -0.07280
O4 -0.00111 -0.00974 -0.00509
O5 -0.00930 0.00600 0.01764
O6 0.01890 0.01835 0.02048
O7 0.00138 -0.00065 0.00165
O8 -0.00098 0.00289 0.00379
O9 0.00130 0.00519 0.00345
O10 -0.00022 0.00390 -0.00202
O11 -0.00418 0.00049 0.00055
O12 -0.00297 -0.00307 -0.00099
O13 -0.00100 0.00012 -0.00021
O14 0.00012 0.00062 -0.00019
O15 -0.00139 0.00100 0.00196
O16 0.00052 0.00169 0.00055
O17 0.00397 0.00180 -0.00148
O18 0.00805 0.01203 0.01040
O19 0.00166 0.00132 0.00023
O20 -0.00419 -0.00010 0.00200
O21 0.00031 0.00021 0.00056
O22 -0.00197 -0.01055 -0.00478
O23 -0.00291 -0.00096 0.00015
O24 -0.00229 -0.00034 -0.00328
O25 -0.00213 0.02745 -0.00433
O26 -0.00450 0.00394 0.00071
O27 -0.00022 0.00716 0.00075
O28 -0.00268 0.00212 -0.00025
O29 -0.00939 0.00749 0.02622
O30 0.00039 -0.00118 -0.00018
O31 0.00025 -0.00321 0.00141
O32 0.00461 -0.00464 -0.00421
O33 -0.00047 0.00549 -0.00116
O34 -0.00302 0.00454 -0.00199
O35 0.00458 0.00369 -0.00307
O36 -0.00201 0.00188 -0.00241
Ti1 -0.01824 0.01709 -0.00417
Ti2 -0.00786 -0.01428 -0.00903
Ti3 0.00919 0.00012 -0.00429
Ti4 0.00430 -0.00017 -0.00064
Ti5 0.00671 -0.01417 0.00808
Ti6 0.00014 0.00300 0.00131
Ge1 -0.00058 0.00107 0.00222
Ge2 -0.00461 -0.00642 -0.00517
Ge3 0.00167 0.00214 -0.00105
Ge4 0.00575 -0.01288 0.00915
Sr1 -0.00385 0.00510 0.00517
Sr2 -0.00054 0.00098 -0.00201
Sr3 0.00220 -0.00397 -0.00329
Sr4 0.00017 0.00088 -0.00186
Sr5 -0.00271 0.00637 0.00106
Sr6 -0.00552 -0.00449 0.00277
Sr7 -0.00189 0.00166 0.00010
Sr8 0.00383 0.00299 0.00192
Sr9 0.00269 -0.00585 -0.00221
Sr10 0.00841 0.00330 0.00266
Sr11 -0.00131 0.00059 0.00078
Sr12 0.00026 -0.00241 0.00038
Ru1 0.00113 0.06310 0.02643
Ru2 0.00789 0.00000 -0.00333

O3 moved by 0.00751 0.01298 0.00000
O1 -0.00946 0.04490 -0.00813
O2 0.04296 0.01337 -0.00937
O3 -0.13677 -0.24067 -0.13870
O4 0.00891 -0.01571 0.01333
O5 -0.01728 -0.00027 0.01270
O6 0.02291 0.04284 0.04052
O7 0.00285 -0.00094 0.00379
O8 -0.00316 0.00513 0.00725
O9 0.00274 0.00840 0.00464
O10 0.00008 0.00895 -0.00546
O11 -0.00168 -0.00030 0.00096
O12 -0.00165 -0.00500 -0.00446
O13 -0.00205 -0.00012 -0.00106
O14 -0.00129 -0.00089 0.00189
O15 -0.00183 0.00076 0.00086
O16 0.00059 0.00569 -0.00130
O17 0.00615 0.00324 -0.00239
O18 0.01603 0.02802 0.02335
O19 0.00377 -0.00033 0.00390
O20 -0.00601 -0.00075 0.00429
O21 0.00424 0.00093 0.00700
O22 0.00985 -0.01561 0.02000
O23 0.00239 -0.00185 -0.00009
O24 -0.00289 -0.00347 -0.00317
O25 -0.00887 0.03073 -0.00981
O26 -0.00542 0.00255 0.00061
O27 0.00596 0.00929 0.00091
O28 -0.00248 0.00149 -0.00077
O29 -0.02086 0.00152 0.02220
O30 0.00260 -0.00184 -0.00229
O31 0.00696 -0.00573 0.00225
O32 0.02964 0.00721 -0.01001
O33 0.00537 0.00803 -0.00074
O34 -0.00260 0.00349 -0.00278
O35 0.00692 0.00573 -0.00445
O36 -0.00333 -0.00065 -0.00301
Ti1 0.00540 0.00737 -0.01298
Ti2 -0.01289 -0.02644 -0.01636
Ti3 0.01221 0.00230 -0.00266
Ti4 -0.00124 0.00883 -0.01105
Ti5 0.00793 -0.01598 0.01108
Ti6 -0.01776 0.00127 0.00994
Ge1 -0.01388 0.00061 0.01093
Ge2 -0.00646 -0.01288 -0.01054
Ge3 -0.00371 0.01024 -0.00897
Ge4 0.00695 -0.01497 0.01280
Sr1 0.00301 0.00466 0.01130
Sr2 0.00040 0.00120 -0.00413
Sr3 0.00329 -0.00474 -0.00446
Sr4 0.00100 -0.00007 -0.00475
Sr5 0.00464 0.00709 0.00292
Sr6 -0.00728 -0.01251 0.00563
Sr7 -0.00726 0.00143 -0.00255
Sr8 0.00184 0.01176 0.00445
Sr9 0.00399 -0.00578 -0.00187
Sr10 0.00904 0.00769 0.00332
Sr11 -0.00719 0.00076 -0.00122
Sr12 -0.00012 -0.00203 -0.00010
Ru1 0.05500 0.09220 0.05083
Ru2 0.00982 -0.00016 -0.00409

O3 moved by -0.00751 -0.01298 0.00000
O1 0.00637 -0.04247 0.00727
O2 -0.03870 -0.01616 0.00622
O3 0.13638 0.23869 0.13819
O4 -0.00674 0.01618 -0.01333
O5 0.01572 0.00283 -0.01218
O6 -0.02353 -0.04146 -0.04050
O7 -0.00182 -0.00078 -0.00355
O8 0.00439 -0.00396 -0.00736
O9 -0.00391 -0.00640 -0.00327
O10 -0.00152 -0.00754 0.00345
O11 -0.00334 0.00141 0.00083
O12 -0.00094 0.00512 0.00403
O13 -0.00137 0.00702 -0.00461
O14 0.00454 0.00384 -0.00474
O15 -0.00090 -0.00221 -0.00139
O16 -0.00036 -0.00743 0.00289
O17 -0.00425 -0.00444 0.00271
O18 -0.01786 -0.03263 -0.02645
O19 -0.00190 0.00243 -0.00627
O20 0.00350 0.00143 -0.00274
O21 -0.00211 0.00240 -0.00400
O22 -0.01250 0.01501 -0.02046
O23 -0.00747 0.00071 0.00184
O24 0.00144 0.00201 0.00115
O25 0.00791 -0.03323 0.01124
O26 0.00656 -0.00367 -0.00071
O27 -0.00475 -0.00751 -0.00057
O28 0.00251 -0.00390 0.00148
O29 0.01906 -0.00399 -0.02230
O30 -0.00076 0.00156 0.00183
O31 -0.00478 0.00237 0.00070
O32 -0.03236 -0.00802 0.01137
O33 -0.00361 -0.01003 -0.00170
O34 0.00037 0.00174 -0.00072
O35 -0.00518 -0.00449 0.00477
O36 0.00352 0.00245 0.00461
Ti1 -0.00347 0.00040 0.02290
Ti2 0.01175 0.02356 0.01530
Ti3 -0.01208 -0.00655 0.00914
Ti4 0.00558 -0.01456 0.00840
Ti5 -0.00931 0.01908 -0.01243
Ti6 0.02211 0.00458 -0.01236
Ge1 0.01585 0.00125 -0.01227
Ge2 0.00527 0.01422 0.01148
Ge3 0.00591 -0.01202 0.00751
Ge4 -0.00782 0.01333 -0.01160
Sr1 -0.00217 -0.00452 -0.01257
Sr2 -0.00095 -0.00313 0.00510
Sr3 -0.00339 0.00632 0.00316
Sr4 0.00070 -0.00008 0.00695
Sr5 -0.00431 -0.00705 -0.00320
Sr6 0.00758 0.01387 -0.00559
Sr7 0.00555 0.00037 0.00319
Sr8 0.00028 -0.01168 -0.00214
Sr9 -0.00424 0.00413 0.00059
Sr10 -0.00982 -0.00557 -0.00237
Sr11 0.00554 -0.00261 0.00188
Sr12 0.00050 0.00054 0.00016
Ru1 -0.05556 -0.09940 -0.05625
Ru2 -0.00511 -0.00134 0.00720

O3 moved by -0.00503 0.00000 0.01413
O1 -0.00231 0.00699 -0.01008
O2 -0.00043 -0.00674 -0.01131
O3 -0.02145 -0.08926 -0.15495
O4 0.01462 -0.00581 0.01433
O5 -0.01293 0.01395 0.02177
O6 0.01736 0.02578 0.01138
O7 0.00223 -0.00174 0.00322
O8 -0.00194 0.00257 0.00465
O9 0.00026 0.00414 0.00674
O10 -0.00188 0.00281 -0.00177
O11 -0.00222 0.00024 0.00066
O12 -0.00412 -0.00131 -0.00027
O13 -0.00224 0.00115 0.00284
O14 -0.00046 0.00026 0.00373
O15 -0.00258 0.00059 0.00603
O16 -0.00097 0.00064 0.00097
O17 0.00306 -0.00044 -0.00026
O18 0.00779 0.01239 0.00995
O19 0.00289 -0.00019 0.00252
O20 -0.00525 -0.00051 0.00557
O21 0.00518 0.00216 0.00747
O22 0.01763 -0.00461 0.01914
O23 -0.00068 -0.00162 0.00065
O24 -0.00053 -0.00349 -0.00157
O25 -0.00305 0.00213 -0.00783
O26 -0.00040 0.00060 -0.00137
O27 -0.00057 0.00154 -0.00118
O28 -0.00166 0.00020 0.00045
O29 -0.01361 0.02018 0.03106
O30 -0.00029 -0.00029 0.00045
O31 0.00030 -0.00164 -0.00002
O32 -0.00376 -0.00608 -0.00752
O33 -0.00026 -0.00033 -0.00277
O34 -0.00246 0.00368 -0.00204
O35 0.00327 0.00098 -0.00153
O36 0.00037 -0.00076 -0.00038
Ti1 -0.01326 -0.00605 0.02252
Ti2 -0.00583 -0.01174 -0.01121
Ti3 0.01302 -0.00222 -0.01021
Ti4 -0.00306 0.00522 -0.01159
Ti5 0.00123 -0.00102 0.00490
Ti6 0.00356 0.00349 0.00192
Ge1 0.00220 0.00077 0.00303
Ge2 -0.00310 -0.00471 -0.00702
Ge3 -0.00370 0.00715 -0.00923
Ge4 0.00074 -0.00346 0.00652
Sr1 -0.00039 0.00246 0.00192
Sr2 -0.00011 -0.00041 -0.00597
Sr3 0.00118 -0.00266 -0.00182
Sr4 0.00061 -0.00077 -0.00505
Sr5 0.00318 0.00850 -0.00239
Sr6 -0.00117 0.00002 0.00401
Sr7 -0.00336 0.00045 0.00037
Sr8 -0.00025 0.00102 0.00913
Sr9 0.00182 -0.00406 -0.00069
Sr10 0.00308 0.00024 0.00860
Sr11 -0.00299 -0.00023 0.00099
Sr12 -0.00026 -0.00067 -0.00174
Ru1 0.00798 0.03108 0.06187
Ru2 0.00997 -0.00058 -0.00766

O3 moved by 0.00503 0.00000 -0.01413
O1 -0.00043 -0.00575 0.00946
O2 0.00346 0.00367 0.00851
O3 0.01871 0.08291 0.14930
O4 -0.01301 0.00601 -0.01481
O5 0.01153 -0.01240 -0.02241
O6 -0.01736 -0.02357 -0.01098
O7 -0.00114 -0.00003 -0.00291
O8 0.00313 -0.00141 -0.00474
O9 -0.00136 -0.00200 -0.00533
O10 0.00044 -0.00132 -0.00019
O11 -0.00284 0.00091 0.00116
O12 0.00162 0.00153 -0.00007
O13 -0.00121 0.00581 -0.00858
O14 0.00379 0.00269 -0.00660
O15 -0.00018 -0.00216 -0.00662
O16 0.00117 -0.00248 0.00061
O17 -0.00121 -0.00082 0.00054
O18 -0.00993 -0.01750 -0.01337
O19 -0.00107 0.00232 -0.00496
O20 0.00271 0.00118 -0.00408
O21 -0.00304 0.00116 -0.00452
O22 -0.01991 0.00434 -0.01942
O23 -0.00438 0.00046 0.00110
O24 -0.00094 0.00197 -0.00046
O25 0.00196 -0.00391 0.00925
O26 0.00157 -0.00176 0.00127
O27 0.00164 0.00023 0.00149
O28 0.00167 -0.00253 0.00021
O29 0.01195 -0.02177 -0.03054
O30 0.00208 -0.00006 -0.00093
O31 0.00183 -0.00168 0.00297
O32 0.00150 0.00552 0.00890
O33 0.00207 -0.00183 0.00032
O34 0.00031 0.00148 -0.00142
O35 -0.00146 0.00030 0.00189
O36 -0.00017 0.00263 0.00205
Ti1 0.01382 0.01141 -0.01520
Ti2 0.00450 0.00858 0.00984
Ti3 -0.01328 -0.00205 0.01688
Ti4 0.00751 -0.01114 0.00906
Ti5 -0.00249 0.00408 -0.00607
Ti6 0.00081 0.00249 -0.00422
Ge1 0.00001 0.00095 -0.00463
Ge2 0.00205 0.00624 0.00813
Ge3 0.00584 -0.00887 0.00777
Ge4 -0.00181 0.00200 -0.00557
Sr1 0.00115 -0.00249 -0.00351
Sr2 -0.00037 -0.00148 0.00684
Sr3 -0.00134 0.00427 0.00057
Sr4 0.00106 0.00056 0.00726
Sr5 -0.00283 -0.00837 0.00226
Sr6 0.00155 0.00150 -0.00397
Sr7 0.00171 0.00130 0.00035
Sr8 0.00207 -0.00092 -0.00690
Sr9 -0.00196 0.00242 -0.00066
Sr10 -0.00371 0.00174 -0.00763
Sr11 0.00134 -0.00153 -0.00036
Sr12 0.00062 -0.00081 0.00181
Ru1 -0.00457 -0.03107 -0.05908
Ru2 -0.00519 -0.00096 0.01084

O4 moved by 0.00751 -0.01298 0.00000
O1 -0.00464 0.00338 -0.00389
O2 0.00290 -0.00076 -0.00105
O3 0.00855 0.01112 0.01356
O4 -0.14957 0.26077 -0.15345
O5 0.01178 -0.00255 -0.00265
O6 -0.00621 -0.03298 -0.00727
O7 -0.00228 0.00143 -0.00243
O8 0.00647 -0.00378 -0.00270
O9 -0.00176 -0.00090 -0.00073
O10 0.00486 -0.00744 -0.00066
O11 0.03689 -0.01203 -0.00847
O12 0.00331 0.00286 0.00004
O13 -0.00122 0.00451 -0.00341
O14 0.00510 0.00282 -0.00204
O15 -0.00064 -0.00691 -0.00139
O16 0.00019 -0.00232 0.00066
O17 -0.00409 -0.00484 0.00826
O18 0.00198 -0.00092 0.00358
O19 0.01887 -0.03143 0.02531
O20 -0.02223 0.00082 0.01974
O21 0.01131 0.01850 0.02059
O22 0.00227 0.00055 0.00536
O23 -0.00514 0.00159 0.00322
O24 0.00126 -0.00026 0.00238
O25 0.01893 -0.03864 0.03711
O26 0.00684 -0.00476 -0.00545
O27 0.00087 -0.00655 -0.00435
O28 0.00278 -0.00782 0.00488
O29 -0.00375 0.00034 0.00267
O30 0.00050 0.00197 -0.00004
O31 0.00082 0.00270 -0.00243
O32 -0.01041 0.00421 0.00422
O33 -0.00026 -0.00153 -0.00188
O34 0.00092 -0.00532 -0.00137
O35 -0.00521 -0.00216 0.00052
O36 -0.00939 -0.04225 -0.00891
Ti1 -0.00471 -0.00953 -0.00625
Ti2 0.00704 0.01496 0.01025
Ti3 -0.01226 0.00042 0.00875
Ti4 0.03407 -0.05214 0.01479
Ti5 -0.01156 0.02448 -0.01541
Ti6 0.01049 -0.00038 -0.00454
Ge1 -0.01317 0.00169 0.01050
Ge2 -0.00697 0.01402 -0.01119
Ge3 -0.00302 -0.01160 -0.00865
Ge4 0.00738 0.01189 0.01348
Sr1 0.00469 -0.00811 0.00278
Sr2 0.00119 -0.00500 0.00705
Sr3 -0.00040 0.00184 -0.00073
Sr4 -0.00559 -0.00048 -0.00179
Sr5 0.00119 -0.00082 -0.00549
Sr6 0.00385 0.00506 -0.00208
Sr7 -0.00020 0.00050 -0.00523
Sr8 -0.00444 -0.00072 0.00097
Sr9 -0.00801 0.01036 0.00462
Sr10 0.00368 -0.00529 0.00878
Sr11 0.00466 -0.00944 0.00284
Sr12 0.00411 0.00429 -0.00394
Ru1 0.05871 -0.08669 0.04532
Ru2 0.00861 -0.00074 -0.00245

O4 moved by -0.00751 0.01298 0.00000
O1 0.00191 -0.00191 0.00330
O2 0.00038 -0.00220 -0.00185
O3 -0.01203 -0.01791 -0.01931
O4 0.15101 -0.26005 0.15180
O5 -0.01317 0.00471 0.00263
O6 0.00593 0.03481 0.00771
O7 0.00334 -0.00315 0.00274
O8 -0.00536 0.00497 0.00260
O9 0.00061 0.00295 0.00216
O10 -0.00643 0.00890 -0.00134
O11 -0.04281 0.01329 0.01054
O12 -0.00587 -0.00268 -0.00042
O13 -0.00222 0.00245 -0.00232
O14 -0.00176 0.00015 -0.00083
O15 -0.00210 0.00551 0.00082
O16 0.00003 0.00051 0.00093
O17 0.00590 0.00361 -0.00794
O18 -0.00418 -0.00429 -0.00715
O19 -0.01742 0.03419 -0.02814
O20 0.02000 -0.00054 -0.01804
O21 -0.00893 -0.01553 -0.01741
O22 -0.00479 -0.00077 -0.00573
O23 0.00008 -0.00273 -0.00145
O24 -0.00270 -0.00120 -0.00435
O25 -0.01988 0.03626 -0.03513
O26 -0.00561 0.00359 0.00536
O27 0.00023 0.00829 0.00469
O28 -0.00274 0.00538 -0.00413
O29 0.00232 -0.00248 -0.00280
O30 0.00133 -0.00230 -0.00041
O31 0.00134 -0.00608 0.00539
O32 0.00795 -0.00460 -0.00307
O33 0.00209 -0.00057 -0.00059
O34 -0.00305 0.01061 -0.00213
O35 0.00702 0.00343 -0.00017
O36 0.00996 0.04482 0.01082
Ti1 0.00457 0.01389 0.01303
Ti2 -0.00821 -0.01800 -0.01149
Ti3 0.01212 -0.00476 -0.00211
Ti4 -0.03347 0.05259 -0.02348
Ti5 0.01017 -0.02126 0.01401
Ti6 -0.00619 0.00630 0.00221
Ge1 0.01546 0.00012 -0.01210
Ge2 0.00599 -0.01266 0.01238
Ge3 0.00516 0.00977 0.00713
Ge4 -0.00854 -0.01345 -0.01252
Sr1 -0.00379 0.00786 -0.00357
Sr2 -0.00144 0.00270 -0.00670
Sr3 0.00023 -0.00022 -0.00055
Sr4 0.00732 0.00033 0.00406
Sr5 -0.00063 0.00120 0.00478
Sr6 -0.00344 -0.00355 0.00213
Sr7 -0.00147 0.00131 0.00592
Sr8 0.00616 0.00089 0.00129
Sr9 0.00784 -0.01200 -0.00593
Sr10 -0.00442 0.00757 -0.00729
Sr11 -0.00669 0.00746 -0.00221
Sr12 -0.00380 -0.00579 0.00401
Ru1 -0.04944 0.08111 -0.03543
Ru2 -0.00390 -0.00082 0.00558

O4 moved by 0.00751 0.01298 0.00000
O1 0.00073 0.00087 0.00325
O2 0.00289 -0.00178 -0.00110
O3 -0.00198 -0.01476 -0.00098
O4 0.01051 -0.16796 0.07639
O5 -0.00346 -0.00423 0.00413
O6 -0.00084 0.02860 0.00226
O7 0.00201 0.00020 0.00269
O8 -0.00252 0.00302 0.00172
O9 0.00142 0.00393 0.00156
O10 0.00044 0.00620 -0.00135
O11 -0.00930 -0.00619 0.00527
O12 -0.00009 -0.00118 -0.00002
O13 0.00000 0.00177 -0.00283
O14 0.00253 0.00117 -0.00063
O15 -0.00179 0.00212 0.00004
O16 -0.00016 0.00032 0.00013
O17 0.00296 0.00147 -0.00383
O18 -0.00199 -0.00278 -0.00334
O19 -0.00860 0.01683 -0.01402
O20 0.01000 0.00836 -0.02708
O21 0.00336 -0.00970 0.00846
O22 -0.00054 -0.00148 0.00068
O23 -0.00161 -0.00118 0.00052
O24 -0.00134 -0.00045 -0.00225
O25 -0.01818 0.01476 -0.01532
O26 -0.00334 0.00230 0.00346
O27 0.00024 0.00341 0.00095
O28 -0.00168 0.00332 -0.00377
O29 0.00179 -0.00163 -0.00151
O30 0.00044 -0.00226 -0.00165
O31 0.00214 -0.00391 0.00152
O32 -0.00053 0.00164 -0.00774
O33 0.00226 0.00049 -0.00151
O34 0.00075 0.00969 -0.00205
O35 0.00582 0.00525 -0.00052
O36 0.00049 0.04051 0.00572
Ti1 -0.00119 0.00639 0.00357
Ti2 -0.00705 -0.01588 -0.00827
Ti3 0.00105 -0.00259 0.00141
Ti4 0.00797 0.03778 -0.01155
Ti5 0.00600 -0.01050 0.00751
Ti6 -0.00229 0.00462 0.00343
Ge1 0.00213 0.00089 -0.00271
Ge2 0.00355 -0.00600 0.00610
Ge3 0.00029 0.00110 -0.00116
Ge4 -0.00717 -0.01276 -0.00860
Sr1 -0.00674 0.00294 -0.00259
Sr2 0.00415 0.00340 -0.00324
Sr3 -0.00023 -0.00072 -0.00104
Sr4 0.00162 0.00085 0.00121
Sr5 0.00026 0.00144 0.00176
Sr6 -0.00212 -0.00306 0.00184
Sr7 -0.00007 0.00225 0.00306
Sr8 0.00160 0.00096 0.00072
Sr9 0.00610 -0.00556 -0.00319
Sr10 0.00297 0.00718 -0.00324
Sr11 -0.00617 -0.00003 0.00053
Sr12 -0.00233 -0.00568 0.00276
Ru1 0.01026 0.05697 -0.02289
Ru2 -0.00548 -0.00070 0.00723

O4 moved by -0.00751 -0.01298 0.00000
O1 -0.00349 0.00063 -0.00381
O2 0.00043 -0.00116 -0.00176
O3 -0.00131 0.00774 -0.00462
O4 -0.00883 0.16770 -0.07676
O5 0.00198 0.00647 -0.00424
O6 0.00079 -0.02699 -0.00172
O7 -0.00094 -0.00193 -0.00245
O8 0.00375 -0.00189 -0.00186
O9 -0.00256 -0.00187 -0.00018
O10 -0.00179 -0.00480 -0.00063
O11 0.00468 0.00709 -0.00356
O12 -0.00241 0.00142 -0.00036
O13 -0.00340 0.00518 -0.00296
O14 0.00080 0.00180 -0.00229
O15 -0.00097 -0.00363 -0.00065
O16 0.00039 -0.00216 0.00151
O17 -0.00113 -0.00273 0.00414
O18 -0.00016 -0.00240 -0.00014
O19 0.01046 -0.01465 0.01158
O20 -0.01249 -0.00769 0.02836
O21 -0.00100 0.01318 -0.00517
O22 -0.00196 0.00125 -0.00100
O23 -0.00349 0.00006 0.00129
O24 -0.00013 -0.00105 0.00023
O25 0.01720 -0.01677 0.01683
O26 0.00449 -0.00346 -0.00352
O27 0.00086 -0.00165 -0.00065
O28 0.00164 -0.00567 0.00448
O29 -0.00324 -0.00052 0.00146
O30 0.00139 0.00195 0.00124
O31 -0.00002 0.00062 0.00143
O32 -0.00194 -0.00239 0.00939
O33 -0.00047 -0.00263 -0.00091
O34 -0.00299 -0.00449 -0.00145
O35 -0.00402 -0.00403 0.00085
O36 -0.00038 -0.03798 -0.00408
Ti1 0.00099 -0.00211 0.00304
Ti2 0.00579 0.01297 0.00713
Ti3 -0.00118 -0.00171 0.00532
Ti4 -0.00508 -0.04234 0.00739
Ti5 -0.00728 0.01360 -0.00879
Ti6 0.00676 0.00128 -0.00595
Ge1 -0.00015 0.00083 0.00131
Ge2 -0.00464 0.00756 -0.00506
Ge3 0.00182 -0.00300 -0.00036
Ge4 0.00613 0.01129 0.00958
Sr1 0.00796 -0.00299 0.00184
Sr2 -0.00460 -0.00543 0.00403
Sr3 0.00008 0.00235 -0.00023
Sr4 0.00002 -0.00103 0.00102
Sr5 0.00028 -0.00103 -0.00250
Sr6 0.00247 0.00459 -0.00184
Sr7 -0.00158 -0.00047 -0.00244
Sr8 0.00017 -0.00074 0.00152
Sr9 -0.00630 0.00404 0.00191
Sr10 -0.00348 -0.00530 0.00434
Sr11 0.00376 -0.00232 0.00019
Sr12 0.00269 0.00423 -0.00265
Ru1 -0.00458 -0.05590 0.02716
Ru2 0.01019 -0.00088 -0.00408

O4 moved by -0.00503 0.00000 0.01413
O1 -0.00056 0.00267 -0.00109
O2 0.00198 -0.00097 -0.00129
O3 0.01229 0.00004 0.01178
O4 -0.02352 0.09375 -0.15945
O5 -0.00168 0.00716 -0.00952
O6 -0.00276 -0.00470 -0.00863
O7 0.00077 0.00203 -0.00131
O8 0.00318 0.00052 -0.00139
O9 -0.00141 -0.00015 0.00015
O10 -0.00239 0.00051 -0.00235
O11 -0.00843 0.00830 -0.00974
O12 -0.00207 -0.00002 -0.00156
O13 -0.00439 0.00480 -0.00271
O14 0.00372 0.00262 -0.00230
O15 -0.00259 -0.00280 -0.00089
O16 -0.00080 -0.00106 0.00489
O17 -0.00201 -0.00242 0.00486
O18 0.00101 -0.00115 0.00189
O19 0.01014 -0.01478 0.01097
O20 -0.01836 -0.02129 0.03440
O21 0.02077 0.00692 0.02107
O22 0.00277 -0.00058 0.00583
O23 -0.00385 0.00055 0.00519
O24 0.00065 0.00013 0.00172
O25 0.01767 -0.02237 0.00845
O26 0.00304 -0.00069 -0.00131
O27 -0.00088 -0.00052 0.00000
O28 0.00070 -0.00600 0.00880
O29 -0.00360 -0.00040 0.00476
O30 0.00001 0.00073 0.00401
O31 -0.00076 -0.00163 0.00232
O32 -0.00225 -0.00989 0.01085
O33 0.00033 -0.00134 -0.00073
O34 -0.00215 0.00157 -0.00293
O35 0.00004 -0.00073 -0.00098
O36 -0.00119 -0.00368 -0.00979
Ti1 -0.00544 -0.00490 -0.00648
Ti2 0.00142 0.00145 0.00615
Ti3 -0.00011 -0.00229 0.00804
Ti4 0.00094 -0.01452 0.03762
Ti5 -0.00533 0.01134 -0.01189
Ti6 0.00879 0.00335 -0.01073
Ge1 0.00283 0.00139 0.00105
Ge2 -0.00292 0.00585 -0.00598
Ge3 -0.00413 -0.00924 -0.00843
Ge4 0.00032 0.00132 0.00528
Sr1 0.00143 -0.00049 0.00753
Sr2 0.00207 -0.00811 0.00019
Sr3 -0.00053 0.00052 -0.00221
Sr4 -0.00174 0.00044 0.00175
Sr5 0.00086 0.00024 -0.00543
Sr6 0.00163 0.00272 -0.00059
Sr7 -0.00108 0.00147 -0.00598
Sr8 -0.00182 -0.00009 0.00121
Sr9 -0.00179 0.00003 0.00310
Sr10 0.00024 -0.00260 -0.00016
Sr11 0.00013 -0.00054 0.00757
Sr12 0.00152 0.00291 -0.00052
Ru1 -0.00415 -0.02591 0.06437
Ru2 0.01341 0.00055 -0.00947

O4 moved by 0.00503 0.00000 -0.01413
O1 -0.00220 -0.00112 0.00045
O2 0.00135 -0.00197 -0.00162
O3 -0.01547 -0.00686 -0.01741
O4 0.02526 -0.09365 0.15960
O5 0.00033 -0.00504 0.00942
O6 0.00275 0.00714 0.00930
O7 0.00032 -0.00382 0.00166
O8 -0.00199 0.00060 0.00133
O9 0.00030 0.00227 0.00132
O10 0.00100 0.00094 0.00036
O11 0.00392 -0.00734 0.01134
O12 -0.00042 0.00028 0.00117
O13 0.00101 0.00215 -0.00301
O14 -0.00039 0.00033 -0.00057
O15 -0.00014 0.00127 0.00034
O16 0.00102 -0.00083 -0.00327
O17 0.00385 0.00117 -0.00453
O18 -0.00317 -0.00402 -0.00538
O19 -0.00832 0.01696 -0.01351
O20 0.01603 0.02244 -0.03341
O21 -0.01884 -0.00360 -0.01813
O22 -0.00529 0.00036 -0.00620
O23 -0.00126 -0.00169 -0.00339
O24 -0.00211 -0.00162 -0.00371
O25 -0.01862 0.02008 -0.00704
O26 -0.00184 -0.00044 0.00116
O27 0.00195 0.00228 0.00026
O28 -0.00071 0.00367 -0.00805
O29 0.00219 -0.00173 -0.00481
O30 0.00180 -0.00102 -0.00442
O31 0.00285 -0.00165 0.00057
O32 -0.00029 0.00878 -0.00899
O33 0.00147 -0.00082 -0.00174
O34 0.00001 0.00352 -0.00056
O35 0.00176 0.00196 0.00131
O36 0.00134 0.00512 0.01139
Ti1 0.00518 0.00910 0.01313
Ti2 -0.00276 -0.00457 -0.00756
Ti3 -0.00015 -0.00197 -0.00139
Ti4 0.00205 0.01075 -0.04120
Ti5 0.00402 -0.00823 0.01062
Ti6 -0.00421 0.00260 0.00824
Ge1 -0.00083 0.00030 -0.00231
Ge2 0.00184 -0.00430 0.00697
Ge3 0.00627 0.00748 0.00690
Ge4 -0.00132 -0.00272 -0.00407
Sr1 -0.00072 0.00014 -0.00827
Sr2 -0.00231 0.00585 0.00013
Sr3 0.00038 0.00110 0.00092
Sr4 0.00340 -0.00065 0.00042
Sr5 -0.00035 0.00019 0.00461
Sr6 -0.00129 -0.00122 0.00070
Sr7 -0.00056 0.00029 0.00663
Sr8 0.00349 0.00030 0.00104
Sr9 0.00163 -0.00161 -0.00439
Sr10 -0.00095 0.00483 0.00198
Sr11 -0.00190 -0.00137 -0.00681
Sr12 -0.00115 -0.00436 0.00054
Ru1 0.00959 0.02612 -0.06070
Ru2 -0.00881 -0.00212 0.01259

O5 moved by 0.00751 -0.01298 0.00000
O1 -0.00045 -0.00197 -0.00049
O2 -0.00190 -0.00141 -0.00088
O3 -0.00004 -0.01232 -0.02073
O4 0.01331 -0.00329 -0.00183
O5 -0.15329 0.07826 0.07610
O6 0.00254 0.01036 0.00568
O7 0.00394 -0.00215 0.00096
O8 -0.00300 0.00035 -0.00014
O9 -0.00123 -0.00038 0.00122
O10 -0.00298 0.00124 -0.00081
O11 0.00024 -0.00228 0.00087
O12 -0.00200 0.01201 0.00544
O13 -0.01240 0.00588 0.00604
O14 0.02121 0.00295 -0.01664
O15 -0.00081 -0.01428 -0.02767
O16 -0.00203 0.00187 -0.00326
O17 0.00205 -0.00263 -0.00348
O18 -0.00246 -0.00406 -0.00359
O19 0.00216 -0.00354 -0.00108
O20 0.00135 -0.00152 0.00135
O21 0.00438 0.00287 0.00222
O22 -0.00234 0.00293 -0.00378
O23 0.00157 -0.00015 0.00007
O24 -0.00019 -0.00208 -0.00318
O25 -0.00991 0.00307 0.00442
O26 -0.00014 -0.00285 0.00358
O27 -0.00014 -0.00049 0.00060
O28 0.00069 -0.00306 0.00107
O29 -0.00121 -0.00263 -0.00139
O30 0.00140 -0.00077 -0.00095
O31 0.00342 -0.00294 0.00358
O32 0.01812 0.00976 -0.01807
O33 0.00517 0.00105 0.00272
O34 0.03390 -0.01731 0.00338
O35 0.00669 -0.00416 0.00029
O36 0.00187 -0.00514 0.00052
Ti1 0.00657 0.00837 0.01072
Ti2 -0.00196 -0.00373 -0.00364
Ti3 0.03546 -0.03235 -0.00767
Ti4 -0.00574 0.00579 -0.00457
Ti5 0.00044 0.00234 0.00010
Ti6 -0.00964 0.00077 0.00457
Ge1 0.00128 -0.00108 -0.00498
Ge2 0.00657 0.00862 0.00863
Ge3 -0.00821 -0.00224 0.00531
Ge4 -0.00873 0.01121 -0.00945
Sr1 0.00301 0.00487 -0.00118
Sr2 0.00185 -0.00632 -0.00254
Sr3 -0.00068 0.00159 -0.00062
Sr4 0.00186 -0.00159 0.00257
Sr5 0.00165 -0.00359 0.00565
Sr6 0.00099 -0.00053 0.00052
Sr7 -0.00125 0.00181 0.00061
Sr8 0.00427 -0.00612 -0.00319
Sr9 0.00686 0.00289 -0.00324
Sr10 -0.00304 0.00503 0.00034
Sr11 -0.00759 -0.00254 -0.00247
Sr12 -0.00344 0.00434 0.00257
Ru1 0.05051 -0.04040 -0.00987
Ru2 0.00147 0.00167 -0.00037

O5 moved by -0.00751 0.01298 0.00000
O1 -0.00231 0.00351 -0.00005
O2 0.00525 -0.00156 -0.00200
O3 -0.00325 0.00554 0.01532
O4 -0.01199 0.00376 0.00144
O5 0.15111 -0.07563 -0.07594
O6 -0.00246 -0.00805 -0.00505
O7 -0.00285 0.00037 -0.00065
O8 0.00420 0.00082 0.00003
O9 0.00011 0.00244 0.00016
O10 0.00153 0.00022 -0.00119
O11 -0.00540 0.00337 0.00091
O12 -0.00093 -0.01200 -0.00589
O13 0.00898 0.00066 -0.01129
O14 -0.01779 -0.00007 0.01370
O15 -0.00197 0.01278 0.02687
O16 0.00225 -0.00371 0.00488
O17 -0.00023 0.00137 0.00383
O18 0.00030 -0.00110 0.00011
O19 -0.00035 0.00569 -0.00139
O20 -0.00375 0.00222 0.00005
O21 -0.00228 0.00044 0.00072
O22 -0.00020 -0.00316 0.00341
O23 -0.00664 -0.00101 0.00171
O24 -0.00127 0.00057 0.00117
O25 0.00883 -0.00522 -0.00294
O26 0.00133 0.00170 -0.00366
O27 0.00123 0.00226 -0.00025
O28 -0.00060 0.00059 -0.00029
O29 -0.00029 0.00049 0.00140
O30 0.00045 0.00048 0.00056
O31 -0.00131 -0.00038 -0.00064
O32 -0.02071 -0.01063 0.01967
O33 -0.00336 -0.00317 -0.00515
O34 -0.03550 0.02231 -0.00691
O35 -0.00483 0.00547 0.00003
O36 -0.00166 0.00702 0.00110
Ti1 -0.00678 -0.00416 -0.00419
Ti2 0.00063 0.00060 0.00238
Ti3 -0.03316 0.02865 0.01253
Ti4 0.01024 -0.01181 0.00224
Ti5 -0.00180 0.00086 -0.00152
Ti6 0.01404 0.00514 -0.00705
Ge1 0.00092 0.00296 0.00358
Ge2 -0.00763 -0.00717 -0.00759
Ge3 0.01040 0.00050 -0.00678
Ge4 0.00769 -0.01275 0.01047
Sr1 -0.00261 -0.00443 0.00049
Sr2 -0.00252 0.00448 0.00339
Sr3 0.00054 0.00004 -0.00067
Sr4 -0.00012 0.00142 -0.00034
Sr5 -0.00109 0.00399 -0.00651
Sr6 -0.00065 0.00198 -0.00046
Sr7 -0.00042 -0.00004 0.00007
Sr8 -0.00250 0.00634 0.00560
Sr9 -0.00704 -0.00528 0.00199
Sr10 0.00259 -0.00318 0.00053
Sr11 0.00597 0.00076 0.00314
Sr12 0.00380 -0.00584 -0.00248
Ru1 -0.04722 0.04157 0.01395
Ru2 0.00305 -0.00300 0.00337

O5 moved by 0.00751 0.01298 0.00000
O1 -0.00202 0.00198 0.00016
O2 0.00096 0.00044 0.00199
O3 -0.01133 -0.00907 -0.00061
O4 -0.00193 -0.00510 0.00381
O5 -0.14976 -0.07416 0.07094
O6 0.02401 0.01390 0.00122
O7 0.00384 -0.00202 0.00155
O8 0.00086 0.00274 0.00233
O9 0.00095 0.00466 0.00139
O10 0.00068 0.00717 -0.00170
O11 0.00252 0.00568 0.00089
O12 0.03363 0.02049 0.00350
O13 -0.00237 0.01738 -0.02922
O14 0.01890 0.00125 -0.01467
O15 -0.01267 -0.00398 0.00678
O16 -0.00001 0.00020 -0.00028
O17 0.00047 0.00020 -0.00049
O18 -0.00077 -0.00100 -0.00120
O19 0.00032 0.00205 -0.00035
O20 -0.00406 0.00046 0.00131
O21 0.00385 0.00252 0.00199
O22 -0.00088 0.00096 -0.00209
O23 0.00168 -0.00103 0.00021
O24 -0.00105 -0.00276 -0.00345
O25 0.00062 0.00076 -0.00741
O26 -0.00134 -0.00063 -0.00010
O27 0.00096 0.00259 -0.00042
O28 -0.00206 0.00195 -0.00256
O29 -0.00013 -0.00011 -0.00203
O30 -0.00008 -0.00274 -0.00272
O31 0.00537 -0.00435 0.00529
O32 0.02125 -0.00770 -0.01475
O33 0.00328 0.00008 0.00019
O34 -0.00378 -0.00736 0.00322
O35 0.00487 0.00440 -0.00006
O36 -0.00157 0.00129 0.00100
Ti1 0.00166 0.00204 0.00400
Ti2 -0.00949 -0.01410 -0.00782
Ti3 0.03667 0.02275 -0.00612
Ti4 0.00164 -0.00210 -0.00355
Ti5 0.00362 -0.00283 0.00515
Ti6 -0.00927 0.00539 0.00518
Ge1 -0.00600 -0.01011 -0.00996
Ge2 0.00047 -0.00057 0.00022
Ge3 -0.00729 0.00087 0.00414
Ge4 -0.00149 0.00019 -0.00188
Sr1 0.00644 -0.00334 -0.00212
Sr2 0.00071 0.00474 -0.00299
Sr3 -0.00075 -0.00012 -0.00077
Sr4 -0.00154 -0.00438 0.00348
Sr5 0.00208 0.00226 0.00346
Sr6 -0.00146 -0.00328 0.00141
Sr7 -0.00124 0.00074 0.00044
Sr8 0.00373 0.00546 -0.00296
Sr9 0.00312 -0.00658 -0.00019
Sr10 0.00018 0.00231 0.00051
Sr11 -0.00790 0.00199 -0.00246
Sr12 0.00073 0.00023 0.00051
Ru1 0.04290 0.03646 -0.02010
Ru2 0.00929 -0.00912 0.00871

O5 moved by -0.00751 -0.01298 0.00000
O1 -0.00074 -0.00047 -0.00072
O2 0.00234 -0.00340 -0.00485
O3 0.00772 0.00206 -0.00501
O4 0.00384 0.00541 -0.00427
O5 0.14801 0.07590 -0.07116
O6 -0.02453 -0.01183 -0.00065
O7 -0.00278 0.00027 -0.00126
O8 0.00038 -0.00156 -0.00249
O9 -0.00208 -0.00259 0.00001
O10 -0.00216 -0.00567 -0.00030
O11 -0.00754 -0.00457 0.00089
O12 -0.03549 -0.02002 -0.00389
O13 -0.00112 -0.01047 0.02336
O14 -0.01560 0.00177 0.01179
O15 0.00994 0.00275 -0.00702
O16 0.00026 -0.00205 0.00194
O17 0.00133 -0.00140 0.00090
O18 -0.00138 -0.00416 -0.00229
O19 0.00150 0.00013 -0.00214
O20 0.00160 0.00021 0.00015
O21 -0.00172 0.00079 0.00094
O22 -0.00166 -0.00119 0.00169
O23 -0.00677 -0.00013 0.00156
O24 -0.00044 0.00127 0.00147
O25 -0.00175 -0.00286 0.00905
O26 0.00255 -0.00052 0.00000
O27 0.00015 -0.00081 0.00077
O28 0.00213 -0.00435 0.00327
O29 -0.00131 -0.00201 0.00192
O30 0.00190 0.00243 0.00229
O31 -0.00324 0.00101 -0.00231
O32 -0.02381 0.00720 0.01640
O33 -0.00149 -0.00222 -0.00265
O34 0.00119 0.01277 -0.00676
O35 -0.00316 -0.00310 0.00041
O36 0.00178 0.00059 0.00064
Ti1 -0.00184 0.00227 0.00267
Ti2 0.00829 0.01106 0.00664
Ti3 -0.03490 -0.02773 0.01120
Ti4 0.00276 -0.00382 0.00113
Ti5 -0.00496 0.00597 -0.00656
Ti6 0.01370 0.00058 -0.00764
Ge1 0.00818 0.01185 0.00840
Ge2 -0.00164 0.00192 0.00078
Ge3 0.00952 -0.00259 -0.00562
Ge4 0.00050 -0.00185 0.00301
Sr1 -0.00595 0.00371 0.00139
Sr2 -0.00136 -0.00665 0.00378
Sr3 0.00060 0.00174 -0.00051
Sr4 0.00324 0.00420 -0.00122
Sr5 -0.00154 -0.00181 -0.00423
Sr6 0.00186 0.00480 -0.00140
Sr7 -0.00041 0.00102 0.00024
Sr8 -0.00201 -0.00526 0.00535
Sr9 -0.00338 0.00411 -0.00106
Sr10 -0.00070 -0.00039 0.00042
Sr11 0.00635 -0.00372 0.00316
Sr12 -0.00033 -0.00177 -0.00045
Ru1 -0.03922 -0.03440 0.02433
Ru2 -0.00465 0.00760 -0.00559

O5 moved by -0.00503 0.00000 0.01413
O1 -0.00177 0.00272 -0.00048
O2 0.00556 -0.00066 -0.00393
O3 -0.00389 0.01818 0.02294
O4 -0.00072 0.00672 -0.01002
O5 0.23879 -0.00210 -0.22664
O6 -0.01392 -0.01488 -0.01180
O7 -0.00373 0.00184 -0.00170
O8 0.00515 0.00147 -0.00207
O9 -0.00126 -0.00158 -0.00099
O10 -0.00037 -0.00314 -0.00197
O11 -0.00619 -0.00065 -0.00036
O12 -0.01542 -0.01794 -0.01535
O13 -0.00158 -0.02806 0.03231
O14 -0.03328 0.00021 0.02511
O15 -0.00373 0.02788 0.03525
O16 0.00317 -0.00440 0.00873
O17 -0.00180 0.00140 0.00786
O18 0.00029 -0.00101 0.00098
O19 0.00038 0.00591 -0.00272
O20 0.00104 -0.00005 -0.00094
O21 -0.00291 -0.00075 0.00061
O22 -0.00088 -0.00332 0.00738
O23 -0.00665 -0.00060 0.00830
O24 -0.00119 0.00148 0.00542
O25 -0.00205 -0.01006 0.01040
O26 0.00214 -0.00056 -0.00167
O27 0.00083 0.00070 0.00077
O28 0.00255 -0.00527 0.00509
O29 -0.00393 -0.00051 0.00750
O30 0.00226 0.00322 0.00609
O31 -0.00272 0.00226 -0.00229
O32 -0.04825 -0.00015 0.02562
O33 -0.00290 -0.00436 -0.00452
O34 -0.01306 0.01801 -0.01813
O35 -0.00363 0.00098 -0.00116
O36 -0.00022 0.00415 -0.00052
Ti1 -0.00693 -0.00928 -0.01085
Ti2 0.00477 0.00795 0.01043
Ti3 -0.04438 0.00463 0.04988
Ti4 0.00657 -0.00951 0.00679
Ti5 -0.00451 0.00918 -0.01236
Ti6 0.02096 0.00267 -0.01884
Ge1 0.00432 0.00737 0.00971
Ge2 -0.01039 -0.01150 -0.01187
Ge3 0.01611 -0.00070 -0.01362
Ge4 0.00511 -0.00756 0.01001
Sr1 -0.00416 -0.00150 0.00822
Sr2 -0.00870 -0.00065 0.00362
Sr3 0.00059 0.00112 -0.00217
Sr4 0.00288 0.00449 -0.00103
Sr5 -0.00037 0.00249 -0.01447
Sr6 0.00074 0.00471 -0.00131
Sr7 -0.00106 -0.00022 -0.00160
Sr8 -0.00638 0.00139 0.00310
Sr9 -0.00592 -0.00031 0.00766
Sr10 0.00286 -0.00446 0.00038
Sr11 0.00743 -0.00183 0.00663
Sr12 0.00411 -0.00586 -0.00107
Ru1 -0.06285 -0.00266 0.07975
Ru2 -0.00692 0.01297 -0.01018

O5 moved by 0.00503 0.00000 -0.01413
O1 -0.00099 -0.00114 -0.00018
O2 -0.00220 -0.00227 0.00097
O3 0.00076 -0.02444 -0.02824
O4 0.00288 -0.00659 0.00949
O5 -0.23980 0.00458 0.22666
O6 0.01387 0.01707 0.01230
O7 0.00488 -0.00364 0.00205
O8 -0.00398 -0.00029 0.00202
O9 0.00015 0.00370 0.00247
O10 -0.00108 0.00461 -0.00002
O11 0.00110 0.00180 0.00214
O12 0.01250 0.01810 0.01527
O13 -0.00194 0.03563 -0.03855
O14 0.03711 0.00277 -0.02849
O15 0.00088 -0.03007 -0.03639
O16 -0.00297 0.00256 -0.00711
O17 0.00366 -0.00268 -0.00762
O18 -0.00243 -0.00411 -0.00445
O19 0.00144 -0.00380 0.00032
O20 -0.00356 0.00072 0.00253
O21 0.00508 0.00411 0.00241
O22 -0.00161 0.00314 -0.00780
O23 0.00158 -0.00056 -0.00648
O24 -0.00025 -0.00304 -0.00749
O25 0.00080 0.00787 -0.00897
O26 -0.00097 -0.00058 0.00154
O27 0.00026 0.00106 -0.00049
O28 -0.00253 0.00295 -0.00444
O29 0.00250 -0.00156 -0.00760
O30 -0.00045 -0.00353 -0.00650
O31 0.00484 -0.00556 0.00520
O32 0.04528 -0.00064 -0.02416
O33 0.00470 0.00219 0.00204
O34 0.01055 -0.01285 0.01498
O35 0.00543 0.00025 0.00150
O36 0.00045 -0.00229 0.00214
Ti1 0.00660 0.01332 0.01749
Ti2 -0.00612 -0.01107 -0.01183
Ti3 0.05292 -0.00900 -0.04802
Ti4 -0.00217 0.00366 -0.00945
Ti5 0.00321 -0.00608 0.01120
Ti6 -0.01650 0.00325 0.01641
Ge1 -0.00216 -0.00561 -0.01107
Ge2 0.00942 0.01307 0.01293
Ge3 -0.01413 -0.00102 0.01217
Ge4 -0.00614 0.00604 -0.00886
Sr1 0.00473 0.00154 -0.00894
Sr2 0.00781 -0.00123 -0.00326
Sr3 -0.00075 0.00049 0.00088
Sr4 -0.00120 -0.00473 0.00320
Sr5 0.00094 -0.00205 0.01366
Sr6 -0.00043 -0.00328 0.00142
Sr7 -0.00060 0.00198 0.00227
Sr8 0.00843 -0.00116 -0.00017
Sr9 0.00573 -0.00169 -0.00890
Sr10 -0.00327 0.00627 0.00057
Sr11 -0.00916 0.00003 -0.00601
Sr12 -0.00377 0.00442 0.00109
Ru1 0.05895 0.00403 -0.07129
Ru2 0.01172 -0.01466 0.01336

O6 moved by 0.00751 -0.01298 0.00000
O1 -0.00188 -0.00245 0.00078
O2 -0.00215 -0.00461 0.00185
O3 -0.02096 -0.02088 -0.02312
O4 0.00285 -0.02884 0.00446
O5 -0.00651 0.00553 0.00526
O6 0.00528 0.16308 0.07195
O7 0.00135 0.00979 0.00515
O8 0.01060 -0.00715 -0.02524
O9 -0.01153 -0.01711 -0.01384
O10 -0.00135 -0.03746 0.00308
O11 0.00276 -0.00400 0.00013
O12 -0.00014 -0.00647 -0.00033
O13 -0.00215 0.00196 -0.00267
O14 0.00199 0.00194 -0.00079
O15 0.00076 0.00184 -0.00031
O16 -0.00009 0.00286 -0.00256
O17 0.00105 -0.00026 0.00034
O18 -0.00239 -0.00816 -0.00664
O19 0.00439 -0.00332 -0.00050
O20 -0.00258 -0.00120 0.00246
O21 0.00281 0.00129 0.00382
O22 -0.00218 -0.00043 -0.00168
O23 -0.00133 0.00013 -0.00014
O24 -0.00023 0.00045 -0.00024
O25 0.00141 0.00846 0.00596
O26 0.00174 -0.00052 0.00067
O27 0.00266 0.00042 0.00375
O28 -0.00047 -0.00125 -0.00046
O29 -0.00031 -0.00277 -0.00230
O30 -0.00038 -0.00443 -0.00473
O31 0.00285 -0.00344 0.00134
O32 0.00824 -0.00582 -0.01774
O33 0.00238 0.00162 -0.00064
O34 -0.00047 0.00417 -0.00171
O35 -0.00833 0.00497 0.00449
O36 0.00112 -0.00532 0.00041
Ti1 0.00779 0.01514 0.01166
Ti2 0.01632 -0.01846 0.00446
Ti3 0.00224 -0.00279 0.00087
Ti4 -0.00570 0.01301 -0.01000
Ti5 -0.00162 -0.00112 -0.00225
Ti6 -0.00656 0.00171 0.00765
Ge1 -0.00525 0.01287 -0.00973
Ge2 -0.00895 0.00045 0.00742
Ge3 0.00070 -0.00376 -0.00031
Ge4 0.00152 -0.00080 -0.00269
Sr1 0.00625 0.00520 -0.00330
Sr2 0.00274 -0.00794 -0.00067
Sr3 0.00091 -0.00010 0.00246
Sr4 -0.00139 0.00489 0.00390
Sr5 0.00047 -0.00153 0.00239
Sr6 0.00399 -0.00464 -0.00595
Sr7 -0.00096 0.00223 -0.00006
Sr8 0.00173 -0.00133 0.00070
Sr9 -0.00788 -0.00372 -0.00312
Sr10 -0.00317 0.00587 0.00203
Sr11 -0.00531 -0.00299 -0.00048
Sr12 0.00120 -0.00136 0.00059
Ru1 0.00514 -0.05860 -0.02166
Ru2 0.00695 0.00516 0.00576

O6 moved by -0.00751 0.01298 0.00000
O1 -0.00086 0.00399 -0.00138
O2 0.00545 0.00167 -0.00471
O3 0.01773 0.01422 0.01751
O4 -0.00085 0.02984 -0.00478
O5 0.00487 -0.00347 -0.00530
O6 -0.00619 -0.16097 -0.07194
O7 -0.00008 -0.01166 -0.00459
O8 -0.00937 0.00832 0.02489
O9 0.01043 0.01911 0.01525
O10 -0.00022 0.03822 -0.00504
O11 -0.00781 0.00514 0.00164
O12 -0.00247 0.00664 -0.00009
O13 -0.00122 0.00498 -0.00309
O14 0.00132 0.00099 -0.00211
O15 -0.00351 -0.00335 -0.00029
O16 0.00032 -0.00470 0.00416
O17 0.00079 -0.00098 -0.00004
O18 0.00023 0.00299 0.00312
O19 -0.00257 0.00548 -0.00198
O20 0.00013 0.00193 -0.00105
O21 -0.00069 0.00200 -0.00090
O22 -0.00036 0.00020 0.00129
O23 -0.00376 -0.00130 0.00194
O24 -0.00122 -0.00194 -0.00174
O25 -0.00270 -0.01045 -0.00468
O26 -0.00057 -0.00062 -0.00073
O27 -0.00156 0.00140 -0.00338
O28 0.00042 -0.00109 0.00119
O29 -0.00114 0.00061 0.00227
O30 0.00217 0.00413 0.00431
O31 -0.00072 0.00011 0.00165
O32 -0.01072 0.00508 0.01944
O33 -0.00057 -0.00380 -0.00180
O34 -0.00170 0.00100 -0.00179
O35 0.01041 -0.00354 -0.00417
O36 -0.00081 0.00721 0.00123
Ti1 -0.00797 -0.01090 -0.00502
Ti2 -0.01858 0.01447 -0.00676
Ti3 -0.00229 -0.00146 0.00579
Ti4 0.01012 -0.01900 0.00764
Ti5 0.00035 0.00410 0.00095
Ti6 0.01100 0.00425 -0.01014
Ge1 0.00738 -0.01110 0.00816
Ge2 0.00788 0.00103 -0.00633
Ge3 0.00143 0.00214 -0.00120
Ge4 -0.00267 -0.00070 0.00377
Sr1 -0.00568 -0.00559 0.00252
Sr2 -0.00316 0.00620 0.00148
Sr3 -0.00106 0.00171 -0.00376
Sr4 0.00310 -0.00508 -0.00162
Sr5 0.00006 0.00196 -0.00317
Sr6 -0.00369 0.00599 0.00614
Sr7 -0.00071 -0.00046 0.00074
Sr8 -0.00001 0.00157 0.00153
Sr9 0.00839 0.00164 0.00182
Sr10 0.00268 -0.00400 -0.00112
Sr11 0.00298 0.00170 0.00120
Sr12 -0.00089 -0.00012 -0.00052
Ru1 0.00093 0.06101 0.02613
Ru2 -0.00225 -0.00675 -0.00261

O6 moved by 0.00751 0.01298 0.00000
O1 -0.00060 0.00910 -0.00475
O2 0.00778 0.00362 -0.00608
O3 0.02223 0.03896 0.03778
O4 -0.00793 0.03272 -0.01024
O5 0.03192 0.00927 -0.01047
O6 -0.14139 -0.24733 -0.14277
O7 0.01251 -0.01646 0.02090
O8 -0.01834 0.00304 0.02051
O9 0.01986 0.03722 0.03008
O10 -0.00873 0.04521 -0.00967
O11 -0.00899 0.00376 0.00166
O12 0.00324 0.00932 0.00028
O13 -0.00110 0.00795 -0.00480
O14 0.00659 0.00009 -0.00264
O15 -0.00268 -0.00480 -0.00291
O16 -0.00073 -0.00483 0.00350
O17 0.00023 -0.00161 0.00102
O18 0.00153 0.00605 0.00432
O19 -0.00266 0.00484 -0.00264
O20 0.00040 0.00261 -0.00156
O21 -0.00143 -0.00136 -0.00088
O22 0.00116 -0.00010 0.00347
O23 -0.00494 -0.00278 0.00405
O24 0.00288 -0.00111 0.00462
O25 0.00672 -0.01614 0.01317
O26 0.00214 -0.00136 -0.00048
O27 -0.00280 -0.00119 -0.00412
O28 0.00205 -0.00256 0.00373
O29 -0.00261 0.00221 0.00445
O30 0.00326 0.00659 0.00538
O31 -0.00017 -0.00110 0.00105
O32 -0.01935 -0.00162 0.01495
O33 0.00090 -0.00524 -0.00487
O34 0.00484 -0.00169 -0.00075
O35 0.04183 0.01496 -0.00835
O36 0.00548 0.00932 0.00144
Ti1 -0.01282 -0.02253 -0.01204
Ti2 0.00373 0.00523 -0.01413
Ti3 -0.02021 -0.00248 0.01465
Ti4 0.01198 -0.02065 0.01030
Ti5 -0.00568 0.01272 -0.00857
Ti6 0.01371 0.00542 -0.00993
Ge1 0.00855 -0.01311 0.01162
Ge2 0.01010 0.00111 -0.00651
Ge3 -0.00431 0.01048 -0.00905
Ge4 -0.01607 -0.00133 0.01234
Sr1 -0.00762 -0.01357 0.00553
Sr2 0.00447 0.00738 0.00285
Sr3 -0.00015 0.00066 -0.00667
Sr4 0.00432 -0.00583 -0.00274
Sr5 0.00121 0.00217 -0.00535
Sr6 0.00269 0.00524 0.01286
Sr7 -0.00117 0.00011 0.00037
Sr8 -0.00577 0.00183 -0.00040
Sr9 0.00949 0.00569 0.00238
Sr10 0.00411 -0.00386 -0.00093
Sr11 0.00106 0.01065 0.00390
Sr12 -0.00629 -0.00052 -0.00316
Ru1 0.05549 0.09239 0.05129
Ru2 -0.00396 -0.01274 -0.00702

O6 moved by -0.00751 -0.01298 0.00000
O1 -0.00217 -0.00748 0.00418
O2 -0.00439 -0.00655 0.00322
O3 -0.02492 -0.04489 -0.04282
O4 0.00956 -0.03198 0.00980
O5 -0.03300 -0.00699 0.01052
O6 0.13923 0.24578 0.13933
O7 -0.01127 0.01505 -0.02049
O8 0.01975 -0.00154 -0.02047
O9 -0.02141 -0.03588 -0.02917
O10 0.00761 -0.04461 0.00796
O11 0.00396 -0.00265 0.00012
O12 -0.00572 -0.00924 -0.00069
O13 -0.00236 -0.00106 -0.00090
O14 -0.00328 0.00284 -0.00022
O15 -0.00010 0.00326 0.00233
O16 0.00095 0.00303 -0.00193
O17 0.00160 0.00038 -0.00075
O18 -0.00364 -0.01111 -0.00774
O19 0.00446 -0.00266 0.00020
O20 -0.00290 -0.00193 0.00307
O21 0.00353 0.00464 0.00385
O22 -0.00363 -0.00018 -0.00378
O23 -0.00008 0.00162 -0.00229
O24 -0.00434 -0.00040 -0.00666
O25 -0.00815 0.01387 -0.01211
O26 -0.00101 0.00025 0.00039
O27 0.00392 0.00303 0.00447
O28 -0.00205 0.00021 -0.00308
O29 0.00111 -0.00431 -0.00448
O30 -0.00149 -0.00704 -0.00594
O31 0.00237 -0.00228 0.00190
O32 0.01703 0.00047 -0.01410
O33 0.00096 0.00317 0.00244
O34 -0.00706 0.00690 -0.00275
O35 -0.04089 -0.01383 0.00896
O36 -0.00538 -0.00745 0.00017
Ti1 0.01247 0.02650 0.01842
Ti2 -0.00753 -0.01254 0.00886
Ti3 0.02010 -0.00169 -0.00798
Ti4 -0.00747 0.01472 -0.01273
Ti5 0.00446 -0.00977 0.00739
Ti6 -0.00957 0.00053 0.00769
Ge1 -0.00656 0.01498 -0.01324
Ge2 -0.01116 0.00032 0.00756
Ge3 0.00644 -0.01215 0.00755
Ge4 0.01519 -0.00028 -0.01141
Sr1 0.00821 0.01327 -0.00626
Sr2 -0.00474 -0.00881 -0.00248
Sr3 -0.00002 0.00091 0.00540
Sr4 -0.00269 0.00565 0.00499
Sr5 -0.00061 -0.00168 0.00453
Sr6 -0.00263 -0.00428 -0.01235
Sr7 -0.00051 0.00165 0.00031
Sr8 0.00745 -0.00154 0.00265
Sr9 -0.00934 -0.00757 -0.00367
Sr10 -0.00449 0.00574 0.00183
Sr11 -0.00315 -0.01227 -0.00329
Sr12 0.00671 -0.00101 0.00327
Ru1 -0.04617 -0.08247 -0.03996
Ru2 0.00877 0.01133 0.01029

O6 moved by -0.00503 0.00000 0.01413
O1 -0.00241 0.00288 -0.00106
O2 0.00403 -0.00089 -0.00298
O3 0.01598 0.02148 0.00857
O4 -0.00195 0.00415 -0.00921
O5 -0.00384 -0.00563 -0.00823
O6 -0.02015 -0.08682 -0.15326
O7 0.02006 -0.00558 0.01960
O8 -0.01349 0.01934 0.02937
O9 0.01037 0.01894 0.01442
O10 -0.00166 0.00694 -0.01123
O11 -0.00381 0.00184 -0.00036
O12 -0.00246 0.00074 -0.00166
O13 -0.00220 0.00342 -0.00232
O14 0.00362 0.00032 -0.00168
O15 -0.00493 -0.00247 0.00008
O16 -0.00122 -0.00300 0.00749
O17 0.00056 -0.00123 0.00313
O18 -0.00113 0.00212 0.00703
O19 -0.00209 0.00369 -0.00155
O20 -0.00107 -0.00026 0.00016
O21 0.00110 -0.00121 0.00067
O22 0.00041 -0.00085 0.00277
O23 -0.00421 -0.00165 0.00588
O24 0.00382 0.00013 0.00528
O25 0.01340 -0.00670 0.01585
O26 0.00156 -0.00092 -0.00066
O27 0.00070 -0.00124 -0.00139
O28 0.00188 -0.00299 0.00357
O29 -0.00235 0.00036 0.00326
O30 0.00090 0.00373 0.00796
O31 -0.00019 -0.00088 0.00148
O32 -0.01390 0.01333 0.02449
O33 -0.00163 -0.00209 -0.00110
O34 -0.00178 0.00254 -0.00324
O35 -0.00112 -0.00473 -0.00978
O36 -0.00111 0.00174 -0.00063
Ti1 -0.00577 -0.00841 -0.00735
Ti2 -0.01363 -0.00876 0.01967
Ti3 0.00119 -0.00077 0.00641
Ti4 0.00508 -0.00645 0.00464
Ti5 -0.00780 0.01005 -0.01005
Ti6 0.01484 0.00189 -0.01593
Ge1 0.00256 -0.00168 0.00522
Ge2 0.01102 -0.00011 -0.01116
Ge3 -0.00421 0.00720 -0.00927
Ge4 -0.00003 -0.00105 0.00435
Sr1 -0.00137 -0.00126 0.00359
Sr2 0.00223 0.00733 -0.00054
Sr3 -0.00062 0.00000 -0.00698
Sr4 0.00189 -0.00389 0.00000
Sr5 0.00051 0.00059 -0.00679
Sr6 0.00041 0.00462 0.00078
Sr7 -0.00119 0.00129 -0.00132
Sr8 -0.00163 0.00071 0.00171
Sr9 0.00335 -0.00152 0.00792
Sr10 0.00179 -0.00233 0.00040
Sr11 -0.00101 -0.00016 0.00841
Sr12 -0.00237 -0.00133 -0.00025
Ru1 0.00632 0.02987 0.05976
Ru2 -0.00127 -0.00440 -0.00400

O6 moved by 0.00503 0.00000 -0.01413
O1 -0.00037 -0.00135 0.00043
O2 -0.00071 -0.00208 0.00006
O3 -0.01935 -0.02828 -0.01403
O4 0.00375 -0.00414 0.00878
O5 0.00224 0.00764 0.00819
O6 0.01957 0.08833 0.15390
O7 -0.01920 0.00384 -0.01935
O8 0.01490 -0.01863 -0.03000
O9 -0.01148 -0.01686 -0.01305
O10 0.00018 -0.00512 0.00926
O11 -0.00126 -0.00068 0.00214
O12 -0.00007 -0.00050 0.00127
O13 -0.00122 0.00354 -0.00338
O14 -0.00033 0.00263 -0.00118
O15 0.00221 0.00098 -0.00063
O16 0.00145 0.00115 -0.00586
O17 0.00130 -0.00001 -0.00278
O18 -0.00104 -0.00736 -0.01053
O19 0.00393 -0.00157 -0.00085
O20 -0.00142 0.00096 0.00136
O21 0.00103 0.00454 0.00231
O22 -0.00294 0.00062 -0.00315
O23 -0.00090 0.00049 -0.00410
O24 -0.00530 -0.00164 -0.00727
O25 -0.01428 0.00468 -0.01431
O26 -0.00039 -0.00024 0.00054
O27 0.00041 0.00301 0.00167
O28 -0.00183 0.00060 -0.00286
O29 0.00089 -0.00248 -0.00335
O30 0.00093 -0.00398 -0.00837
O31 0.00229 -0.00242 0.00143
O32 0.01127 -0.01345 -0.02241
O33 0.00340 -0.00008 -0.00140
O34 -0.00038 0.00263 -0.00026
O35 0.00323 0.00609 0.01002
O36 0.00135 0.00013 0.00227
Ti1 0.00559 0.01270 0.01408
Ti2 0.01145 0.00440 -0.02161
Ti3 -0.00133 -0.00353 0.00015
Ti4 -0.00069 0.00056 -0.00725
Ti5 0.00646 -0.00690 0.00875
Ti6 -0.01025 0.00405 0.01345
Ge1 -0.00037 0.00336 -0.00658
Ge2 -0.01219 0.00160 0.01220
Ge3 0.00640 -0.00894 0.00776
Ge4 -0.00107 -0.00042 -0.00316
Sr1 0.00188 0.00080 -0.00434
Sr2 -0.00249 -0.00883 0.00071
Sr3 0.00050 0.00164 0.00571
Sr4 -0.00019 0.00370 0.00219
Sr5 0.00000 -0.00016 0.00604
Sr6 -0.00026 -0.00344 0.00000
Sr7 -0.00047 0.00046 0.00200
Sr8 0.00333 -0.00050 0.00056
Sr9 -0.00337 -0.00020 -0.00924
Sr10 -0.00229 0.00418 0.00057
Sr11 -0.00079 -0.00149 -0.00771
Sr12 0.00272 -0.00015 0.00028
Ru1 -0.00040 -0.02671 -0.05623
Ru2 0.00596 0.00281 0.00706

O7 moved by 0.00751 -0.01298 0.00000
O1 -0.00200 -0.00165 0.00143
O2 0.00073 -0.00463 0.00238
O3 -0.00072 -0.00266 -0.00082
O4 -0.00264 0.00196 -0.00403
O5 0.00468 0.00097 -0.00291
O6 0.01057 0.01780 0.01880
O7 -0.11692 0.20474 -0.09348
O8 0.03967 -0.01122 -0.00766
O9 -0.00957 -0.04440 -0.00802
O10 0.01633 -0.02767 0.02315
O11 0.00298 -0.00402 -0.00226
O12 0.00012 -0.00734 -0.00337
O13 0.00311 -0.00523 -0.00112
O14 0.05363 -0.01774 -0.00981
O15 0.00465 0.00311 0.00064
O16 -0.00003 0.00386 -0.00286
O17 0.00293 0.00041 0.00051
O18 0.00062 -0.00549 -0.00375
O19 0.00731 -0.00824 0.00008
O20 -0.00601 -0.00173 0.00168
O21 -0.00695 -0.05273 -0.00719
O22 0.00283 -0.00777 0.00694
O23 -0.02121 -0.00449 0.02452
O24 0.01196 0.01340 0.02144
O25 0.00220 -0.00123 0.00471
O26 -0.00046 0.00099 0.00046
O27 0.00439 0.00332 0.00537
O28 -0.00286 0.00125 -0.00258
O29 -0.00056 -0.00291 -0.00004
O30 -0.00334 -0.00500 -0.00378
O31 0.00095 -0.00390 0.00137
O32 -0.00453 0.00088 0.00205
O33 -0.00008 0.00330 0.00036
O34 -0.00167 0.00663 -0.00502
O35 -0.01680 0.00111 0.01698
O36 -0.00370 -0.00302 -0.00216
Ti1 -0.00243 0.00916 -0.00092
Ti2 0.01487 -0.03023 -0.00093
Ti3 -0.02307 -0.00057 0.01795
Ti4 0.01303 0.01629 0.01373
Ti5 -0.00580 -0.01094 -0.00894
Ti6 0.01630 0.00018 -0.00570
Ge1 -0.00745 0.01474 -0.00893
Ge2 -0.01647 -0.00031 0.00888
Ge3 0.01744 -0.02980 0.00122
Ge4 0.00972 -0.00341 -0.00273
Sr1 0.00381 0.00492 -0.00230
Sr2 0.00701 -0.00962 0.00253
Sr3 0.00416 -0.00645 0.00691
Sr4 -0.00644 0.01183 0.00284
Sr5 -0.00376 0.00134 -0.00329
Sr6 -0.00030 -0.00081 -0.00422
Sr7 0.00031 0.00499 -0.00286
Sr8 -0.00035 0.00106 -0.00173
Sr9 -0.00580 -0.00176 -0.00327
Sr10 0.00059 0.00179 0.00128
Sr11 0.00174 -0.00579 0.00957
Sr12 0.00417 -0.01093 0.00259
Ru1 -0.00107 -0.00848 -0.00348
Ru2 0.01014 0.01213 0.00971

O7 moved by -0.00751 0.01298 0.00000
O1 -0.00075 0.00320 -0.00203
O2 0.00254 0.00166 -0.00519
O3 -0.00274 -0.00434 -0.00491
O4 0.00450 -0.00174 0.00363
O5 -0.00619 0.00114 0.00284
O6 -0.01074 -0.01515 -0.01829
O7 0.11913 -0.20805 0.09545
O8 -0.03765 0.01226 0.00732
O9 0.00809 0.04546 0.00914
O10 -0.01745 0.02858 -0.02472
O11 -0.00798 0.00513 0.00405
O12 -0.00265 0.00747 0.00298
O13 -0.00662 0.01213 -0.00462
O14 -0.05135 0.02098 0.00704
O15 -0.00738 -0.00463 -0.00124
O16 0.00021 -0.00566 0.00446
O17 -0.00106 -0.00163 -0.00017
O18 -0.00279 0.00030 0.00020
O19 -0.00540 0.01039 -0.00254
O20 0.00355 0.00242 -0.00020
O21 0.00930 0.05710 0.01026
O22 -0.00530 0.00744 -0.00728
O23 0.01613 0.00308 -0.02253
O24 -0.01322 -0.01500 -0.02323
O25 -0.00329 -0.00087 -0.00325
O26 0.00164 -0.00213 -0.00051
O27 -0.00325 -0.00148 -0.00496
O28 0.00288 -0.00354 0.00321
O29 -0.00085 0.00080 -0.00011
O30 0.00509 0.00460 0.00330
O31 0.00116 0.00054 0.00163
O32 0.00204 -0.00158 -0.00056
O33 0.00189 -0.00543 -0.00278
O34 -0.00046 -0.00150 0.00154
O35 0.01847 0.00047 -0.01681
O36 0.00395 0.00492 0.00381
Ti1 0.00225 -0.00485 0.00762
Ti2 -0.01346 0.02234 0.00384
Ti3 0.02296 -0.00364 -0.01132
Ti4 -0.00869 -0.02226 -0.01627
Ti5 0.00439 0.01385 0.00748
Ti6 -0.01166 0.00579 0.00313
Ge1 0.00953 -0.01288 0.00728
Ge2 0.01526 0.00176 -0.00765
Ge3 -0.01908 0.03453 -0.00880
Ge4 -0.01082 0.00191 0.00376
Sr1 -0.00322 -0.00532 0.00149
Sr2 -0.00726 0.00788 -0.00159
Sr3 -0.00409 0.00770 -0.00861
Sr4 0.00809 -0.01196 -0.00056
Sr5 0.00426 -0.00089 0.00255
Sr6 0.00067 0.00226 0.00426
Sr7 -0.00197 -0.00320 0.00355
Sr8 0.00203 -0.00083 0.00390
Sr9 0.00561 0.00009 0.00193
Sr10 -0.00109 0.00008 -0.00037
Sr11 -0.00361 0.00441 -0.00844
Sr12 -0.00405 0.00930 -0.00250
Ru1 0.00578 0.01016 0.00664
Ru2 -0.00532 -0.01356 -0.00635

O7 moved by 0.00751 0.01298 0.00000
O1 -0.00092 0.00341 -0.00316
O2 0.00203 0.00035 -0.00388
O3 -0.00126 -0.00252 -0.00260
O4 0.00316 0.00074 0.00343
O5 0.00056 0.00108 0.00064
O6 0.00186 -0.00888 0.00697
O7 -0.01693 -0.14920 0.04939
O8 -0.00822 -0.00481 0.00438
O9 -0.00123 0.04035 0.00454
O10 -0.00996 0.01487 -0.01294
O11 -0.00612 0.00349 0.00347
O12 -0.00228 0.00289 0.00004
O13 -0.00047 0.00946 -0.00362
O14 -0.00735 -0.00288 0.00132
O15 -0.00006 -0.00216 -0.00006
O16 0.00218 -0.00442 0.00112
O17 0.00239 -0.00070 0.00052
O18 -0.00200 -0.00199 -0.00192
O19 0.00124 0.00859 -0.00233
O20 0.00347 0.00445 -0.00041
O21 0.00105 0.05036 0.00723
O22 -0.00500 0.00282 -0.00378
O23 0.00998 0.00940 -0.03109
O24 0.00203 -0.00851 0.00744
O25 0.00088 -0.00272 0.00292
O26 0.00047 -0.00088 0.00058
O27 -0.00046 0.00131 -0.00088
O28 0.00164 -0.00040 0.00293
O29 -0.00113 0.00016 0.00010
O30 0.00513 0.00500 0.00180
O31 0.00101 0.00105 -0.00060
O32 0.00147 -0.00069 -0.00052
O33 0.00085 -0.00566 -0.00459
O34 0.00087 -0.00004 -0.00193
O35 0.01050 0.00706 -0.02304
O36 0.00417 0.00620 0.00285
Ti1 0.00182 -0.00234 0.00597
Ti2 0.01584 0.02350 0.00027
Ti3 0.00092 -0.00210 0.00128
Ti4 -0.00780 -0.02156 -0.01316
Ti5 -0.00283 0.00301 -0.00385
Ti6 -0.01080 0.00408 0.00718
Ge1 0.00694 -0.00689 0.00378
Ge2 0.00134 0.00142 -0.00088
Ge3 0.01515 0.02921 -0.00379
Ge4 -0.00890 0.00044 0.00588
Sr1 -0.00232 -0.00509 0.00144
Sr2 -0.00682 0.00175 -0.00072
Sr3 0.00347 0.00767 -0.00413
Sr4 0.00726 -0.00447 0.00016
Sr5 -0.00021 0.00051 -0.00032
Sr6 0.00120 0.00254 0.00272
Sr7 -0.00185 -0.00375 0.00303
Sr8 0.00276 0.00080 0.00299
Sr9 0.00081 -0.00009 -0.00059
Sr10 -0.00084 -0.00065 -0.00047
Sr11 0.00336 0.00543 -0.00368
Sr12 -0.00743 0.00114 -0.00140
Ru1 -0.00021 0.00183 -0.00112
Ru2 -0.00444 -0.01301 -0.00498

O7 moved by -0.00751 -0.01298 0.00000
O1 -0.00182 -0.00190 0.00260
O2 0.00127 -0.00330 0.00101
O3 -0.00221 -0.00450 -0.00316
O4 -0.00132 -0.00051 -0.00378
O5 -0.00199 0.00102 -0.00072
O6 -0.00205 0.01115 -0.00662
O7 0.01813 0.14721 -0.04874
O8 0.00912 0.00617 -0.00447
O9 0.00021 -0.03902 -0.00313
O10 0.00852 -0.01351 0.01103
O11 0.00102 -0.00233 -0.00166
O12 -0.00026 -0.00271 -0.00045
O13 -0.00290 -0.00254 -0.00210
O14 0.01093 0.00567 -0.00423
O15 -0.00268 0.00064 -0.00052
O16 -0.00197 0.00253 0.00051
O17 -0.00055 -0.00053 -0.00022
O18 -0.00017 -0.00317 -0.00158
O19 0.00048 -0.00637 -0.00015
O20 -0.00593 -0.00375 0.00188
O21 0.00096 -0.04595 -0.00420
O22 0.00248 -0.00309 0.00342
O23 -0.01499 -0.01055 0.03249
O24 -0.00337 0.00712 -0.00931
O25 -0.00200 0.00063 -0.00150
O26 0.00071 -0.00027 -0.00066
O27 0.00157 0.00051 0.00122
O28 -0.00161 -0.00194 -0.00229
O29 -0.00028 -0.00228 -0.00023
O30 -0.00333 -0.00532 -0.00228
O31 0.00111 -0.00437 0.00354
O32 -0.00391 -0.00001 0.00196
O33 0.00096 0.00351 0.00214
O34 -0.00303 0.00524 -0.00157
O35 -0.00871 -0.00579 0.02359
O36 -0.00394 -0.00431 -0.00117
Ti1 -0.00202 0.00664 0.00074
Ti2 -0.01614 -0.02786 -0.00040
Ti3 -0.00125 -0.00217 0.00547
Ti4 0.01219 0.01550 0.01056
Ti5 0.00148 0.00000 0.00251
Ti6 0.01524 0.00189 -0.00960
Ge1 -0.00477 0.00861 -0.00528
Ge2 -0.00229 0.00007 0.00191
Ge3 -0.01412 -0.02983 0.00105
Ge4 0.00785 -0.00196 -0.00485
Sr1 0.00284 0.00468 -0.00224
Sr2 0.00710 -0.00308 0.00159
Sr3 -0.00357 -0.00614 0.00269
Sr4 -0.00556 0.00426 0.00208
Sr5 0.00070 -0.00008 -0.00044
Sr6 -0.00085 -0.00107 -0.00264
Sr7 0.00021 0.00550 -0.00232
Sr8 -0.00106 -0.00059 -0.00078
Sr9 -0.00092 -0.00157 -0.00070
Sr10 0.00034 0.00252 0.00139
Sr11 -0.00505 -0.00707 0.00448
Sr12 0.00708 -0.00310 0.00149
Ru1 0.00493 -0.00007 0.00431
Ru2 0.00916 0.01151 0.00824

O7 moved by -0.00503 0.00000 0.01413
O1 -0.00314 -0.00061 0.00664
O2 0.00102 -0.00278 0.00162
O3 -0.00018 -0.00129 0.00015
O4 0.00134 0.00214 -0.00165
O5 -0.00087 0.00140 -0.00047
O6 0.01997 0.00766 0.01992
O7 0.00348 0.05734 -0.14365
O8 -0.00319 0.00748 -0.00964
O9 -0.00211 -0.00425 -0.01067
O10 0.00765 -0.01205 0.01000
O11 -0.00078 0.00062 0.00046
O12 -0.00229 -0.00112 -0.00024
O13 -0.00361 0.00367 -0.00449
O14 -0.00364 0.00724 -0.01015
O15 -0.00291 -0.00133 -0.00218
O16 -0.00361 0.00060 0.00090
O17 0.00238 0.00032 -0.00059
O18 -0.00138 -0.00140 -0.00110
O19 -0.00035 0.00093 -0.00236
O20 -0.00142 -0.00061 -0.00063
O21 0.00122 -0.00514 -0.00809
O22 0.00192 -0.00446 0.00151
O23 -0.02209 -0.02387 0.04048
O24 0.02274 0.00558 0.02334
O25 0.00382 -0.00300 0.00678
O26 0.00003 0.00035 0.00345
O27 0.00349 0.00334 0.00440
O28 -0.00025 0.00200 -0.00130
O29 -0.00079 -0.00030 0.00047
O30 -0.00257 -0.00314 -0.00105
O31 -0.00020 -0.00383 0.00877
O32 -0.00574 0.00008 0.00664
O33 -0.00049 0.00179 0.00617
O34 -0.00481 0.00370 -0.00107
O35 -0.01194 -0.01683 0.02779
O36 -0.00277 -0.00127 0.00024
Ti1 -0.00117 0.00314 -0.00207
Ti2 -0.01178 -0.00307 0.02766
Ti3 0.00384 -0.00291 0.00618
Ti4 0.00428 -0.00077 0.00503
Ti5 -0.00867 -0.00899 -0.01147
Ti6 0.02112 0.00372 -0.01804
Ge1 -0.00301 0.00575 -0.00747
Ge2 0.00076 -0.00043 0.00311
Ge3 -0.00824 -0.00331 0.03177
Ge4 0.01081 -0.00131 -0.01056
Sr1 0.00125 0.00328 -0.00048
Sr2 0.00234 0.00021 0.00895
Sr3 0.00211 -0.00736 -0.00388
Sr4 -0.00051 0.00005 0.00336
Sr5 -0.00087 0.00157 0.00009
Sr6 -0.00069 0.00047 -0.00561
Sr7 -0.00101 0.00431 0.00026
Sr8 -0.00067 0.00150 -0.00442
Sr9 -0.00164 -0.00070 -0.00070
Sr10 0.00028 0.00054 -0.00097
Sr11 -0.00029 -0.00658 0.00113
Sr12 0.00159 -0.00088 0.00883
Ru1 -0.00250 -0.00731 -0.00739
Ru2 0.00472 0.00015 0.00626

O7 moved by 0.00503 0.00000 -0.01413
O1 0.00040 0.00205 -0.00722
O2 0.00227 -0.00018 -0.00449
O3 -0.00327 -0.00568 -0.00588
O4 0.00047 -0.00180 0.00117
O5 -0.00053 0.00071 0.00032
O6 -0.01971 -0.00523 -0.01917
O7 -0.00197 -0.05985 0.14447
O8 0.00402 -0.00617 0.00963
O9 0.00102 0.00673 0.01205
O10 -0.00909 0.01350 -0.01191
O11 -0.00428 0.00056 0.00127
O12 -0.00027 0.00132 -0.00020
O13 0.00017 0.00332 -0.00124
O14 0.00714 -0.00436 0.00716
O15 0.00015 -0.00020 0.00159
O16 0.00388 -0.00250 0.00080
O17 -0.00056 -0.00157 0.00095
O18 -0.00076 -0.00377 -0.00235
O19 0.00212 0.00123 -0.00009
O20 -0.00106 0.00130 0.00211
O21 0.00088 0.00816 0.01105
O22 -0.00444 0.00420 -0.00183
O23 0.01742 0.02339 -0.03961
O24 -0.02454 -0.00713 -0.02553
O25 -0.00494 0.00091 -0.00535
O26 0.00113 -0.00151 -0.00356
O27 -0.00238 -0.00155 -0.00407
O28 0.00031 -0.00442 0.00205
O29 -0.00066 -0.00184 -0.00054
O30 0.00444 0.00289 0.00069
O31 0.00231 0.00058 -0.00584
O32 0.00334 -0.00076 -0.00518
O33 0.00230 -0.00394 -0.00863
O34 0.00262 0.00149 -0.00247
O35 0.01358 0.01768 -0.02699
O36 0.00295 0.00309 0.00134
Ti1 0.00097 0.00119 0.00871
Ti2 0.01131 -0.00146 -0.02819
Ti3 -0.00408 -0.00139 0.00066
Ti4 0.00024 -0.00513 -0.00734
Ti5 0.00736 0.01215 0.01011
Ti6 -0.01688 0.00218 0.01563
Ge1 0.00519 -0.00405 0.00606
Ge2 -0.00175 0.00196 -0.00222
Ge3 0.00928 0.00322 -0.03418
Ge4 -0.01177 -0.00017 0.01166
Sr1 -0.00073 -0.00369 -0.00024
Sr2 -0.00270 -0.00197 -0.00808
Sr3 -0.00205 0.00868 0.00188
Sr4 0.00220 -0.00027 -0.00112
Sr5 0.00139 -0.00115 -0.00089
Sr6 0.00101 0.00102 0.00567
Sr7 -0.00063 -0.00257 0.00036
Sr8 0.00240 -0.00130 0.00668
Sr9 0.00151 -0.00093 -0.00054
Sr10 -0.00078 0.00132 0.00190
Sr11 -0.00163 0.00526 0.00038
Sr12 -0.00136 -0.00070 -0.00876
Ru1 0.00714 0.00887 0.01055
Ru2 -0.00009 -0.00177 -0.00326

O8 moved by 0.00751 -0.01298 0.00000
O1 -0.00286 0.00350 -0.00344
O2 0.00278 -0.00319 -0.00414
O3 -0.00475 -0.00846 -0.00712
O4 0.00397 -0.00590 0.00231
O5 -0.00404 0.00097 0.00038
O6 0.00022 -0.01220 -0.02444
O7 0.03015 -0.01759 0.00260
O8 -0.11723 0.08870 0.04173
O9 -0.00090 0.01187 0.00481
O10 -0.01045 0.00502 0.00419
O11 -0.00314 -0.00163 0.00464
O12 -0.00196 -0.00124 0.00062
O13 -0.00339 0.00288 -0.00289
O14 0.00607 -0.00352 -0.00140
O15 -0.00024 0.00951 0.00260
O16 -0.00875 0.00168 0.00867
O17 0.00450 0.00152 -0.00297
O18 0.00085 -0.01834 -0.03125
O19 0.04579 -0.02629 0.00554
O20 0.00459 -0.00420 -0.00038
O21 0.00256 -0.00611 0.00035
O22 -0.00047 -0.00365 -0.00064
O23 -0.00181 -0.00315 0.00384
O24 0.00184 0.00000 0.00152
O25 -0.00123 -0.00018 0.00016
O26 0.00199 0.00000 0.00151
O27 0.00104 0.00156 0.00089
O28 0.00074 -0.00089 0.00080
O29 -0.00407 -0.00181 -0.00042
O30 0.00095 -0.00075 0.00098
O31 0.00189 -0.00383 0.00268
O32 -0.00096 -0.00180 -0.00036
O33 0.00156 -0.00159 -0.00217
O34 0.00146 0.00180 -0.00080
O35 0.01566 0.00161 -0.01088
O36 0.00384 0.00267 0.00351
Ti1 0.00893 0.01308 0.01386
Ti2 0.01223 -0.02801 0.00365
Ti3 0.00023 -0.00298 0.00039
Ti4 -0.01053 0.01608 -0.01381
Ti5 -0.00362 -0.00089 -0.00062
Ti6 0.00206 0.00545 -0.00336
Ge1 0.00108 0.00160 -0.00188
Ge2 0.01994 -0.02643 -0.00259
Ge3 -0.00591 0.01117 -0.00758
Ge4 -0.00729 -0.00394 0.00356
Sr1 0.00060 -0.00098 0.00031
Sr2 0.00506 0.00261 -0.00033
Sr3 0.00343 -0.00586 -0.00460
Sr4 0.00618 0.00619 -0.00022
Sr5 0.00126 0.00039 0.00044
Sr6 0.00054 -0.00293 0.00340
Sr7 -0.00431 0.00422 0.00260
Sr8 0.00042 0.00100 0.00095
Sr9 0.00233 -0.00746 -0.00549
Sr10 -0.00034 0.00186 -0.00015
Sr11 -0.00317 0.00336 0.00190
Sr12 -0.00668 -0.00391 -0.00079
Ru1 0.00899 0.01093 0.00843
Ru2 0.00233 -0.00149 0.00086

O8 moved by -0.00751 0.01298 0.00000
O1 0.00012 -0.00198 0.00286
O2 0.00057 0.00028 0.00119
O3 0.00130 0.00149 0.00139
O4 -0.00213 0.00617 -0.00268
O5 0.00263 0.00113 -0.00049
O6 -0.00013 0.01462 0.02539
O7 -0.02963 0.01604 -0.00229
O8 0.11759 -0.08763 -0.04131
O9 0.00013 -0.00969 -0.00340
O10 0.00902 -0.00327 -0.00651
O11 -0.00200 0.00281 -0.00279
O12 -0.00060 0.00145 -0.00099
O13 -0.00007 0.00410 -0.00284
O14 -0.00286 0.00641 -0.00146
O15 -0.00280 -0.01118 -0.00322
O16 0.00901 -0.00374 -0.00688
O17 -0.00273 -0.00275 0.00333
O18 -0.00301 0.01308 0.02737
O19 -0.04288 0.02790 -0.00789
O20 -0.00697 0.00491 0.00184
O21 -0.00045 0.00942 0.00259
O22 -0.00206 0.00344 0.00021
O23 -0.00324 0.00198 -0.00210
O24 -0.00332 -0.00153 -0.00355
O25 0.00013 -0.00194 0.00129
O26 -0.00080 -0.00116 -0.00160
O27 0.00004 0.00023 -0.00059
O28 -0.00067 -0.00150 -0.00011
O29 0.00263 -0.00029 0.00029
O30 0.00088 0.00045 -0.00141
O31 0.00023 0.00050 0.00029
O32 -0.00153 0.00110 0.00188
O33 0.00026 -0.00055 -0.00025
O34 -0.00365 0.00338 -0.00271
O35 -0.01394 -0.00031 0.01129
O36 -0.00360 -0.00079 -0.00185
Ti1 -0.00915 -0.00882 -0.00711
Ti2 -0.01498 0.02464 -0.00394
Ti3 -0.00034 -0.00117 0.00638
Ti4 0.01487 -0.02191 0.01120
Ti5 0.00230 0.00407 -0.00071
Ti6 0.00230 0.00058 0.00086
Ge1 0.00119 0.00002 0.00045
Ge2 -0.01931 0.02832 0.00229
Ge3 0.00811 -0.01291 0.00619
Ge4 0.00623 0.00244 -0.00253
Sr1 -0.00012 0.00053 -0.00107
Sr2 -0.00562 -0.00346 0.00127
Sr3 -0.00369 0.00749 0.00318
Sr4 -0.00439 -0.00719 0.00242
Sr5 -0.00071 0.00006 -0.00121
Sr6 -0.00019 0.00443 -0.00332
Sr7 0.00266 -0.00247 -0.00188
Sr8 0.00126 -0.00080 0.00129
Sr9 -0.00233 0.00580 0.00432
Sr10 -0.00014 0.00000 0.00106
Sr11 0.00154 -0.00511 -0.00126
Sr12 0.00703 0.00241 0.00086
Ru1 -0.00434 -0.00936 -0.00534
Ru2 0.00232 -0.00014 0.00228

O8 moved by 0.00751 0.01298 0.00000
O1 -0.00079 0.00166 -0.00159
O2 0.00185 0.00093 -0.00349
O3 -0.00091 -0.00162 -0.00209
O4 0.00063 0.00095 0.00104
O5 -0.00078 0.00335 0.00320
O6 -0.00920 -0.00232 0.00679
O7 0.00081 -0.01153 0.00455
O8 -0.11934 -0.08893 0.04931
O9 0.03299 0.01774 0.00198
O10 0.00049 0.01172 -0.02361
O11 -0.00551 0.00136 0.00043
O12 0.00099 0.00662 0.00143
O13 -0.00098 0.01051 -0.00422
O14 0.00780 0.00574 -0.00267
O15 0.03990 0.02347 0.00571
O16 0.00246 0.01525 -0.03169
O17 0.00466 -0.00284 -0.00296
O18 -0.00832 -0.00436 0.00505
O19 0.00147 -0.00933 0.00171
O20 0.00071 0.00341 0.00068
O21 -0.00119 0.00200 0.00160
O22 -0.00209 0.00198 -0.00031
O23 -0.00627 -0.00054 0.00116
O24 0.00035 -0.00122 -0.00052
O25 -0.00015 -0.00159 0.00128
O26 0.00196 -0.00114 0.00138
O27 -0.00112 -0.00031 -0.00158
O28 0.00204 -0.00173 0.00189
O29 -0.00003 0.00041 0.00098
O30 0.00319 0.00630 0.00198
O31 -0.00042 0.00096 -0.00060
O32 -0.00078 0.00149 -0.00161
O33 -0.00046 -0.00395 -0.00433
O34 0.00285 0.00038 0.00115
O35 0.01716 -0.00091 -0.01171
O36 0.00295 0.00184 0.00186
Ti1 -0.00057 -0.00117 0.00229
Ti2 0.01115 0.02657 0.00225
Ti3 -0.01139 -0.01974 -0.00845
Ti4 0.00243 -0.00211 -0.00421
Ti5 -0.00358 0.00413 -0.00042
Ti6 0.00968 -0.00830 0.00744
Ge1 0.00665 -0.00771 0.00476
Ge2 0.02008 0.02804 -0.00339
Ge3 0.00074 0.00092 -0.00228
Ge4 -0.00803 0.00197 0.00393
Sr1 -0.00275 -0.00492 0.00137
Sr2 0.00517 -0.00475 -0.00062
Sr3 0.00373 0.00767 -0.00443
Sr4 0.00663 -0.00599 -0.00004
Sr5 -0.00296 -0.00312 0.00177
Sr6 0.00030 0.00485 0.00436
Sr7 -0.00005 0.00053 0.00113
Sr8 0.00087 -0.00058 0.00060
Sr9 0.00305 0.00612 -0.00512
Sr10 -0.00067 -0.00008 0.00012
Sr11 -0.00052 0.00020 0.00121
Sr12 -0.00672 0.00238 -0.00101
Ru1 0.00221 -0.00058 -0.00088
Ru2 -0.00240 -0.01008 -0.00265

O8 moved by -0.00751 -0.01298 0.00000
O1 -0.00195 -0.00016 0.00103
O2 0.00143 -0.00387 0.00064
O3 -0.00257 -0.00538 -0.00365
O4 0.00117 -0.00064 -0.00145
O5 -0.00073 -0.00125 -0.00324
O6 0.00927 0.00445 -0.00643
O7 0.00061 0.00960 -0.00423
O8 0.12022 0.09013 -0.04901
O9 -0.03483 -0.01592 -0.00055
O10 -0.00192 -0.01024 0.02183
O11 0.00046 -0.00018 0.00135
O12 -0.00351 -0.00637 -0.00178
O13 -0.00247 -0.00351 -0.00154
O14 -0.00438 -0.00284 -0.00024
O15 -0.04165 -0.02452 -0.00622
O16 -0.00227 -0.01703 0.03291
O17 -0.00288 0.00158 0.00332
O18 0.00618 -0.00064 -0.00840
O19 0.00004 0.01164 -0.00419
O20 -0.00324 -0.00266 0.00081
O21 0.00331 0.00132 0.00136
O22 -0.00044 -0.00218 -0.00011
O23 0.00117 -0.00064 0.00062
O24 -0.00181 -0.00029 -0.00148
O25 -0.00097 -0.00050 0.00013
O26 -0.00078 -0.00002 -0.00147
O27 0.00222 0.00210 0.00190
O28 -0.00201 -0.00063 -0.00122
O29 -0.00137 -0.00251 -0.00113
O30 -0.00137 -0.00662 -0.00246
O31 0.00255 -0.00428 0.00355
O32 -0.00165 -0.00220 0.00305
O33 0.00228 0.00179 0.00189
O34 -0.00500 0.00477 -0.00462
O35 -0.01548 0.00212 0.01213
O36 -0.00276 0.00000 -0.00024
Ti1 0.00032 0.00536 0.00437
Ti2 -0.01400 -0.02950 -0.00243
Ti3 0.01112 0.01536 0.01502
Ti4 0.00209 -0.00396 0.00181
Ti5 0.00227 -0.00102 -0.00090
Ti6 -0.00526 0.01427 -0.00986
Ge1 -0.00449 0.00943 -0.00626
Ge2 -0.01949 -0.02697 0.00316
Ge3 0.00138 -0.00256 0.00077
Ge4 0.00698 -0.00344 -0.00291
Sr1 0.00330 0.00451 -0.00217
Sr2 -0.00558 0.00386 0.00150
Sr3 -0.00400 -0.00604 0.00299
Sr4 -0.00500 0.00496 0.00230
Sr5 0.00348 0.00354 -0.00249
Sr6 0.00005 -0.00337 -0.00429
Sr7 -0.00157 0.00121 -0.00046
Sr8 0.00082 0.00078 0.00163
Sr9 -0.00307 -0.00773 0.00395
Sr10 0.00017 0.00195 0.00080
Sr11 -0.00117 -0.00194 -0.00053
Sr12 0.00708 -0.00387 0.00109
Ru1 0.00258 0.00227 0.00406
Ru2 0.00708 0.00851 0.00589

O8 moved by -0.00503 0.00000 0.01413
O1 0.00009 -0.00221 0.00742
O2 -0.00262 -0.00209 0.00875
O3 0.00227 0.00363 0.00416
O4 -0.00084 0.00435 -0.00315
O5 0.00263 0.00166 -0.00259
O6 -0.00123 0.03196 0.03495
O7 -0.01224 0.01476 -0.01293
O8 0.16400 0.00522 -0.18361
O9 -0.01586 -0.01570 -0.01389
O10 -0.00385 -0.02485 0.02997
O11 0.00152 -0.00125 -0.00097
O12 -0.00219 -0.00463 -0.00166
O13 -0.00150 0.00055 -0.00375
O14 -0.00300 0.00219 -0.00215
O15 -0.02172 -0.01881 -0.01378
O16 -0.00569 -0.03702 0.04624
O17 -0.00765 -0.00040 0.00491
O18 -0.00572 0.03093 0.03871
O19 -0.02028 0.02049 -0.01548
O20 -0.00394 0.00085 -0.00022
O21 0.00115 0.00509 0.00030
O22 -0.00128 0.00271 -0.00024
O23 0.00136 -0.00134 -0.00159
O24 -0.00123 -0.00076 -0.00244
O25 0.00043 -0.00177 0.00395
O26 0.00246 -0.00051 0.00348
O27 0.00200 0.00101 0.00439
O28 -0.00064 -0.00050 -0.00082
O29 0.00351 0.00070 -0.00065
O30 -0.00167 -0.00694 -0.00320
O31 0.00245 -0.00489 0.00508
O32 -0.00607 -0.00139 0.01000
O33 0.00215 0.00191 0.00639
O34 -0.00466 0.00571 -0.00399
O35 -0.02953 0.00133 0.02270
O36 -0.00334 -0.00197 -0.00135
Ti1 -0.01163 -0.01540 -0.01509
Ti2 -0.00867 -0.00417 0.02404
Ti3 0.00453 0.00719 0.01518
Ti4 0.00757 -0.01299 0.01131
Ti5 0.00169 0.00146 -0.00610
Ti6 -0.00642 0.02126 -0.01772
Ge1 -0.00513 0.01406 -0.01175
Ge2 -0.01438 0.00001 0.03322
Ge3 0.00397 -0.00894 0.00742
Ge4 0.01021 -0.00054 -0.01032
Sr1 0.00348 0.00433 -0.00198
Sr2 -0.00596 0.00118 0.01004
Sr3 -0.01148 0.00053 0.00092
Sr4 -0.00536 -0.00142 0.01108
Sr5 0.00379 0.00273 -0.00180
Sr6 0.00279 0.00001 -0.01274
Sr7 0.00278 -0.00118 -0.00090
Sr8 -0.00002 -0.00019 -0.00038
Sr9 -0.00844 -0.00114 0.00465
Sr10 -0.00044 0.00122 -0.00075
Sr11 0.00159 -0.00500 -0.00139
Sr12 0.00783 -0.00081 0.00313
Ru1 -0.00614 -0.01537 -0.01112
Ru2 0.00454 0.00517 0.00802

O8 moved by 0.00503 0.00000 -0.01413
O1 -0.00286 0.00370 -0.00796
O2 0.00592 -0.00090 -0.01159
O3 -0.00571 -0.01059 -0.00988
O4 0.00264 -0.00399 0.00265
O5 -0.00400 0.00044 0.00239
O6 0.00131 -0.02888 -0.03361
O7 0.01360 -0.01653 0.01297
O8 -0.16566 -0.00401 0.18552
O9 0.01496 0.01769 0.01490
O10 0.00242 0.02572 -0.03138
O11 -0.00654 0.00242 0.00268
O12 -0.00036 0.00478 0.00120
O13 -0.00195 0.00638 -0.00197
O14 0.00629 0.00076 -0.00074
O15 0.01871 0.01717 0.01331
O16 0.00606 0.03597 -0.04545
O17 0.00939 -0.00084 -0.00447
O18 0.00371 -0.03678 -0.04291
O19 0.02182 -0.01821 0.01317
O20 0.00142 -0.00017 0.00170
O21 0.00096 -0.00175 0.00265
O22 -0.00124 -0.00296 -0.00009
O23 -0.00646 0.00018 0.00343
O24 -0.00024 -0.00074 0.00046
O25 -0.00152 -0.00034 -0.00249
O26 -0.00129 -0.00065 -0.00358
O27 -0.00086 0.00080 -0.00403
O28 0.00069 -0.00190 0.00154
O29 -0.00500 -0.00282 0.00063
O30 0.00348 0.00666 0.00284
O31 -0.00034 0.00162 -0.00217
O32 0.00361 0.00073 -0.00850
O33 -0.00037 -0.00402 -0.00879
O34 0.00243 -0.00050 0.00043
O35 0.03082 -0.00007 -0.02192
O36 0.00348 0.00379 0.00292
Ti1 0.01151 0.01976 0.02172
Ti2 0.00204 0.00095 -0.02199
Ti3 -0.00466 -0.01131 -0.00825
Ti4 -0.00304 0.00689 -0.01356
Ti5 -0.00301 0.00170 0.00470
Ti6 0.01092 -0.01543 0.01523
Ge1 0.00716 -0.01220 0.01025
Ge2 0.02168 0.00143 -0.03741
Ge3 -0.00179 0.00722 -0.00899
Ge4 -0.01108 -0.00095 0.01135
Sr1 -0.00291 -0.00469 0.00126
Sr2 0.00544 -0.00279 -0.00914
Sr3 0.01106 0.00110 -0.00274
Sr4 0.00701 0.00098 -0.00884
Sr5 -0.00326 -0.00229 0.00097
Sr6 -0.00245 0.00147 0.01274
Sr7 -0.00444 0.00292 0.00151
Sr8 0.00171 0.00040 0.00262
Sr9 0.00857 -0.00052 -0.00535
Sr10 -0.00004 0.00064 0.00167
Sr11 -0.00321 0.00320 0.00212
Sr12 -0.00740 -0.00068 -0.00303
Ru1 0.01067 0.01677 0.01418
Ru2 0.00018 -0.00669 -0.00495

O9 moved by 0.00751 -0.01298 0.00000
O1 -0.00155 0.00378 -0.00293
O2 0.00225 -0.00094 -0.00185
O3 -0.00379 -0.00775 -0.00601
O4 0.00048 -0.00134 0.00030
O5 -0.00223 -0.00082 0.00151
O6 -0.01114 -0.01699 -0.01424
O7 0.00037 -0.04051 0.00429
O8 -0.00681 0.00738 0.00458
O9 0.01228 0.17602 0.08199
O10 0.00104 0.01273 0.00587
O11 -0.00182 0.00090 0.00173
O12 0.00023 -0.00089 0.00237
O13 -0.00238 -0.02447 -0.00163
O14 0.00665 -0.00300 -0.00209
O15 -0.00012 -0.00622 -0.00049
O16 -0.00022 -0.00350 0.00172
O17 0.00173 -0.00035 0.00079
O18 -0.00029 -0.00079 -0.00185
O19 0.00184 0.00246 -0.00110
O20 -0.00442 0.00570 0.00482
O21 0.00311 -0.00525 0.00135
O22 -0.00010 -0.00144 -0.00078
O23 -0.00642 -0.00347 0.00436
O24 0.00138 -0.00062 0.00278
O25 -0.00112 -0.00047 -0.00029
O26 0.00076 -0.00018 -0.00013
O27 0.00101 0.00201 0.00083
O28 -0.00013 0.00948 0.00241
O29 0.00034 -0.00297 -0.00875
O30 -0.01707 -0.01600 -0.01648
O31 0.00039 -0.00193 0.00023
O32 0.00039 -0.00188 -0.00236
O33 -0.00016 -0.00640 -0.00615
O34 0.00210 -0.00125 -0.00104
O35 0.01087 -0.00605 -0.02452
O36 0.00223 0.00353 0.00089
Ti1 -0.00394 0.00150 0.00911
Ti2 0.00562 -0.04969 -0.01646
Ti3 -0.00664 0.01175 -0.00406
Ti4 0.00363 -0.00307 -0.00340
Ti5 -0.00077 -0.00270 -0.00113
Ti6 0.00887 0.01521 0.00720
Ge1 0.00068 -0.00122 -0.00100
Ge2 0.00112 0.00089 -0.00159
Ge3 -0.00540 0.01100 -0.00990
Ge4 -0.00895 -0.00099 0.00721
Sr1 0.00447 -0.00529 -0.00414
Sr2 0.00596 0.00393 -0.00191
Sr3 0.00275 -0.00485 -0.00455
Sr4 -0.00514 -0.00072 0.00130
Sr5 -0.00227 0.00383 0.00174
Sr6 0.00136 -0.00026 0.00274
Sr7 0.00015 0.00000 -0.00002
Sr8 0.00097 0.00117 0.00071
Sr9 0.00044 -0.00156 -0.00035
Sr10 -0.00062 -0.00009 0.00238
Sr11 -0.00301 0.00413 0.00319
Sr12 -0.00679 -0.00430 -0.00256
Ru1 0.00703 0.00867 0.00868
Ru2 0.01078 -0.05585 -0.02337

O9 moved by -0.00751 0.01298 0.00000
O1 -0.00120 -0.00225 0.00232
O2 0.00108 -0.00198 -0.00107
O3 0.00041 0.00080 0.00024
O4 0.00136 0.00165 -0.00070
O5 0.00075 0.00296 -0.00153
O6 0.01105 0.01938 0.01495
O7 0.00084 0.03941 -0.00397
O8 0.00755 -0.00647 -0.00462
O9 -0.01339 -0.17449 -0.08074
O10 -0.00274 -0.01108 -0.00821
O11 -0.00327 0.00027 0.00009
O12 -0.00275 0.00116 -0.00268
O13 -0.00096 0.03065 -0.00397
O14 -0.00333 0.00592 -0.00080
O15 -0.00274 0.00461 -0.00011
O16 0.00042 0.00163 -0.00008
O17 0.00007 -0.00090 -0.00049
O18 -0.00187 -0.00436 -0.00164
O19 -0.00006 -0.00030 -0.00135
O20 0.00199 -0.00490 -0.00336
O21 -0.00091 0.00859 0.00161
O22 -0.00242 0.00124 0.00036
O23 0.00138 0.00231 -0.00260
O24 -0.00283 -0.00090 -0.00481
O25 -0.00001 -0.00163 0.00171
O26 0.00044 -0.00098 0.00004
O27 0.00004 -0.00025 -0.00057
O28 0.00003 -0.01189 -0.00182
O29 -0.00178 0.00079 0.00847
O30 0.01874 0.01577 0.01596
O31 0.00174 -0.00139 0.00274
O32 -0.00287 0.00115 0.00382
O33 0.00199 0.00425 0.00371
O34 -0.00424 0.00638 -0.00241
O35 -0.00901 0.00724 0.02498
O36 -0.00198 -0.00169 0.00076
Ti1 0.00373 0.00272 -0.00236
Ti2 -0.00518 0.04802 0.01701
Ti3 0.00640 -0.01581 0.01055
Ti4 0.00075 -0.00290 0.00090
Ti5 -0.00053 0.00585 -0.00012
Ti6 -0.00448 -0.00930 -0.00970
Ge1 0.00154 0.00279 -0.00043
Ge2 -0.00200 0.00059 0.00258
Ge3 0.00755 -0.01272 0.00850
Ge4 0.00782 -0.00050 -0.00615
Sr1 -0.00397 0.00470 0.00348
Sr2 -0.00640 -0.00569 0.00284
Sr3 -0.00290 0.00649 0.00310
Sr4 0.00751 -0.00002 0.00090
Sr5 0.00282 -0.00338 -0.00245
Sr6 -0.00102 0.00175 -0.00262
Sr7 -0.00186 0.00177 0.00069
Sr8 0.00072 -0.00096 0.00153
Sr9 -0.00053 -0.00005 -0.00092
Sr10 0.00013 0.00196 -0.00150
Sr11 0.00133 -0.00587 -0.00256
Sr12 0.00643 0.00320 0.00260
Ru1 -0.00234 -0.00705 -0.00552
Ru2 -0.00708 0.05368 0.02536

O9 moved by 0.00751 0.01298 0.00000
O1 -0.00206 -0.00194 0.00136
O2 -0.00049 -0.00345 0.00084
O3 0.00188 0.00387 0.00170
O4 0.00215 0.00352 -0.00135
O5 0.00165 0.00422 -0.00201
O6 0.02096 0.03797 0.03019
O7 -0.00894 0.04413 -0.00917
O8 0.04159 0.01360 -0.00929
O9 -0.15925 -0.27373 -0.16103
O10 0.00934 -0.01659 0.01816
O11 0.00079 -0.00078 0.00044
O12 -0.00412 -0.00229 -0.00289
O13 -0.00778 0.03643 -0.00906
O14 -0.00476 0.00422 -0.00097
O15 0.00417 0.00705 -0.00007
O16 0.00056 0.00630 -0.00372
O17 0.00271 -0.00129 0.00018
O18 -0.00107 -0.00622 -0.00511
O19 0.00578 -0.00185 -0.00090
O20 0.01208 0.00444 -0.00160
O21 0.00283 0.00929 0.00158
O22 -0.00212 0.00006 -0.00021
O23 0.00347 0.00354 -0.00444
O24 -0.00411 -0.00371 -0.00492
O25 0.00153 -0.00318 0.00438
O26 0.00018 -0.00162 0.00099
O27 0.00424 0.00051 0.00559
O28 0.00961 -0.01487 0.01635
O29 -0.00999 -0.00515 0.00430
O30 0.02043 0.03702 0.03564
O31 0.00303 -0.00205 0.00468
O32 -0.00553 0.00279 0.00712
O33 0.00329 0.00668 0.00443
O34 -0.00383 0.00550 -0.00296
O35 -0.01751 -0.00098 0.01613
O36 -0.00050 -0.00165 -0.00046
Ti1 0.00703 0.00370 -0.00210
Ti2 0.04045 0.07064 0.03606
Ti3 0.00806 -0.01776 0.01344
Ti4 -0.00994 -0.00436 0.00449
Ti5 -0.00635 0.01342 -0.00934
Ti6 -0.00857 -0.01993 -0.01621
Ge1 -0.00338 0.01136 -0.00844
Ge2 -0.01560 -0.00026 0.01186
Ge3 0.00921 -0.01340 0.01224
Ge4 0.00787 -0.00119 -0.00599
Sr1 0.00167 0.00395 0.00727
Sr2 -0.00817 -0.01207 0.00510
Sr3 0.00419 0.00703 0.00695
Sr4 0.00752 0.00768 0.00342
Sr5 0.00413 -0.00368 -0.00293
Sr6 0.00030 0.00058 -0.00498
Sr7 -0.00626 0.00169 0.00007
Sr8 0.00021 -0.00034 0.00121
Sr9 -0.00585 -0.00082 -0.00382
Sr10 0.00120 0.00174 -0.00433
Sr11 0.00248 -0.00568 -0.00375
Sr12 0.00381 0.00765 0.00318
Ru1 -0.00495 -0.01462 -0.01301
Ru2 0.05071 0.07485 0.03565

O9 moved by -0.00751 -0.01298 0.00000
O1 -0.00070 0.00346 -0.00194
O2 0.00381 0.00052 -0.00372
O3 -0.00523 -0.01068 -0.00731
O4 -0.00034 -0.00313 0.00091
O5 -0.00302 -0.00208 0.00191
O6 -0.02056 -0.03497 -0.02910
O7 0.00968 -0.04517 0.00921
O8 -0.03955 -0.01235 0.00890
O9 0.15775 0.27511 0.16239
O10 -0.01108 0.01774 -0.02041
O11 -0.00589 0.00195 0.00133
O12 0.00162 0.00256 0.00251
O13 0.00466 -0.03003 0.00358
O14 0.00807 -0.00126 -0.00193
O15 -0.00682 -0.00862 -0.00052
O16 -0.00035 -0.00818 0.00533
O17 -0.00086 0.00002 0.00017
O18 -0.00112 0.00101 0.00162
O19 -0.00394 0.00396 -0.00156
O20 -0.01464 -0.00375 0.00299
O21 -0.00074 -0.00585 0.00137
O22 -0.00043 -0.00024 -0.00016
O23 -0.00858 -0.00470 0.00622
O24 0.00263 0.00215 0.00291
O25 -0.00262 0.00103 -0.00289
O26 0.00103 0.00044 -0.00106
O27 -0.00316 0.00126 -0.00529
O28 -0.00951 0.01268 -0.01562
O29 0.00849 0.00331 -0.00409
O30 -0.01881 -0.03764 -0.03661
O31 -0.00093 -0.00123 -0.00176
O32 0.00306 -0.00348 -0.00565
O33 -0.00150 -0.00892 -0.00693
O34 0.00171 -0.00039 -0.00053
O35 0.01916 0.00185 -0.01604
O36 0.00074 0.00351 0.00208
Ti1 -0.00711 0.00048 0.00864
Ti2 -0.03747 -0.06637 -0.03007
Ti3 -0.00841 0.01360 -0.00684
Ti4 0.01434 -0.00167 -0.00691
Ti5 0.00496 -0.01017 0.00792
Ti6 0.01309 0.02595 0.01383
Ge1 0.00556 -0.00972 0.00701
Ge2 0.01442 0.00182 -0.01068
Ge3 -0.00695 0.01159 -0.01361
Ge4 -0.00899 -0.00029 0.00707
Sr1 -0.00139 -0.00484 -0.00744
Sr2 0.00769 0.01019 -0.00415
Sr3 -0.00412 -0.00501 -0.00876
Sr4 -0.00547 -0.00810 -0.00115
Sr5 -0.00364 0.00412 0.00218
Sr6 0.00007 0.00095 0.00504
Sr7 0.00458 0.00005 0.00058
Sr8 0.00147 0.00056 0.00101
Sr9 0.00567 -0.00075 0.00250
Sr10 -0.00170 0.00008 0.00518
Sr11 -0.00409 0.00391 0.00441
Sr12 -0.00382 -0.00898 -0.00311
Ru1 0.00949 0.01603 0.01600
Ru2 -0.05025 -0.08329 -0.03905

O9 moved by -0.00503 0.00000 0.01413
O1 -0.00273 -0.00048 0.00558
O2 0.00061 -0.00251 0.00295
O3 -0.00105 -0.00087 0.00312
O4 0.00009 0.00079 -0.00080
O5 0.00015 0.00071 -0.00123
O6 0.01095 0.01911 0.01415
O7 -0.00069 0.00408 -0.01110
O8 -0.00579 -0.00772 -0.01105
O9 -0.02731 -0.09810 -0.16449
O10 0.01980 -0.00446 0.01936
O11 -0.00042 -0.00056 0.00007
O12 -0.00110 -0.00293 -0.00177
O13 -0.00458 0.01005 -0.01152
O14 0.00053 0.00279 -0.00254
O15 -0.00322 -0.00048 -0.00172
O16 -0.00128 0.00060 0.00056
O17 0.00175 -0.00105 -0.00003
O18 -0.00247 -0.00221 -0.00058
O19 0.00023 0.00117 -0.00252
O20 -0.00204 -0.00592 -0.00914
O21 -0.00002 0.00261 0.00028
O22 -0.00167 -0.00008 0.00061
O23 0.00006 -0.00035 -0.00049
O24 0.00001 -0.00294 -0.00220
O25 0.00140 -0.00306 0.00367
O26 0.00068 -0.00098 0.00284
O27 0.00496 0.00160 0.00623
O28 0.01359 -0.00408 0.01531
O29 -0.00221 0.00729 0.00941
O30 0.01910 0.02098 0.00758
O31 0.00242 -0.00260 0.00410
O32 -0.00423 0.00095 0.00473
O33 0.00047 0.00347 0.00809
O34 -0.00391 0.00501 -0.00235
O35 -0.01403 0.02008 0.03024
O36 -0.00360 -0.00105 0.00040
Ti1 0.00588 0.00100 -0.00709
Ti2 0.00060 0.01991 0.04870
Ti3 0.00266 -0.00543 0.01030
Ti4 0.00192 -0.00236 0.00376
Ti5 -0.00767 0.00908 -0.00959
Ti6 -0.00193 -0.00671 -0.01247
Ge1 -0.00457 0.00932 -0.00853
Ge2 0.00086 -0.00009 0.00211
Ge3 0.00203 -0.00291 0.00416
Ge4 0.01151 -0.00172 -0.01071
Sr1 0.00204 0.00641 0.00174
Sr2 -0.00209 -0.00182 0.00393
Sr3 0.00114 0.00500 -0.00339
Sr4 0.00253 -0.00080 0.00782
Sr5 0.00189 -0.00150 -0.00121
Sr6 -0.00045 -0.00026 -0.00632
Sr7 -0.00359 0.00116 0.00043
Sr8 0.00014 0.00083 -0.00041
Sr9 -0.00241 -0.00155 -0.00025
Sr10 0.00077 0.00075 -0.00438
Sr11 0.00014 -0.00473 -0.00037
Sr12 0.00134 -0.00008 0.00826
Ru1 -0.00072 -0.00512 -0.00571
Ru2 -0.00650 0.02278 0.06340

O9 moved by 0.00503 0.00000 -0.01413
O1 -0.00001 0.00200 -0.00619
O2 0.00272 -0.00043 -0.00584
O3 -0.00237 -0.00613 -0.00886
O4 0.00170 -0.00050 0.00034
O5 -0.00157 0.00139 0.00112
O6 -0.01097 -0.01672 -0.01334
O7 0.00185 -0.00629 0.01142
O8 0.00644 0.00869 0.01113
O9 0.02617 0.09998 0.16539
O10 -0.02107 0.00595 -0.02135
O11 -0.00467 0.00172 0.00170
O12 -0.00143 0.00314 0.00135
O13 0.00118 -0.00304 0.00584
O14 0.00280 0.00014 -0.00034
O15 0.00041 -0.00109 0.00113
O16 0.00152 -0.00247 0.00114
O17 0.00005 -0.00019 0.00039
O18 0.00034 -0.00292 -0.00286
O19 0.00154 0.00101 0.00007
O20 -0.00050 0.00664 0.01065
O21 0.00212 0.00064 0.00267
O22 -0.00084 -0.00016 -0.00097
O23 -0.00515 -0.00079 0.00232
O24 -0.00147 0.00147 0.00025
O25 -0.00253 0.00097 -0.00225
O26 0.00049 -0.00017 -0.00298
O27 -0.00388 0.00018 -0.00594
O28 -0.01382 0.00183 -0.01475
O29 0.00087 -0.00977 -0.00987
O30 -0.01745 -0.02149 -0.00799
O31 -0.00029 -0.00072 -0.00116
O32 0.00177 -0.00166 -0.00328
O33 0.00137 -0.00556 -0.01057
O34 0.00175 0.00017 -0.00118
O35 0.01575 -0.01844 -0.02952
O36 0.00380 0.00292 0.00121
Ti1 -0.00620 0.00328 0.01382
Ti2 -0.00031 -0.02067 -0.04893
Ti3 -0.00284 0.00120 -0.00355
Ti4 0.00260 -0.00358 -0.00620
Ti5 0.00642 -0.00602 0.00830
Ti6 0.00634 0.01262 0.00996
Ge1 0.00676 -0.00761 0.00711
Ge2 -0.00175 0.00154 -0.00126
Ge3 0.00007 0.00126 -0.00579
Ge4 -0.01257 0.00022 0.01184
Sr1 -0.00177 -0.00726 -0.00183
Sr2 0.00161 0.00001 -0.00301
Sr3 -0.00111 -0.00307 0.00133
Sr4 -0.00073 0.00045 -0.00567
Sr5 -0.00134 0.00193 0.00041
Sr6 0.00078 0.00173 0.00641
Sr7 0.00196 0.00061 0.00023
Sr8 0.00156 -0.00063 0.00265
Sr9 0.00230 -0.00008 -0.00096
Sr10 -0.00124 0.00113 0.00535
Sr11 -0.00182 0.00299 0.00109
Sr12 -0.00114 -0.00134 -0.00824
Ru1 0.00541 0.00675 0.00894
Ru2 0.01039 -0.02577 -0.06093

O10 moved by 0.00751 -0.01298 0.00000
O1 -0.00163 0.00547 -0.00396
O2 -0.01742 -0.00585 0.02203
O3 -0.00593 -0.00876 -0.00687
O4 0.00662 -0.00798 0.00111
O5 -0.00714 -0.00083 0.00142
O6 -0.01031 -0.04197 -0.00929
O7 0.01627 -0.02933 0.02182
O8 -0.01667 0.00018 0.01543
O9 0.01013 0.01778 0.02019
O10 -0.12211 0.20428 -0.09709
O11 0.05126 -0.01952 -0.00822
O12 -0.01029 -0.05478 -0.00989
O13 -0.00475 0.00576 -0.00634
O14 0.00685 -0.00287 -0.00457
O15 -0.00534 -0.00491 -0.00369
O16 -0.00056 -0.00330 0.00206
O17 -0.00004 0.00091 0.00077
O18 -0.00189 0.00168 -0.00019
O19 0.00028 0.00491 -0.00431
O20 0.00340 0.00049 -0.00199
O21 0.00223 -0.00576 -0.00186
O22 -0.00151 -0.00234 -0.00005
O23 -0.00318 -0.00358 0.00442
O24 0.00285 0.00129 0.00379
O25 -0.00359 0.00203 -0.00198
O26 0.00266 0.00046 0.00042
O27 0.01362 0.01482 0.02316
O28 0.00279 -0.00132 0.00455
O29 -0.00347 -0.00046 0.00077
O30 0.00225 0.00068 0.00179
O31 0.00502 -0.00935 0.00850
O32 -0.00030 -0.00283 -0.00035
O33 0.00280 -0.00389 -0.00312
O34 0.00500 -0.00638 -0.00023
O35 0.03877 -0.01220 -0.00750
O36 0.00609 0.00481 0.00162
Ti1 0.01371 -0.00057 -0.00107
Ti2 0.01354 -0.02213 -0.00177
Ti3 0.01105 0.01752 0.01748
Ti4 -0.02039 -0.00142 0.01333
Ti5 -0.00564 -0.01119 -0.00861
Ti6 -0.00078 0.00972 -0.00507
Ge1 0.02219 -0.03547 0.00733
Ge2 0.00940 -0.00194 -0.00249
Ge3 -0.00729 0.01188 -0.00885
Ge4 -0.01618 -0.00210 0.00849
Sr1 0.00670 -0.00882 0.00213
Sr2 0.00256 0.00366 -0.00056
Sr3 -0.00036 -0.00040 -0.00525
Sr4 0.00369 -0.00467 0.01093
Sr5 0.00129 0.00081 0.00036
Sr6 0.00494 -0.00647 0.00626
Sr7 -0.00199 0.00189 -0.00250
Sr8 0.00188 0.00395 -0.00181
Sr9 0.00345 -0.01077 0.00202
Sr10 -0.00434 0.00206 -0.00289
Sr11 -0.00684 0.01049 0.00185
Sr12 -0.00598 -0.00129 -0.00239
Ru1 0.01314 0.01609 0.01288
Ru2 -0.00054 -0.00819 -0.00226

O10 moved by -0.00751 0.01298 0.00000
O1 -0.00108 -0.00401 0.00341
O2 0.02073 0.00314 -0.02510
O3 0.00254 0.00188 0.00119
O4 -0.00475 0.00832 -0.00152
O5 0.00568 0.00295 -0.00152
O6 0.01067 0.04519 0.01022
O7 -0.01548 0.02810 -0.02185
O8 0.01801 0.00068 -0.01536
O9 -0.01107 -0.01610 -0.01864
O10 0.11936 -0.20032 0.09333
O11 -0.05525 0.02036 0.00988
O12 0.00751 0.05397 0.00937
O13 0.00127 0.00126 0.00059
O14 -0.00361 0.00586 0.00168
O15 0.00255 0.00334 0.00307
O16 0.00078 0.00141 -0.00041
O17 0.00187 -0.00217 -0.00048
O18 -0.00026 -0.00685 -0.00334
O19 0.00150 -0.00273 0.00185
O20 -0.00580 0.00019 0.00344
O21 -0.00011 0.00916 0.00480
O22 -0.00102 0.00217 -0.00040
O23 -0.00186 0.00244 -0.00269
O24 -0.00436 -0.00284 -0.00586
O25 0.00251 -0.00421 0.00345
O26 -0.00152 -0.00164 -0.00052
O27 -0.01271 -0.01292 -0.02301
O28 -0.00276 -0.00106 -0.00389
O29 0.00207 -0.00164 -0.00091
O30 -0.00044 -0.00099 -0.00224
O31 -0.00296 0.00615 -0.00560
O32 -0.00218 0.00214 0.00186
O33 -0.00098 0.00176 0.00072
O34 -0.00724 0.01154 -0.00326
O35 -0.03777 0.01360 0.00808
O36 -0.00590 -0.00296 0.00004
Ti1 -0.01411 0.00482 0.00788
Ti2 -0.01749 0.02341 -0.00376
Ti3 -0.01114 -0.02175 -0.01074
Ti4 0.02473 -0.00457 -0.01574
Ti5 0.00440 0.01456 0.00740
Ti6 0.00521 -0.00379 0.00261
Ge1 -0.01617 0.03041 -0.00272
Ge2 -0.01041 0.00344 0.00356
Ge3 0.00953 -0.01372 0.00754
Ge4 0.01526 0.00066 -0.00760
Sr1 -0.00640 0.00827 -0.00293
Sr2 -0.00310 -0.00553 0.00150
Sr3 0.00018 0.00207 0.00399
Sr4 -0.00180 0.00411 -0.00909
Sr5 -0.00075 -0.00039 -0.00112
Sr6 -0.00482 0.00835 -0.00572
Sr7 0.00036 -0.00016 0.00324
Sr8 -0.00018 -0.00378 0.00404
Sr9 -0.00336 0.00926 -0.00334
Sr10 0.00387 -0.00022 0.00379
Sr11 0.00521 -0.01231 -0.00123
Sr12 0.00638 -0.00016 0.00250
Ru1 -0.00860 -0.01467 -0.00994
Ru2 0.00521 0.00656 0.00542

O10 moved by 0.00751 0.01298 0.00000
O1 0.00084 -0.00247 -0.00003
O2 0.01489 0.00944 -0.03337
O3 0.00281 0.00261 0.00006
O4 0.00194 0.00570 -0.00094
O5 0.00485 0.00507 -0.00144
O6 0.00175 0.04072 0.00604
O7 -0.00767 0.01276 -0.01007
O8 0.00941 0.00715 -0.02191
O9 0.00107 -0.01104 0.00751
O10 -0.01934 -0.14196 0.04628
O11 -0.01231 -0.00383 0.00384
O12 -0.00041 0.04778 0.00639
O13 0.00067 0.00343 0.00057
O14 -0.00149 0.00419 0.00105
O15 0.00271 0.00455 0.00204
O16 0.00056 0.00148 -0.00172
O17 0.00069 -0.00100 0.00089
O18 -0.00128 -0.00703 -0.00505
O19 0.00276 -0.00142 -0.00165
O20 0.00003 0.00032 0.00131
O21 0.00011 0.00438 0.00181
O22 -0.00109 0.00271 -0.00236
O23 -0.00244 0.00106 -0.00129
O24 -0.00150 -0.00030 -0.00164
O25 0.00123 -0.00103 0.00380
O26 0.00215 -0.00077 0.00027
O27 0.00261 -0.00731 0.00757
O28 0.00136 -0.00287 0.00245
O29 0.00227 -0.00116 -0.00130
O30 0.00094 0.00052 -0.00027
O31 -0.00270 0.00135 -0.00213
O32 -0.00221 0.00122 0.00186
O33 -0.00005 -0.00062 -0.00155
O34 -0.00052 0.00981 -0.00296
O35 -0.00655 -0.00468 0.00425
O36 0.00156 -0.00050 0.00102
Ti1 -0.01379 0.00277 0.01201
Ti2 0.01421 0.02278 -0.00252
Ti3 -0.01046 -0.02067 -0.00818
Ti4 0.00362 -0.00285 -0.00346
Ti5 -0.00296 0.00355 -0.00406
Ti6 0.00483 -0.00105 0.00107
Ge1 0.01575 0.03018 -0.00265
Ge2 -0.00827 0.00206 0.00552
Ge3 0.00663 -0.00769 0.00348
Ge4 0.00068 0.00000 -0.00048
Sr1 -0.00808 0.00093 -0.00150
Sr2 -0.00220 -0.00519 0.00169
Sr3 0.00085 0.00243 0.00187
Sr4 0.00506 0.00552 -0.00342
Sr5 -0.00042 -0.00118 -0.00141
Sr6 0.00348 0.00784 -0.00228
Sr7 0.00106 0.00148 0.00216
Sr8 -0.00031 -0.00434 0.00353
Sr9 -0.00516 0.00234 -0.00205
Sr10 -0.00054 0.00104 0.00073
Sr11 0.00478 -0.00460 -0.00035
Sr12 0.00091 -0.00012 0.00000
Ru1 -0.00677 -0.01433 -0.00844
Ru2 -0.00053 0.00085 -0.00070

O10 moved by -0.00751 -0.01298 0.00000
O1 -0.00358 0.00403 -0.00056
O2 -0.01168 -0.01243 0.03092
O3 -0.00626 -0.00956 -0.00574
O4 -0.00021 -0.00535 0.00049
O5 -0.00630 -0.00296 0.00133
O6 -0.00177 -0.03764 -0.00531
O7 0.00877 -0.01444 0.01035
O8 -0.00821 -0.00601 0.02162
O9 -0.00193 0.01321 -0.00571
O10 0.01745 0.14413 -0.04880
O11 0.00694 0.00516 -0.00203
O12 -0.00203 -0.04868 -0.00688
O13 -0.00415 0.00362 -0.00637
O14 0.00484 -0.00125 -0.00397
O15 -0.00548 -0.00610 -0.00268
O16 -0.00034 -0.00333 0.00333
O17 0.00115 -0.00026 -0.00058
O18 -0.00087 0.00187 0.00156
O19 -0.00096 0.00354 -0.00081
O20 -0.00251 0.00038 0.00015
O21 0.00201 -0.00103 0.00115
O22 -0.00144 -0.00293 0.00198
O23 -0.00263 -0.00221 0.00306
O24 0.00003 -0.00123 -0.00037
O25 -0.00233 -0.00112 -0.00230
O26 -0.00098 -0.00041 -0.00034
O27 -0.00164 0.00898 -0.00739
O28 -0.00130 0.00048 -0.00173
O29 -0.00373 -0.00095 0.00122
O30 0.00089 -0.00080 -0.00014
O31 0.00481 -0.00462 0.00505
O32 -0.00029 -0.00191 -0.00035
O33 0.00188 -0.00153 -0.00091
O34 -0.00154 -0.00472 -0.00051
O35 0.00869 0.00571 -0.00394
O36 -0.00135 0.00236 0.00061
Ti1 0.01361 0.00148 -0.00536
Ti2 -0.01649 -0.02489 0.00003
Ti3 0.01031 0.01653 0.01502
Ti4 0.00097 -0.00311 0.00094
Ti5 0.00165 -0.00025 0.00272
Ti6 -0.00037 0.00698 -0.00354
Ge1 -0.01239 -0.02973 0.00251
Ge2 0.00722 -0.00054 -0.00444
Ge3 -0.00447 0.00598 -0.00494
Ge4 -0.00186 -0.00150 0.00157
Sr1 0.00791 -0.00187 0.00077
Sr2 0.00172 0.00331 -0.00074
Sr3 -0.00099 -0.00078 -0.00319
Sr4 -0.00332 -0.00586 0.00554
Sr5 0.00096 0.00160 0.00064
Sr6 -0.00318 -0.00626 0.00250
Sr7 -0.00272 0.00027 -0.00146
Sr8 0.00199 0.00455 -0.00133
Sr9 0.00581 -0.00347 0.00072
Sr10 0.00008 0.00081 0.00018
Sr11 -0.00644 0.00285 0.00102
Sr12 -0.00060 -0.00134 0.00007
Ru1 0.01142 0.01582 0.01145
Ru2 0.00518 -0.00258 0.00381

O10 moved by -0.00503 0.00000 0.01413
O1 -0.00529 0.00240 -0.00052
O2 -0.01879 -0.02593 0.03817
O3 -0.00508 -0.00676 -0.00447
O4 -0.00138 0.00064 -0.00177
O5 -0.00091 -0.00014 -0.00124
O6 -0.00154 -0.00452 -0.01011
O7 0.00921 -0.01533 0.01117
O8 -0.01279 -0.01662 0.02672
O9 0.02004 0.00607 0.02112
O10 0.00098 0.05875 -0.14658
O11 -0.00859 0.00691 -0.00791
O12 -0.00117 -0.00562 -0.00958
O13 -0.00140 0.00517 -0.00335
O14 0.00357 0.00134 -0.00182
O15 -0.00419 -0.00301 -0.00088
O16 -0.00196 -0.00200 0.00817
O17 0.00045 0.00023 0.00393
O18 -0.00229 0.00043 0.00576
O19 -0.00287 0.00227 -0.00038
O20 -0.00195 0.00042 0.00097
O21 -0.00015 0.00009 0.00147
O22 -0.00229 -0.00285 0.00687
O23 -0.00314 -0.00196 0.00406
O24 0.00226 0.00137 0.00340
O25 -0.00025 0.00210 -0.00068
O26 0.00221 0.00025 -0.00076
O27 0.02449 0.00660 0.02474
O28 0.00466 -0.00326 0.00665
O29 -0.00519 -0.00107 0.00500
O30 0.00245 0.00185 0.00256
O31 0.00407 -0.00582 0.00288
O32 -0.00142 0.00050 0.00091
O33 0.00043 0.00010 -0.00072
O34 -0.00218 0.00240 -0.00289
O35 -0.00209 0.00708 -0.01039
O36 -0.00128 0.00055 -0.00098
Ti1 0.01888 0.00296 -0.01354
Ti2 -0.01214 0.00033 0.02825
Ti3 0.00149 0.00038 0.00899
Ti4 0.00653 -0.00401 0.00139
Ti5 -0.00892 -0.00898 -0.01155
Ti6 0.00138 0.00371 -0.00650
Ge1 -0.00746 -0.00258 0.03174
Ge2 0.01081 -0.00007 -0.01109
Ge3 -0.00348 0.00434 -0.00822
Ge4 0.00045 -0.00210 0.00365
Sr1 0.00290 0.00075 0.00844
Sr2 0.00076 0.00260 0.00045
Sr3 -0.00057 0.00069 -0.00686
Sr4 0.00282 -0.00745 -0.00070
Sr5 0.00079 -0.00018 -0.00198
Sr6 0.00176 -0.00602 -0.00063
Sr7 -0.00229 0.00229 -0.00513
Sr8 0.00056 0.00340 0.00123
Sr9 0.00087 -0.00095 0.00852
Sr10 -0.00140 0.00229 0.00101
Sr11 -0.00193 -0.00078 0.00269
Sr12 -0.00208 -0.00047 -0.00009
Ru1 0.00521 0.00355 0.00713
Ru2 -0.00159 -0.00633 -0.00677

O10 moved by 0.00503 0.00000 -0.01413
O1 0.00249 -0.00085 -0.00013
O2 0.02169 0.02231 -0.04020
O3 0.00158 -0.00028 -0.00134
O4 0.00319 -0.00035 0.00135
O5 -0.00051 0.00225 0.00112
O6 0.00155 0.00654 0.01082
O7 -0.00816 0.01365 -0.01096
O8 0.01418 0.01817 -0.02727
O9 -0.02141 -0.00404 -0.01979
O10 -0.00259 -0.05688 0.14422
O11 0.00333 -0.00569 0.00981
O12 -0.00134 0.00614 0.00920
O13 -0.00204 0.00177 -0.00233
O14 -0.00029 0.00159 -0.00101
O15 0.00148 0.00153 0.00034
O16 0.00217 0.00022 -0.00654
O17 0.00141 -0.00148 -0.00358
O18 0.00013 -0.00560 -0.00925
O19 0.00472 -0.00014 -0.00202
O20 -0.00055 0.00027 0.00055
O21 0.00229 0.00325 0.00153
O22 -0.00024 0.00257 -0.00724
O23 -0.00192 0.00081 -0.00229
O24 -0.00373 -0.00288 -0.00540
O25 -0.00087 -0.00417 0.00207
O26 -0.00102 -0.00141 0.00064
O27 -0.02306 -0.00477 -0.02423
O28 -0.00462 0.00086 -0.00595
O29 0.00369 -0.00105 -0.00508
O30 -0.00063 -0.00215 -0.00299
O31 -0.00197 0.00255 0.00001
O32 -0.00103 -0.00117 0.00054
O33 0.00136 -0.00224 -0.00178
O34 0.00007 0.00276 -0.00061
O35 0.00429 -0.00599 0.01064
O36 0.00150 0.00132 0.00261
Ti1 -0.01887 0.00136 0.02018
Ti2 0.00988 -0.00201 -0.03052
Ti3 -0.00175 -0.00472 -0.00245
Ti4 -0.00204 -0.00191 -0.00400
Ti5 0.00758 0.01213 0.01025
Ti6 0.00308 0.00218 0.00410
Ge1 0.01069 0.00273 -0.03240
Ge2 -0.01197 0.00155 0.01211
Ge3 0.00564 -0.00605 0.00669
Ge4 -0.00158 0.00057 -0.00242
Sr1 -0.00250 -0.00128 -0.00916
Sr2 -0.00125 -0.00449 0.00042
Sr3 0.00045 0.00093 0.00559
Sr4 -0.00090 0.00689 0.00221
Sr5 -0.00026 0.00061 0.00121
Sr6 -0.00165 0.00790 0.00152
Sr7 0.00060 -0.00053 0.00579
Sr8 0.00113 -0.00318 0.00105
Sr9 -0.00088 -0.00058 -0.00981
Sr10 0.00092 -0.00042 -0.00005
Sr11 0.00030 -0.00097 -0.00201
Sr12 0.00243 -0.00102 0.00010
Ru1 -0.00048 -0.00189 -0.00385
Ru2 0.00630 0.00480 0.00989

O11 moved by 0.00751 -0.01298 0.00000
O1 -0.00047 0.00152 -0.00027
O2 0.00549 0.00066 -0.00475
O3 0.00021 -0.00325 -0.00170
O4 0.03437 -0.01653 0.00110
O5 0.00125 -0.00224 -0.00018
O6 0.00061 -0.00609 -0.00127
O7 0.00293 -0.00723 0.00189
O8 0.00010 -0.00162 0.00356
O9 0.00237 0.00263 0.00392
O10 0.04168 -0.02490 0.00527
O11 -0.12683 0.09150 0.05077
O12 -0.00116 0.00981 0.00246
O13 0.00017 0.00300 -0.00216
O14 -0.00112 0.00058 -0.00185
O15 -0.00183 -0.00195 0.00061
O16 0.00097 -0.00287 0.00186
O17 0.00194 -0.00231 -0.00212
O18 -0.00035 -0.00160 -0.00091
O19 -0.00833 0.00511 0.00474
O20 0.01600 0.00139 -0.01149
O21 0.00242 -0.00869 -0.02016
O22 -0.00264 0.00086 -0.00172
O23 -0.00233 -0.00288 -0.00087
O24 -0.00220 -0.00329 -0.00312
O25 0.00157 -0.00743 0.00309
O26 -0.00307 -0.00062 0.00002
O27 0.00282 -0.01497 -0.03105
O28 -0.00187 0.00131 -0.00219
O29 0.00345 -0.00065 -0.00079
O30 0.00140 0.00021 0.00029
O31 -0.00655 -0.00037 0.00926
O32 -0.00075 -0.00178 0.00210
O33 0.00007 -0.00295 -0.00126
O34 -0.00320 0.00213 -0.00171
O35 0.00686 -0.00382 -0.00103
O36 -0.00018 0.01005 0.00436
Ti1 -0.00410 -0.00044 0.00450
Ti2 -0.01233 0.01638 -0.01264
Ti3 0.00027 -0.00250 0.00075
Ti4 0.01274 -0.02837 0.00077
Ti5 0.00651 0.01281 0.00811
Ti6 0.00157 0.00577 -0.00307
Ge1 0.02522 -0.02596 -0.00723
Ge2 -0.00079 0.00129 -0.00100
Ge3 0.00628 0.00747 0.00413
Ge4 -0.00048 -0.00218 -0.00039
Sr1 -0.00615 -0.00330 -0.00114
Sr2 -0.00303 0.00339 0.00203
Sr3 -0.00008 0.00123 -0.00122
Sr4 0.00409 -0.00713 -0.00329
Sr5 -0.00007 0.00141 -0.00083
Sr6 -0.00296 0.00389 0.00229
Sr7 -0.00083 -0.00298 0.00409
Sr8 0.00160 0.00062 0.00191
Sr9 0.00512 0.00254 -0.00164
Sr10 0.00380 -0.00596 -0.00259
Sr11 0.00457 0.00435 -0.00076
Sr12 0.00062 -0.00167 0.00062
Ru1 -0.00163 0.01029 -0.00271
Ru2 -0.00379 -0.00375 0.00452

O11 moved by -0.00751 0.01298 0.00000
O1 -0.00230 -0.00001 -0.00033
O2 -0.00213 -0.00362 0.00184
O3 -0.00364 -0.00369 -0.00401
O4 -0.03185 0.01658 -0.00152
O5 -0.00263 0.00442 0.00007
O6 -0.00055 0.00849 0.00198
O7 -0.00186 0.00549 -0.00162
O8 0.00115 0.00277 -0.00372
O9 -0.00351 -0.00057 -0.00252
O10 -0.04420 0.02691 -0.00737
O11 0.12231 -0.09044 -0.04947
O12 -0.00109 -0.00942 -0.00282
O13 -0.00361 0.00397 -0.00356
O14 0.00440 0.00239 -0.00103
O15 -0.00090 0.00043 -0.00121
O16 -0.00076 0.00103 -0.00025
O17 -0.00016 0.00103 0.00252
O18 -0.00179 -0.00357 -0.00256
O19 0.01012 -0.00321 -0.00688
O20 -0.01832 -0.00074 0.01289
O21 -0.00033 0.01199 0.02290
O22 0.00010 -0.00107 0.00133
O23 -0.00273 0.00174 0.00262
O24 0.00073 0.00179 0.00112
O25 -0.00269 0.00532 -0.00160
O26 0.00428 -0.00057 -0.00012
O27 -0.00169 0.01682 0.03176
O28 0.00192 -0.00371 0.00289
O29 -0.00485 -0.00146 0.00066
O30 0.00040 -0.00052 -0.00075
O31 0.00864 -0.00276 -0.00647
O32 -0.00175 0.00111 -0.00059
O33 0.00173 0.00083 -0.00116
O34 0.00104 0.00305 -0.00179
O35 -0.00514 0.00502 0.00140
O36 0.00009 -0.00833 -0.00275
Ti1 0.00389 0.00468 0.00219
Ti2 0.01109 -0.01964 0.01143
Ti3 -0.00053 -0.00190 0.00589
Ti4 -0.00694 0.02267 -0.00433
Ti5 -0.00781 -0.00963 -0.00949
Ti6 0.00295 0.00007 0.00066
Ge1 -0.02471 0.02717 0.00710
Ge2 -0.00037 0.00031 0.00202
Ge3 -0.00410 -0.00922 -0.00557
Ge4 -0.00053 0.00078 0.00148
Sr1 0.00668 0.00288 0.00037
Sr2 0.00252 -0.00527 -0.00108
Sr3 -0.00008 0.00041 -0.00005
Sr4 -0.00254 0.00694 0.00540
Sr5 0.00060 -0.00099 0.00005
Sr6 0.00332 -0.00240 -0.00226
Sr7 -0.00082 0.00473 -0.00342
Sr8 0.00006 -0.00044 0.00033
Sr9 -0.00535 -0.00314 0.00040
Sr10 -0.00417 0.00783 0.00367
Sr11 -0.00617 -0.00699 0.00140
Sr12 -0.00022 0.00021 -0.00056
Ru1 0.00629 -0.00872 0.00575
Ru2 0.00844 0.00218 -0.00135

O11 moved by 0.00751 0.01298 0.00000
O1 0.00121 0.00033 0.00202
O2 0.00570 -0.00372 -0.00488
O3 -0.00117 -0.00419 -0.00280
O4 0.00049 -0.01033 0.00361
O5 0.00515 0.00569 -0.00100
O6 -0.00174 0.00168 0.00019
O7 0.00007 0.00023 0.00094
O8 -0.00245 0.00137 -0.00066
O9 0.00058 0.00096 0.00121
O10 0.00011 -0.00980 0.00188
O11 -0.12376 -0.08889 0.04796
O12 0.04106 0.02682 0.00699
O13 0.00168 0.00135 0.00026
O14 0.00110 0.00352 0.00224
O15 0.00123 0.00544 0.00170
O16 -0.00150 0.00171 -0.00143
O17 0.00104 0.00163 -0.00152
O18 -0.00247 -0.00353 -0.00335
O19 0.00239 0.01166 -0.02342
O20 0.01610 -0.00086 -0.01173
O21 -0.00812 -0.00248 0.00725
O22 -0.00049 -0.00108 0.00058
O23 -0.00116 0.00106 -0.00181
O24 0.00017 0.00135 0.00026
O25 -0.00057 -0.00041 0.00190
O26 0.00125 0.00200 0.00299
O27 -0.00791 -0.00133 0.00829
O28 0.00070 -0.00160 0.00068
O29 0.00348 -0.00153 -0.00075
O30 -0.00127 -0.00257 -0.00270
O31 0.00370 0.01429 -0.02821
O32 -0.00476 0.00024 0.00069
O33 0.00184 0.00259 -0.00139
O34 0.00021 0.01041 -0.00302
O35 0.00556 0.00566 -0.00007
O36 0.02965 0.01716 0.00389
Ti1 -0.00422 0.00478 0.00452
Ti2 -0.00051 -0.00039 -0.00290
Ti3 -0.01233 -0.02025 -0.00874
Ti4 0.01163 0.02408 0.00112
Ti5 -0.00105 -0.00087 -0.00342
Ti6 0.01068 -0.00652 0.00828
Ge1 0.02569 0.02864 -0.00713
Ge2 0.00493 -0.00773 0.00585
Ge3 0.00056 -0.00147 -0.00191
Ge4 -0.00751 -0.01305 -0.00625
Sr1 -0.00634 0.00278 -0.00113
Sr2 0.00023 0.00005 0.00139
Sr3 -0.00063 -0.00051 -0.00093
Sr4 0.00402 0.00680 -0.00360
Sr5 0.00050 -0.00032 -0.00077
Sr6 0.00122 0.00026 0.00072
Sr7 -0.00084 0.00490 0.00423
Sr8 -0.00290 -0.00317 0.00329
Sr9 0.00560 -0.00280 -0.00181
Sr10 0.00381 0.00795 -0.00316
Sr11 0.00450 -0.00766 -0.00108
Sr12 -0.00272 -0.00504 0.00161
Ru1 0.00255 0.00153 0.00087
Ru2 -0.00399 0.00316 0.00409

O11 moved by -0.00751 -0.01298 0.00000
O1 -0.00395 0.00117 -0.00258
O2 -0.00234 0.00079 0.00197
O3 -0.00230 -0.00278 -0.00292
O4 0.00099 0.01074 -0.00402
O5 -0.00667 -0.00354 0.00092
O6 0.00180 0.00071 0.00051
O7 0.00105 -0.00201 -0.00063
O8 0.00360 -0.00023 0.00057
O9 -0.00167 0.00114 0.00024
O10 -0.00126 0.01112 -0.00385
O11 0.11967 0.08976 -0.04681
O12 -0.04467 -0.02713 -0.00749
O13 -0.00516 0.00566 -0.00604
O14 0.00227 -0.00056 -0.00519
O15 -0.00401 -0.00699 -0.00234
O16 0.00171 -0.00357 0.00307
O17 0.00080 -0.00289 0.00182
O18 0.00031 -0.00165 -0.00016
O19 -0.00061 -0.00950 0.02074
O20 -0.01843 0.00159 0.01313
O21 0.01020 0.00602 -0.00400
O22 -0.00203 0.00087 -0.00096
O23 -0.00395 -0.00219 0.00366
O24 -0.00164 -0.00286 -0.00228
O25 -0.00056 -0.00168 -0.00046
O26 -0.00009 -0.00318 -0.00304
O27 0.00898 0.00292 -0.00813
O28 -0.00066 -0.00078 -0.00001
O29 -0.00489 -0.00058 0.00061
O30 0.00308 0.00227 0.00228
O31 -0.00158 -0.01770 0.03156
O32 0.00230 -0.00092 0.00081
O33 -0.00003 -0.00474 -0.00103
O34 -0.00236 -0.00525 -0.00047
O35 -0.00363 -0.00447 0.00039
O36 -0.02886 -0.01508 -0.00223
Ti1 0.00402 -0.00048 0.00218
Ti2 -0.00090 -0.00264 0.00149
Ti3 0.01225 0.01607 0.01557
Ti4 -0.00587 -0.03025 -0.00462
Ti5 -0.00019 0.00411 0.00212
Ti6 -0.00622 0.01245 -0.01079
Ge1 -0.02535 -0.02642 0.00716
Ge2 -0.00597 0.00924 -0.00476
Ge3 0.00151 -0.00036 0.00040
Ge4 0.00642 0.01155 0.00722
Sr1 0.00687 -0.00320 0.00036
Sr2 -0.00068 -0.00194 -0.00047
Sr3 0.00048 0.00214 -0.00037
Sr4 -0.00247 -0.00702 0.00570
Sr5 0.00002 0.00073 0.00002
Sr6 -0.00088 0.00125 -0.00064
Sr7 -0.00081 -0.00313 -0.00355
Sr8 0.00460 0.00337 -0.00110
Sr9 -0.00568 0.00223 0.00048
Sr10 -0.00419 -0.00608 0.00422
Sr11 -0.00624 0.00506 0.00179
Sr12 0.00306 0.00356 -0.00151
Ru1 0.00215 -0.00002 0.00226
Ru2 0.00866 -0.00474 -0.00089

O11 moved by -0.00503 0.00000 0.01413
O1 -0.00182 0.00015 -0.00123
O2 -0.00737 -0.00141 0.00365
O3 -0.00221 -0.00347 -0.00341
O4 -0.01499 0.01676 -0.01399
O5 -0.00333 0.00063 -0.00095
O6 0.00044 0.00428 -0.00030
O7 -0.00064 0.00393 -0.00125
O8 0.00481 -0.00123 -0.00176
O9 -0.00153 -0.00013 -0.00117
O10 -0.02094 0.01937 -0.01504
O11 0.17355 -0.00141 -0.19451
O12 -0.02034 -0.01808 -0.01433
O13 -0.00368 0.00528 -0.00441
O14 0.00573 0.00349 -0.00328
O15 -0.00274 -0.00552 -0.00191
O16 0.00160 -0.00409 0.00462
O17 -0.00391 -0.00116 0.01033
O18 -0.00007 -0.00293 0.00249
O19 -0.00273 -0.02468 0.02874
O20 -0.03628 0.00027 0.02493
O21 -0.00213 0.02697 0.03094
O22 -0.00031 0.00025 0.00395
O23 -0.00728 0.00017 0.01092
O24 0.00076 0.00253 0.00294
O25 -0.00301 0.00568 -0.00252
O26 0.00467 0.00003 -0.00254
O27 -0.00522 0.03742 0.04562
O28 0.00245 -0.00419 0.00678
O29 -0.00486 -0.00111 0.00727
O30 0.00331 0.00201 0.00538
O31 -0.00493 -0.03610 0.04251
O32 0.00328 -0.00186 -0.00064
O33 0.00069 -0.00427 -0.00181
O34 -0.00089 -0.00090 -0.00278
O35 -0.00368 -0.00016 -0.00044
O36 -0.01298 -0.01335 -0.01185
Ti1 0.00477 0.00240 -0.00390
Ti2 0.00389 -0.01107 0.01028
Ti3 0.00432 0.00687 0.01456
Ti4 0.00739 -0.00525 0.01959
Ti5 -0.00994 -0.01665 -0.01707
Ti6 -0.00829 0.01832 -0.01747
Ge1 -0.03247 0.00018 0.04590
Ge2 -0.00632 0.01418 -0.01049
Ge3 -0.00458 -0.01438 -0.01154
Ge4 0.00211 0.00764 0.00857
Sr1 0.00746 -0.00012 0.00242
Sr2 0.00284 -0.00545 -0.00155
Sr3 -0.00052 0.00197 -0.00208
Sr4 -0.00889 -0.00009 0.00596
Sr5 -0.00053 -0.00078 -0.00168
Sr6 0.00352 -0.00111 -0.00102
Sr7 0.00231 0.00085 -0.01288
Sr8 0.00487 0.00199 0.00002
Sr9 -0.00600 -0.00123 0.00986
Sr10 -0.01116 0.00085 0.00355
Sr11 -0.00682 -0.00023 0.01068
Sr12 0.00335 0.00377 -0.00161
Ru1 0.00396 -0.00551 0.00790
Ru2 0.01130 -0.00037 -0.00901

O11 moved by 0.00503 0.00000 -0.01413
O1 -0.00093 0.00137 0.00061
O2 0.01079 -0.00154 -0.00666
O3 -0.00125 -0.00352 -0.00235
O4 0.01659 -0.01652 0.01394
O5 0.00195 0.00147 0.00084
O6 -0.00040 -0.00194 0.00099
O7 0.00175 -0.00579 0.00165
O8 -0.00368 0.00238 0.00174
O9 0.00047 0.00226 0.00268
O10 0.01976 -0.01801 0.01292
O11 -0.17507 0.00267 0.19402
O12 0.01809 0.01846 0.01383
O13 0.00029 0.00164 -0.00125
O14 -0.00248 -0.00054 0.00047
O15 0.00001 0.00408 0.00140
O16 -0.00137 0.00220 -0.00296
O17 0.00575 -0.00004 -0.01004
O18 -0.00213 -0.00226 -0.00603
O19 0.00451 0.02749 -0.03180
O20 0.03452 0.00043 -0.02400
O21 0.00421 -0.02428 -0.02856
O22 -0.00226 -0.00044 -0.00437
O23 0.00222 -0.00137 -0.00919
O24 -0.00221 -0.00400 -0.00491
O25 0.00189 -0.00775 0.00390
O26 -0.00345 -0.00119 0.00238
O27 0.00618 -0.03486 -0.04447
O28 -0.00238 0.00181 -0.00610
O29 0.00354 -0.00101 -0.00745
O30 -0.00147 -0.00232 -0.00582
O31 0.00690 0.03207 -0.03884
O32 -0.00570 0.00117 0.00205
O33 0.00112 0.00210 -0.00069
O34 -0.00126 0.00609 -0.00072
O35 0.00553 0.00141 0.00078
O36 0.01295 0.01519 0.01374
Ti1 -0.00499 0.00188 0.01070
Ti2 -0.00530 0.00807 -0.01186
Ti3 -0.00461 -0.01128 -0.00810
Ti4 0.00209 -0.00066 -0.02542
Ti5 0.00855 0.01970 0.01577
Ti6 0.01265 -0.01229 0.01504
Ge1 0.02555 0.00141 -0.04173
Ge2 0.00540 -0.01283 0.01158
Ge3 0.00687 0.01278 0.01009
Ge4 -0.00318 -0.00913 -0.00741
Sr1 -0.00699 -0.00031 -0.00322
Sr2 -0.00337 0.00364 0.00242
Sr3 0.00036 -0.00034 0.00078
Sr4 0.01032 -0.00012 -0.00435
Sr5 0.00106 0.00120 0.00091
Sr6 -0.00316 0.00261 0.00116
Sr7 -0.00395 0.00091 0.01364
Sr8 -0.00317 -0.00180 0.00228
Sr9 0.00588 -0.00016 -0.01116
Sr10 0.01097 0.00101 -0.00207
Sr11 0.00521 -0.00177 -0.01001
Sr12 -0.00303 -0.00532 0.00162
Ru1 0.00067 0.00712 -0.00468
Ru2 -0.00686 -0.00120 0.01218

O12 moved by 0.00751 -0.01298 0.00000
O1 0.00136 -0.00188 -0.00050
O2 0.01385 -0.01142 -0.03177
O3 0.00057 0.00002 -0.00227
O4 0.00250 0.00119 0.00005
O5 -0.01144 0.00721 0.00522
O6 0.00053 -0.00572 -0.00067
O7 0.00472 -0.00667 0.00221
O8 -0.00306 -0.00249 0.00247
O9 0.00172 0.00045 0.00437
O10 0.00058 -0.04719 0.00487
O11 -0.01290 0.00422 0.00384
O12 -0.01824 0.14723 0.04660
O13 0.00012 0.01327 0.00378
O14 0.01144 -0.00491 -0.02528
O15 -0.01147 -0.01549 -0.01320
O16 -0.00112 -0.00140 -0.00036
O17 0.00121 -0.00255 -0.00227
O18 -0.00131 -0.00548 -0.00419
O19 -0.00008 -0.00205 -0.00079
O20 -0.00004 0.00029 0.00140
O21 0.00297 0.00440 0.00120
O22 -0.00158 0.00506 -0.00382
O23 -0.00284 -0.00022 0.00160
O24 -0.00028 -0.00341 -0.00389
O25 -0.00142 -0.00121 0.00023
O26 -0.00070 -0.00293 0.00211
O27 -0.00331 -0.00216 -0.00351
O28 0.00054 -0.00235 0.00075
O29 0.00249 -0.00050 -0.00167
O30 0.00243 0.00168 0.00205
O31 0.00326 0.00688 0.00949
O32 -0.00103 -0.00035 0.00213
O33 0.00307 -0.00229 0.00223
O34 -0.00105 -0.03378 0.00212
O35 0.00699 -0.00464 -0.00087
O36 0.00187 -0.00608 0.00068
Ti1 -0.01250 -0.00078 0.01282
Ti2 -0.01049 0.01756 -0.01294
Ti3 0.01822 -0.03060 0.00314
Ti4 0.00369 -0.00309 -0.00401
Ti5 0.00176 0.00604 0.00175
Ti6 0.00045 0.00094 -0.00472
Ge1 0.01679 -0.02704 -0.00164
Ge2 0.00573 0.00913 0.00538
Ge3 -0.00736 -0.00227 0.00484
Ge4 -0.00833 0.01230 -0.00716
Sr1 -0.00843 -0.00142 -0.00158
Sr2 0.00072 -0.00179 0.00065
Sr3 -0.00085 0.00264 -0.00151
Sr4 0.00511 -0.00658 -0.00270
Sr5 0.00126 -0.00170 0.00232
Sr6 -0.00064 0.00571 0.00256
Sr7 0.00107 0.00017 0.00218
Sr8 0.00441 -0.00686 -0.00304
Sr9 0.00627 0.00405 -0.00152
Sr10 -0.00077 0.00045 0.00068
Sr11 -0.00707 -0.00447 -0.00114
Sr12 -0.00247 0.00450 0.00208
Ru1 0.00361 0.00009 -0.00007
Ru2 -0.00056 -0.00167 -0.00080

O12 moved by -0.00751 0.01298 0.00000
O1 -0.00411 0.00340 -0.00005
O2 -0.01062 0.00850 0.02927
O3 -0.00402 -0.00703 -0.00346
O4 -0.00070 -0.00088 -0.00048
O5 0.01031 -0.00484 -0.00532
O6 -0.00039 0.00819 0.00141
O7 -0.00362 0.00492 -0.00193
O8 0.00427 0.00365 -0.00259
O9 -0.00286 0.00157 -0.00301
O10 -0.00196 0.04980 -0.00694
O11 0.00754 -0.00324 -0.00204
O12 0.01543 -0.14712 -0.04730
O13 -0.00333 -0.00641 -0.00917
O14 -0.00808 0.00788 0.02215
O15 0.00868 0.01382 0.01250
O16 0.00132 -0.00042 0.00198
O17 0.00063 0.00129 0.00258
O18 -0.00084 0.00031 0.00070
O19 0.00189 0.00416 -0.00164
O20 -0.00244 0.00039 0.00006
O21 -0.00085 -0.00105 0.00175
O22 -0.00096 -0.00527 0.00342
O23 -0.00222 -0.00092 0.00016
O24 -0.00119 0.00190 0.00186
O25 0.00032 -0.00089 0.00121
O26 0.00186 0.00176 -0.00217
O27 0.00440 0.00389 0.00381
O28 -0.00047 -0.00008 -0.00003
O29 -0.00396 -0.00163 0.00159
O30 -0.00060 -0.00198 -0.00246
O31 -0.00127 -0.01008 -0.00667
O32 -0.00143 -0.00033 -0.00063
O33 -0.00125 0.00018 -0.00463
O34 -0.00119 0.03828 -0.00559
O35 -0.00517 0.00589 0.00121
O36 -0.00175 0.00788 0.00094
Ti1 0.01232 0.00507 -0.00616
Ti2 0.00919 -0.02083 0.01173
Ti3 -0.01944 0.02497 0.00233
Ti4 0.00090 -0.00284 0.00149
Ti5 -0.00309 -0.00286 -0.00309
Ti6 0.00401 0.00487 0.00226
Ge1 -0.01349 0.02995 0.00148
Ge2 -0.00678 -0.00763 -0.00430
Ge3 0.00952 0.00051 -0.00628
Ge4 0.00726 -0.01376 0.00811
Sr1 0.00829 0.00148 0.00086
Sr2 -0.00124 -0.00010 0.00027
Sr3 0.00070 -0.00100 0.00022
Sr4 -0.00337 0.00651 0.00482
Sr5 -0.00071 0.00210 -0.00309
Sr6 0.00099 -0.00423 -0.00252
Sr7 -0.00273 0.00160 -0.00148
Sr8 -0.00277 0.00697 0.00540
Sr9 -0.00642 -0.00567 0.00023
Sr10 0.00032 0.00143 0.00024
Sr11 0.00619 0.00219 0.00179
Sr12 0.00283 -0.00597 -0.00198
Ru1 0.00095 0.00148 0.00322
Ru2 0.00519 0.00028 0.00389

O12 moved by 0.00751 0.01298 0.00000
O1 -0.00349 0.00200 -0.00059
O2 -0.01592 0.00229 0.02064
O3 -0.00264 -0.00816 -0.00599
O4 0.00506 -0.00288 0.00069
O5 0.04363 0.01523 -0.00791
O6 0.00517 0.01007 0.00213
O7 -0.00326 0.00355 -0.00285
O8 0.00580 0.00533 -0.00300
O9 -0.00425 -0.00096 -0.00331
O10 -0.01022 0.05536 -0.00974
O11 0.05105 0.02183 -0.00730
O12 -0.12208 -0.20765 -0.09465
O13 0.00846 -0.01235 0.01491
O14 -0.01564 0.00124 0.01585
O15 0.01608 0.02664 0.02366
O16 0.00399 -0.00259 0.00562
O17 0.00002 0.00252 0.00384
O18 -0.00098 -0.00013 -0.00149
O19 0.00226 0.00854 -0.00455
O20 0.00405 0.00024 -0.00229
O21 0.00067 -0.00238 -0.00164
O22 -0.00186 -0.00510 0.00166
O23 -0.00283 -0.00216 0.00097
O24 -0.00125 0.00168 0.00077
O25 0.00064 0.00027 0.00090
O26 0.00184 0.00269 -0.00219
O27 0.00470 0.00837 0.00729
O28 0.00101 -0.00199 0.00227
O29 -0.00461 -0.00247 0.00171
O30 0.00363 -0.00035 0.00332
O31 0.01382 -0.01692 0.02479
O32 0.00490 -0.00118 -0.00201
O33 -0.00254 -0.00283 -0.00474
O34 -0.00987 0.04246 -0.00990
O35 -0.00565 0.00396 0.00102
O36 0.00487 0.01095 0.00195
Ti1 0.01276 0.00689 -0.00250
Ti2 0.00992 -0.02139 0.01409
Ti3 0.00842 0.02613 -0.00022
Ti4 -0.02073 -0.00400 0.01360
Ti5 -0.00382 -0.00490 -0.00490
Ti6 -0.00500 0.01539 -0.00783
Ge1 0.02044 0.03488 0.00611
Ge2 -0.00905 -0.01353 -0.00737
Ge3 0.01096 0.00203 -0.00395
Ge4 0.00845 -0.01502 0.00937
Sr1 0.00725 0.00784 0.00163
Sr2 -0.00574 0.00017 -0.00193
Sr3 0.00092 -0.00033 0.00009
Sr4 0.00368 0.00550 0.00939
Sr5 0.00010 0.00173 -0.00430
Sr6 0.00104 -0.00389 -0.00292
Sr7 -0.00210 0.00004 -0.00243
Sr8 0.00442 0.00691 0.00933
Sr9 -0.00690 -0.01308 0.00104
Sr10 -0.00396 0.00045 -0.00291
Sr11 0.00389 0.00975 0.00267
Sr12 0.00362 -0.00615 -0.00199
Ru1 -0.01238 0.00124 0.00940
Ru2 -0.00078 0.00821 -0.00339

O12 moved by -0.00751 -0.01298 0.00000
O1 0.00078 -0.00051 0.00001
O2 0.01923 -0.00548 -0.02372
O3 -0.00075 0.00128 0.00033
O4 -0.00324 0.00317 -0.00111
O5 -0.04617 -0.01331 0.00810
O6 -0.00520 -0.00768 -0.00142
O7 0.00432 -0.00528 0.00316
O8 -0.00468 -0.00421 0.00289
O9 0.00310 0.00297 0.00471
O10 0.00850 -0.05286 0.00763
O11 -0.05505 -0.02034 0.00897
O12 0.11864 0.20658 0.09281
O13 -0.01169 0.01955 -0.02042
O14 0.01911 0.00203 -0.01860
O15 -0.01920 -0.02874 -0.02469
O16 -0.00383 0.00078 -0.00407
O17 0.00185 -0.00380 -0.00357
O18 -0.00118 -0.00509 -0.00208
O19 -0.00044 -0.00648 0.00210
O20 -0.00644 0.00044 0.00374
O21 0.00142 0.00566 0.00457
O22 -0.00067 0.00490 -0.00208
O23 -0.00225 0.00102 0.00078
O24 -0.00021 -0.00315 -0.00276
O25 -0.00173 -0.00238 0.00057
O26 -0.00067 -0.00387 0.00215
O27 -0.00366 -0.00671 -0.00702
O28 -0.00095 -0.00043 -0.00156
O29 0.00320 0.00035 -0.00183
O30 -0.00183 0.00005 -0.00376
O31 -0.01193 0.01351 -0.02206
O32 -0.00748 0.00051 0.00354
O33 0.00438 0.00074 0.00233
O34 0.00803 -0.03813 0.00668
O35 0.00750 -0.00273 -0.00067
O36 -0.00460 -0.00918 -0.00031
Ti1 -0.01315 -0.00264 0.00931
Ti2 -0.01115 0.01823 -0.01536
Ti3 -0.01120 -0.03544 0.00259
Ti4 0.02507 -0.00188 -0.01600
Ti5 0.00247 0.00810 0.00355
Ti6 0.00957 -0.00967 0.00546
Ge1 -0.01462 -0.02674 -0.00156
Ge2 0.00808 0.01516 0.00860
Ge3 -0.00875 -0.00377 0.00250
Ge4 -0.00963 0.01366 -0.00850
Sr1 -0.00698 -0.00813 -0.00242
Sr2 0.00528 -0.00209 0.00290
Sr3 -0.00106 0.00197 -0.00136
Sr4 -0.00176 -0.00531 -0.00763
Sr5 0.00042 -0.00135 0.00355
Sr6 -0.00067 0.00543 0.00297
Sr7 0.00046 0.00175 0.00317
Sr8 -0.00294 -0.00709 -0.00670
Sr9 0.00679 0.01152 -0.00238
Sr10 0.00350 0.00144 0.00380
Sr11 -0.00531 -0.01166 -0.00202
Sr12 -0.00332 0.00468 0.00210
Ru1 0.01725 0.00028 -0.00650
Ru2 0.00540 -0.00965 0.00650

O12 moved by -0.00503 0.00000 0.01413
O1 -0.00400 0.00232 -0.00060
O2 -0.01785 0.02154 0.03667
O3 -0.00546 -0.00587 -0.00330
O4 -0.00065 0.00078 -0.00184
O5 -0.00309 -0.00672 -0.01135
O6 -0.00151 0.00088 -0.00125
O7 -0.00232 0.00142 -0.00050
O8 0.00233 0.00046 -0.00051
O9 -0.00025 -0.00094 -0.00077
O10 -0.00083 0.00758 -0.01047
O11 -0.00768 -0.00526 -0.00809
O12 0.00044 -0.05673 -0.14256
O13 0.01747 -0.00303 0.01657
O14 -0.01058 0.01841 0.02546
O15 0.00727 0.01174 0.01077
O16 0.00315 -0.00306 0.00514
O17 0.00030 0.00071 0.00313
O18 -0.00212 -0.00031 0.00557
O19 -0.00013 0.00232 -0.00125
O20 -0.00131 0.00004 0.00048
O21 -0.00273 0.00071 0.00235
O22 -0.00261 -0.00315 0.00711
O23 -0.00304 -0.00141 0.00453
O24 -0.00259 0.00057 0.00576
O25 -0.00123 -0.00173 0.00140
O26 0.00011 -0.00108 -0.00031
O27 0.00374 0.00519 0.00181
O28 0.00154 -0.00334 0.00325
O29 -0.00569 -0.00170 0.00567
O30 0.00550 0.00187 0.00600
O31 0.02570 -0.00834 0.02793
O32 0.00131 -0.00124 -0.00026
O33 0.00122 -0.00361 -0.00278
O34 -0.00226 0.00677 -0.01212
O35 0.00017 0.00198 -0.00133
O36 -0.00192 0.00146 -0.00058
Ti1 0.01848 0.00274 -0.01349
Ti2 0.00167 -0.00359 0.00573
Ti3 -0.01466 0.00030 0.03131
Ti4 0.00589 -0.00259 0.00157
Ti5 -0.00174 0.00062 -0.00590
Ti6 -0.00684 0.01342 -0.01225
Ge1 -0.00727 0.00417 0.03206
Ge2 -0.00470 -0.00424 -0.00627
Ge3 0.01223 -0.00039 -0.01179
Ge4 0.00213 -0.00305 0.00570
Sr1 0.00324 -0.00133 0.00780
Sr2 -0.00186 -0.00111 0.00023
Sr3 0.00053 0.00120 -0.00228
Sr4 0.00143 0.00566 0.00187
Sr5 -0.00062 0.00044 -0.00575
Sr6 -0.00018 -0.00265 -0.00002
Sr7 -0.00219 -0.00054 -0.00520
Sr8 0.00333 0.00809 -0.00176
Sr9 -0.00153 -0.00107 0.00155
Sr10 -0.00143 -0.00032 0.00102
Sr11 0.00038 -0.00066 0.00939
Sr12 0.00123 -0.00419 -0.00009
Ru1 0.00456 0.00271 0.00403
Ru2 -0.00253 0.00713 -0.00728

O12 moved by 0.00503 0.00000 -0.01413
O1 0.00122 -0.00078 -0.00003
O2 0.02076 -0.02385 -0.03870
O3 0.00194 -0.00118 -0.00252
O4 0.00246 -0.00048 0.00142
O5 0.00208 0.00902 0.01117
O6 0.00159 0.00150 0.00194
O7 0.00345 -0.00323 0.00087
O8 -0.00116 0.00073 0.00046
O9 -0.00085 0.00306 0.00225
O10 -0.00061 -0.00635 0.00846
O11 0.00240 0.00634 0.00998
O12 -0.00351 0.05618 0.14175
O13 -0.02113 0.01003 -0.02236
O14 0.01406 -0.01586 -0.02880
O15 -0.01003 -0.01330 -0.01145
O16 -0.00294 0.00121 -0.00351
O17 0.00154 -0.00196 -0.00281
O18 -0.00003 -0.00479 -0.00905
O19 0.00197 -0.00018 -0.00115
O20 -0.00119 0.00064 0.00104
O21 0.00489 0.00262 0.00065
O22 0.00008 0.00293 -0.00749
O23 -0.00201 0.00026 -0.00273
O24 0.00111 -0.00214 -0.00776
O25 0.00009 -0.00037 0.00000
O26 0.00109 -0.00010 0.00018
O27 -0.00265 -0.00345 -0.00155
O28 -0.00149 0.00095 -0.00256
O29 0.00418 -0.00041 -0.00575
O30 -0.00368 -0.00216 -0.00642
O31 -0.02320 0.00496 -0.02474
O32 -0.00373 0.00055 0.00169
O33 0.00060 0.00145 0.00029
O34 0.00007 -0.00126 0.00866
O35 0.00166 -0.00072 0.00166
O36 0.00212 0.00043 0.00221
Ti1 -0.01846 0.00153 0.02013
Ti2 -0.00307 0.00049 -0.00722
Ti3 0.01361 -0.00598 -0.02541
Ti4 -0.00140 -0.00338 -0.00418
Ti5 0.00043 0.00258 0.00462
Ti6 0.01123 -0.00747 0.00981
Ge1 0.01053 -0.00076 -0.03256
Ge2 0.00363 0.00570 0.00726
Ge3 -0.01015 -0.00133 0.01028
Ge4 -0.00315 0.00149 -0.00451
Sr1 -0.00283 0.00101 -0.00851
Sr2 0.00135 -0.00076 0.00065
Sr3 -0.00068 0.00043 0.00098
Sr4 0.00055 -0.00539 -0.00050
Sr5 0.00118 -0.00002 0.00500
Sr6 0.00052 0.00411 0.00014
Sr7 0.00051 0.00229 0.00585
Sr8 -0.00183 -0.00817 0.00467
Sr9 0.00138 -0.00057 -0.00284
Sr10 0.00095 0.00219 -0.00006
Sr11 -0.00189 -0.00118 -0.00872
Sr12 -0.00086 0.00272 0.00011
Ru1 0.00004 -0.00109 -0.00072
Ru2 0.00724 -0.00872 0.01039

O16 moved by 0.00751 -0.01298 0.00000
O1 -0.00451 0.00302 -0.00357
O2 0.00708 -0.00597 -0.00484
O3 -0.00513 -0.00784 -0.00609
O4 0.00097 -0.00128 -0.00058
O5 -0.00523 0.00246 0.00314
O6 -0.00036 0.00485 0.00139
O7 0.00044 0.00383 -0.00328
O8 -0.01894 -0.00274 0.02327
O9 -0.00449 -0.00359 -0.00282
O10 -0.00089 -0.00128 -0.00116
O11 -0.00349 -0.00241 0.00420
O12 0.00193 0.00216 0.00449
O13 -0.00453 0.00533 -0.00526
O14 0.00297 0.00247 -0.00064
O15 0.01144 0.01364 0.02210
O16 -0.11709 0.20715 -0.09896
O17 0.05204 -0.01895 -0.00887
O18 -0.01029 -0.05976 -0.01205
O19 0.00434 -0.00560 0.00504
O20 -0.00070 -0.00163 0.00025
O21 0.00265 -0.00163 -0.00067
O22 0.00462 -0.00948 0.00133
O23 0.03350 -0.01247 -0.00603
O24 0.00510 0.00322 0.00000
O25 0.00019 0.00236 -0.00281
O26 0.00620 0.00008 -0.00253
O27 0.00177 -0.00596 -0.00293
O28 0.00508 -0.00978 0.00223
O29 -0.00564 -0.00328 0.00098
O30 -0.00725 -0.04397 -0.00775
O31 0.01593 -0.02806 0.02251
O32 -0.01877 -0.00154 0.01915
O33 0.01029 0.01353 0.01566
O34 0.00182 0.00289 0.00276
O35 -0.00252 0.00240 0.00231
O36 -0.00032 -0.00068 0.00061
Ti1 0.01124 0.02307 0.01857
Ti2 0.01282 -0.00473 -0.00490
Ti3 -0.00314 -0.01412 -0.00587
Ti4 0.00050 0.00437 -0.00389
Ti5 -0.02219 0.00236 0.01346
Ti6 0.01450 -0.01007 -0.00948
Ge1 -0.00652 0.01360 -0.00813
Ge2 0.02758 -0.04591 0.01876
Ge3 -0.01368 -0.00156 0.00678
Ge4 -0.00342 -0.00901 -0.00367
Sr1 0.00078 0.00104 0.00048
Sr2 0.00347 -0.00741 0.00791
Sr3 0.00571 -0.00878 0.00185
Sr4 0.00197 0.00388 -0.00196
Sr5 0.00468 -0.00939 0.00202
Sr6 0.00347 -0.00488 0.00872
Sr7 -0.00750 0.01216 0.00185
Sr8 -0.00484 -0.00040 -0.00099
Sr9 -0.00093 -0.00043 -0.00336
Sr10 0.00299 0.00588 -0.00145
Sr11 -0.00109 -0.00184 -0.00409
Sr12 -0.00375 0.00010 -0.00279
Ru1 0.00940 -0.00140 0.00004
Ru2 0.00970 0.01197 0.00952

O16 moved by -0.00751 0.01298 0.00000
O1 0.00174 -0.00145 0.00297
O2 -0.00383 0.00306 0.00194
O3 0.00165 0.00080 0.00033
O4 0.00085 0.00158 0.00014
O5 0.00381 -0.00036 -0.00330
O6 0.00042 -0.00249 -0.00073
O7 0.00070 -0.00567 0.00364
O8 0.02016 0.00418 -0.02362
O9 0.00345 0.00577 0.00431
O10 -0.00057 0.00283 -0.00090
O11 -0.00156 0.00360 -0.00247
O12 -0.00451 -0.00200 -0.00496
O13 0.00112 0.00155 -0.00041
O14 0.00029 0.00045 -0.00224
O15 -0.01442 -0.01507 -0.02291
O16 0.11542 -0.20609 0.09782
O17 -0.04923 0.01742 0.00910
O18 0.00789 0.05349 0.00841
O19 -0.00260 0.00787 -0.00755
O20 -0.00179 0.00232 0.00127
O21 -0.00053 0.00496 0.00367
O22 -0.00724 0.00926 -0.00170
O23 -0.03938 0.01146 0.00804
O24 -0.00659 -0.00473 -0.00198
O25 -0.00134 -0.00440 0.00422
O26 -0.00496 -0.00123 0.00242
O27 -0.00067 0.00782 0.00325
O28 -0.00497 0.00746 -0.00153
O29 0.00418 0.00117 -0.00108
O30 0.00941 0.04466 0.00760
O31 -0.01410 0.02527 -0.01993
O32 0.01657 0.00051 -0.01757
O33 -0.00830 -0.01597 -0.01798
O34 -0.00400 0.00228 -0.00630
O35 0.00437 -0.00115 -0.00199
O36 0.00054 0.00256 0.00102
Ti1 -0.01134 -0.01875 -0.01182
Ti2 -0.01438 0.00157 0.00368
Ti3 0.00303 0.01009 0.01271
Ti4 0.00395 -0.01035 0.00143
Ti5 0.02080 0.00072 -0.01474
Ti6 -0.01255 0.01996 0.00338
Ge1 0.00877 -0.01198 0.00682
Ge2 -0.02435 0.04035 -0.01098
Ge3 0.01598 -0.00012 -0.00842
Ge4 0.00235 0.00745 0.00475
Sr1 -0.00025 -0.00146 -0.00124
Sr2 -0.00421 0.00596 -0.00654
Sr3 -0.00611 0.01030 -0.00317
Sr4 -0.00028 -0.00412 0.00418
Sr5 -0.00392 0.00996 -0.00281
Sr6 -0.00290 0.00601 -0.00909
Sr7 0.00588 -0.01047 -0.00122
Sr8 0.00657 0.00064 0.00328
Sr9 0.00079 -0.00124 0.00214
Sr10 -0.00353 -0.00403 0.00240
Sr11 -0.00056 0.00012 0.00479
Sr12 0.00414 -0.00162 0.00284
Ru1 -0.00472 0.00297 0.00316
Ru2 -0.00517 -0.01367 -0.00661

O16 moved by 0.00751 0.01298 0.00000
O1 0.00080 0.00153 0.00309
O2 -0.00186 0.00139 0.00123
O3 0.00173 0.00132 -0.00079
O4 0.00065 0.00137 -0.00090
O5 0.00154 0.00080 -0.00083
O6 -0.00064 -0.00284 -0.00250
O7 0.00264 -0.00436 0.00033
O8 0.01360 0.01055 -0.03186
O9 0.00356 0.00618 0.00286
O10 -0.00080 0.00346 -0.00314
O11 -0.00231 0.00216 -0.00113
O12 -0.00180 0.00097 -0.00074
O13 -0.00019 0.00478 -0.00059
O14 0.00370 0.00145 -0.00149
O15 0.00189 -0.00868 0.00852
O16 -0.01731 -0.14999 0.05179
O17 -0.00780 -0.00472 0.00268
O18 -0.00041 0.04659 0.00496
O19 -0.00257 0.00342 -0.00436
O20 -0.00187 0.00148 0.00121
O21 0.00018 0.00222 0.00123
O22 -0.00061 0.00753 -0.00152
O23 -0.00972 -0.00571 0.00449
O24 0.00086 -0.00210 -0.00082
O25 0.00016 -0.00286 0.00083
O26 0.00159 -0.00072 0.00113
O27 -0.00045 0.00324 0.00030
O28 0.00135 0.00487 -0.00057
O29 0.00427 0.00315 -0.00141
O30 -0.00004 0.03868 0.00284
O31 -0.00697 0.01082 -0.00850
O32 0.00589 0.00694 -0.02299
O33 0.00263 -0.01134 0.00478
O34 0.00061 0.00104 0.00037
O35 0.00335 0.00003 -0.00085
O36 0.00084 0.00188 0.00139
Ti1 -0.01033 -0.01761 -0.00855
Ti2 -0.01342 -0.00031 0.00765
Ti3 -0.00348 -0.00157 0.00080
Ti4 0.00410 -0.00670 0.00063
Ti5 0.00050 0.00148 -0.00270
Ti6 0.01754 0.02518 0.00034
Ge1 0.00632 -0.00612 0.00304
Ge2 0.01053 0.03509 -0.00586
Ge3 0.00196 -0.00034 -0.00142
Ge4 -0.00304 0.00110 -0.00166
Sr1 -0.00025 -0.00208 -0.00140
Sr2 0.00374 0.00577 -0.00239
Sr3 -0.00651 0.00347 -0.00186
Sr4 -0.00012 -0.00464 0.00369
Sr5 -0.00671 0.00193 -0.00148
Sr6 0.00454 0.00665 -0.00409
Sr7 0.00511 -0.00295 -0.00039
Sr8 0.00134 0.00078 0.00073
Sr9 0.00181 0.00024 0.00102
Sr10 -0.00261 -0.00352 0.00210
Sr11 -0.00007 0.00067 0.00262
Sr12 -0.00051 -0.00030 0.00017
Ru1 -0.00265 0.00237 0.00459
Ru2 -0.00430 -0.01311 -0.00475

O16 moved by -0.00751 -0.01298 0.00000
O1 -0.00356 0.00004 -0.00373
O2 0.00519 -0.00434 -0.00415
O3 -0.00520 -0.00834 -0.00499
O4 0.00117 -0.00107 0.00046
O5 -0.00296 0.00130 0.00070
O6 0.00069 0.00523 0.00320
O7 -0.00154 0.00261 -0.00002
O8 -0.01248 -0.00939 0.03215
O9 -0.00466 -0.00407 -0.00139
O10 -0.00067 -0.00195 0.00115
O11 -0.00277 -0.00100 0.00290
O12 -0.00074 -0.00080 0.00033
O13 -0.00324 0.00215 -0.00509
O14 -0.00041 0.00148 -0.00136
O15 -0.00477 0.00704 -0.00925
O16 0.01724 0.14863 -0.05063
O17 0.00934 0.00363 -0.00231
O18 -0.00165 -0.05289 -0.00856
O19 0.00437 -0.00122 0.00188
O20 -0.00062 -0.00079 0.00029
O21 0.00195 0.00108 0.00171
O22 -0.00183 -0.00782 0.00115
O23 0.00492 0.00436 -0.00273
O24 -0.00234 0.00060 -0.00119
O25 -0.00127 0.00075 0.00061
O26 -0.00041 -0.00041 -0.00125
O27 0.00155 -0.00142 0.00004
O28 -0.00138 -0.00720 0.00125
O29 -0.00572 -0.00528 0.00131
O30 0.00177 -0.03826 -0.00325
O31 0.00907 -0.01402 0.01138
O32 -0.00832 -0.00765 0.02421
O33 -0.00059 0.00929 -0.00692
O34 -0.00275 0.00412 -0.00383
O35 -0.00155 0.00124 0.00122
O36 -0.00063 -0.00001 0.00023
Ti1 0.01018 0.02202 0.01538
Ti2 0.01208 -0.00286 -0.00903
Ti3 0.00331 -0.00255 0.00590
Ti4 0.00037 0.00075 -0.00309
Ti5 -0.00167 0.00165 0.00131
Ti6 -0.01397 -0.01820 -0.00384
Ge1 -0.00416 0.00786 -0.00450
Ge2 -0.01034 -0.03471 0.00825
Ge3 0.00010 -0.00139 -0.00003
Ge4 0.00195 -0.00275 0.00268
Sr1 0.00078 0.00166 0.00064
Sr2 -0.00430 -0.00753 0.00347
Sr3 0.00553 -0.00241 0.00061
Sr4 0.00180 0.00444 -0.00149
Sr5 0.00795 -0.00104 0.00069
Sr6 -0.00413 -0.00530 0.00403
Sr7 -0.00677 0.00472 0.00106
Sr8 0.00031 -0.00055 0.00151
Sr9 -0.00197 -0.00189 -0.00229
Sr10 0.00213 0.00538 -0.00116
Sr11 -0.00157 -0.00241 -0.00197
Sr12 0.00090 -0.00121 -0.00010
Ru1 0.00731 -0.00077 -0.00142
Ru2 0.00894 0.01147 0.00777

O16 moved by -0.00503 0.00000 0.01413
O1 -0.00083 0.00316 -0.00095
O2 0.00352 -0.00148 -0.00183
O3 -0.00348 -0.00492 -0.00291
O4 0.00019 -0.00006 0.00395
O5 -0.00481 0.00228 0.00531
O6 -0.00022 0.00463 0.00742
O7 -0.00328 0.00087 0.00015
O8 -0.02051 -0.02375 0.04091
O9 -0.00403 -0.00208 -0.00033
O10 -0.00187 -0.00155 0.00669
O11 -0.00341 -0.00074 0.00383
O12 0.00129 0.00239 0.00395
O13 -0.00187 0.00624 -0.00426
O14 0.00260 0.00246 -0.00194
O15 0.02269 0.00555 0.02410
O16 0.00024 0.06161 -0.14762
O17 -0.00472 0.00500 -0.00780
O18 -0.00096 -0.00811 -0.01140
O19 0.00371 -0.00266 -0.00023
O20 -0.00098 0.00120 0.00063
O21 0.00040 0.00247 0.00171
O22 -0.00250 -0.00023 -0.00131
O23 -0.00589 0.00531 -0.00858
O24 -0.00228 -0.00131 -0.00286
O25 -0.00217 -0.00086 0.00108
O26 0.00189 0.00014 -0.00049
O27 -0.00043 -0.00029 0.00030
O28 -0.00190 -0.00090 -0.00135
O29 -0.00084 -0.00198 -0.00131
O30 -0.00068 -0.00641 -0.01089
O31 0.00897 -0.01464 0.01142
O32 -0.01270 -0.01943 0.02904
O33 0.01830 0.00304 0.01588
O34 0.00292 0.00167 0.00465
O35 -0.00277 0.00143 0.00631
O36 0.00036 0.00073 0.00207
Ti1 0.00134 0.00395 0.00883
Ti2 0.01774 -0.00127 -0.01759
Ti3 -0.00604 -0.01302 -0.00829
Ti4 0.00195 -0.00151 -0.00508
Ti5 0.00272 0.00119 0.00179
Ti6 -0.00873 0.00862 0.02449
Ge1 -0.00262 0.00579 -0.00777
Ge2 -0.00430 -0.00903 0.03848
Ge3 0.00275 -0.00194 0.00216
Ge4 -0.00401 -0.00684 -0.00722
Sr1 0.00045 -0.00023 -0.00193
Sr2 0.00108 -0.00789 -0.00036
Sr3 0.00134 0.00110 0.00867
Sr4 0.00067 0.00336 0.00119
Sr5 0.00168 0.00045 0.00820
Sr6 0.00165 -0.00620 -0.00137
Sr7 -0.00197 0.00087 0.00271
Sr8 -0.00118 0.00051 0.00126
Sr9 -0.00125 0.00011 -0.00611
Sr10 0.00087 0.00419 -0.00003
Sr11 -0.00137 -0.00082 -0.00559
Sr12 -0.00097 0.00039 0.00083
Ru1 0.00953 -0.00088 -0.00700
Ru2 0.00468 0.00031 0.00629

O16 moved by 0.00503 0.00000 -0.01413
O1 -0.00192 -0.00168 0.00041
O2 -0.00024 -0.00149 -0.00100
O3 0.00006 -0.00201 -0.00278
O4 0.00161 0.00041 -0.00435
O5 0.00342 -0.00017 -0.00541
O6 0.00028 -0.00223 -0.00669
O7 0.00434 -0.00261 0.00010
O8 0.02127 0.02423 -0.04009
O9 0.00287 0.00412 0.00171
O10 0.00041 0.00298 -0.00867
O11 -0.00165 0.00190 -0.00206
O12 -0.00383 -0.00218 -0.00435
O13 -0.00159 0.00076 -0.00153
O14 0.00072 0.00050 -0.00098
O15 -0.02512 -0.00701 -0.02452
O16 -0.00049 -0.06277 0.14885
O17 0.00634 -0.00618 0.00823
O18 -0.00117 0.00327 0.00790
O19 -0.00191 0.00485 -0.00228
O20 -0.00147 -0.00048 0.00082
O21 0.00170 0.00084 0.00119
O22 0.00000 0.00001 0.00092
O23 0.00116 -0.00661 0.01028
O24 0.00082 -0.00018 0.00086
O25 0.00109 -0.00127 0.00042
O26 -0.00073 -0.00130 0.00042
O27 0.00156 0.00209 0.00007
O28 0.00194 -0.00149 0.00204
O29 -0.00057 -0.00013 0.00120
O30 0.00248 0.00574 0.01051
O31 -0.00689 0.01141 -0.00858
O32 0.01042 0.01919 -0.02809
O33 -0.01670 -0.00522 -0.01840
O34 -0.00509 0.00349 -0.00815
O35 0.00454 -0.00019 -0.00596
O36 -0.00014 0.00113 -0.00043
Ti1 -0.00161 0.00025 -0.00230
Ti2 -0.01888 -0.00185 0.01620
Ti3 0.00583 0.00875 0.01503
Ti4 0.00250 -0.00447 0.00266
Ti5 -0.00399 0.00197 -0.00328
Ti6 0.01235 -0.00141 -0.02780
Ge1 0.00478 -0.00404 0.00624
Ge2 0.00448 0.00878 -0.03651
Ge3 -0.00065 0.00018 -0.00347
Ge4 0.00298 0.00537 0.00824
Sr1 0.00009 -0.00019 0.00116
Sr2 -0.00181 0.00641 0.00208
Sr3 -0.00164 0.00042 -0.00992
Sr4 0.00101 -0.00354 0.00109
Sr5 -0.00100 0.00007 -0.00897
Sr6 -0.00104 0.00728 0.00063
Sr7 0.00033 0.00089 -0.00203
Sr8 0.00286 -0.00031 0.00093
Sr9 0.00107 -0.00174 0.00480
Sr10 -0.00136 -0.00234 0.00091
Sr11 -0.00025 -0.00094 0.00628
Sr12 0.00135 -0.00187 -0.00072
Ru1 -0.00497 0.00245 0.01007
Ru2 0.00004 -0.00184 -0.00302

O17 moved by 0.00751 -0.01298 0.00000
O1 0.00127 0.00008 0.00065
O2 -0.00102 -0.00223 -0.00198
O3 -0.00189 -0.00423 -0.00198
O4 0.00127 -0.00098 0.00002
O5 0.00067 -0.00080 -0.00287
O6 0.00031 0.00164 0.00082
O7 0.00147 -0.00049 0.00040
O8 0.00437 0.00279 -0.00345
O9 0.00108 0.00180 0.00216
O10 -0.00234 0.00192 -0.00261
O11 -0.00245 -0.00164 -0.00115
O12 -0.00265 -0.00278 -0.00224
O13 0.00123 -0.00342 -0.00022
O14 -0.00203 0.00111 -0.00111
O15 0.00083 -0.01767 -0.03211
O16 0.03997 -0.02482 0.00705
O17 -0.10997 0.08615 0.04621
O18 0.00000 0.00812 0.00148
O19 -0.00745 0.00406 0.00550
O20 -0.00147 -0.00148 0.00351
O21 0.00000 -0.00043 0.00145
O22 -0.00318 -0.00075 -0.00004
O23 0.00326 -0.00494 -0.00018
O24 -0.00122 0.00859 0.00319
O25 -0.01177 0.00441 0.00669
O26 0.01572 0.00019 -0.01010
O27 0.00234 -0.01004 -0.02194
O28 0.03246 -0.02107 0.00566
O29 0.00329 -0.00480 -0.00073
O30 0.00190 -0.00706 -0.00155
O31 0.00333 -0.00770 0.00310
O32 -0.00116 -0.00254 0.00371
O33 0.00455 0.00079 0.00144
O34 -0.00251 0.00516 -0.00458
O35 0.00219 0.00121 0.00162
O36 0.00061 0.00041 -0.00022
Ti1 -0.00090 0.00086 0.00068
Ti2 -0.00352 -0.00404 -0.00027
Ti3 0.00684 0.00979 0.01235
Ti4 0.00305 -0.00044 -0.00280
Ti5 0.01057 -0.02425 0.00000
Ti6 -0.00814 0.02036 -0.01244
Ge1 0.00661 0.00890 0.00468
Ge2 0.01880 -0.02746 -0.00162
Ge3 0.00116 -0.00195 -0.00197
Ge4 -0.00697 -0.00383 0.00364
Sr1 -0.00034 0.00055 -0.00088
Sr2 -0.00334 0.00267 0.00290
Sr3 -0.00614 -0.00222 -0.00149
Sr4 0.00142 0.00005 0.00175
Sr5 0.00564 0.00677 -0.00136
Sr6 0.00282 -0.00592 -0.00523
Sr7 0.00415 0.00413 -0.00097
Sr8 0.00103 -0.00074 0.00189
Sr9 -0.00007 -0.00458 0.00339
Sr10 -0.00279 0.00487 0.00145
Sr11 -0.00061 -0.00008 -0.00016
Sr12 0.00414 -0.00741 -0.00257
Ru1 0.00171 0.00108 0.00133
Ru2 -0.00616 0.01426 -0.00797

O17 moved by -0.00751 0.01298 0.00000
O1 -0.00399 0.00142 -0.00122
O2 0.00431 -0.00070 -0.00090
O3 -0.00156 -0.00275 -0.00378
O4 0.00056 0.00127 -0.00043
O5 -0.00212 0.00290 0.00278
O6 -0.00024 0.00075 -0.00010
O7 -0.00038 -0.00129 -0.00009
O8 -0.00314 -0.00165 0.00334
O9 -0.00218 0.00033 -0.00069
O10 0.00087 -0.00041 0.00061
O11 -0.00260 0.00282 0.00290
O12 0.00011 0.00300 0.00185
O13 -0.00467 0.01038 -0.00547
O14 0.00537 0.00181 -0.00178
O15 -0.00356 0.01626 0.03195
O16 -0.04075 0.02343 -0.00551
O17 0.11271 -0.08736 -0.04651
O18 -0.00187 -0.01312 -0.00494
O19 0.00925 -0.00173 -0.00812
O20 -0.00105 0.00218 -0.00196
O21 0.00212 0.00376 0.00153
O22 0.00064 0.00054 -0.00036
O23 -0.00845 0.00373 0.00199
O24 -0.00058 -0.01025 -0.00521
O25 0.01056 -0.00672 -0.00492
O26 -0.01444 -0.00141 0.00995
O27 -0.00128 0.01182 0.02204
O28 -0.03179 0.01841 -0.00493
O29 -0.00464 0.00275 0.00059
O30 -0.00009 0.00676 0.00113
O31 -0.00123 0.00441 -0.00019
O32 -0.00126 0.00184 -0.00229
O33 -0.00275 -0.00296 -0.00393
O34 0.00035 -0.00001 0.00109
O35 -0.00037 0.00004 -0.00129
O36 -0.00040 0.00144 0.00182
Ti1 0.00062 0.00329 0.00597
Ti2 0.00218 0.00085 -0.00109
Ti3 -0.00702 -0.01405 -0.00570
Ti4 0.00148 -0.00560 0.00035
Ti5 -0.01055 0.02763 -0.00241
Ti6 0.01267 -0.01451 0.01011
Ge1 -0.00444 -0.00720 -0.00613
Ge2 -0.02165 0.02858 0.00408
Ge3 0.00106 0.00032 0.00053
Ge4 0.00592 0.00235 -0.00256
Sr1 0.00088 -0.00098 0.00010
Sr2 0.00286 -0.00454 -0.00202
Sr3 0.00601 0.00386 0.00020
Sr4 0.00024 -0.00028 0.00049
Sr5 -0.00521 -0.00547 0.00064
Sr6 -0.00260 0.00743 0.00519
Sr7 -0.00576 -0.00329 0.00161
Sr8 0.00071 0.00097 0.00034
Sr9 -0.00008 0.00294 -0.00468
Sr10 0.00229 -0.00301 -0.00050
Sr11 -0.00104 -0.00167 0.00085
Sr12 -0.00367 0.00593 0.00279
Ru1 0.00290 0.00054 0.00183
Ru2 0.01078 -0.01577 0.01098

O17 moved by 0.00751 0.01298 0.00000
O1 0.00249 -0.00131 0.00253
O2 0.00098 0.00064 0.00232
O3 0.00055 0.00201 -0.00076
O4 -0.00240 0.00535 -0.00460
O5 -0.00139 0.00199 0.00011
O6 -0.00079 0.00027 -0.00071
O7 0.00310 -0.00161 0.00273
O8 0.00425 -0.00154 -0.00309
O9 0.00042 0.00086 0.00113
O10 -0.00030 0.00001 -0.00031
O11 -0.00146 0.00229 -0.00177
O12 -0.00051 0.00229 0.00096
O13 -0.00232 0.00477 -0.00213
O14 0.00208 0.00420 0.00164
O15 -0.00996 -0.00248 0.00804
O16 0.00195 -0.01112 0.00364
O17 -0.11702 -0.09137 0.04722
O18 0.04081 0.02338 0.00547
O19 0.00391 0.01690 -0.03257
O20 -0.00468 0.00062 0.00025
O21 0.00187 0.00519 0.00089
O22 0.00014 0.00785 -0.00133
O23 0.00224 0.00455 0.00085
O24 0.03054 0.01650 0.00233
O25 0.00219 0.00976 -0.02404
O26 0.01670 -0.00224 -0.01106
O27 -0.00931 -0.00381 0.00589
O28 -0.00026 -0.01072 0.00410
O29 0.00503 0.00374 -0.00072
O30 -0.00128 0.00037 -0.00021
O31 0.00067 -0.00039 0.00229
O32 -0.00325 -0.00048 0.00112
O33 0.00375 -0.00006 -0.00022
O34 -0.00056 0.00322 -0.00266
O35 0.00223 0.00002 0.00166
O36 -0.00140 -0.00196 -0.00241
Ti1 -0.01238 -0.01612 -0.00911
Ti2 -0.00352 0.00100 -0.00053
Ti3 0.00044 -0.00542 0.00085
Ti4 0.01132 -0.01439 0.00986
Ti5 0.01286 0.02986 0.00031
Ti6 0.00171 0.00381 -0.00408
Ge1 0.00102 0.00035 -0.00185
Ge2 0.01776 0.02774 -0.00160
Ge3 -0.00588 -0.01354 -0.00780
Ge4 -0.00751 0.00212 0.00400
Sr1 0.00014 -0.00098 -0.00077
Sr2 0.00052 -0.00131 0.00123
Sr3 -0.00664 0.00411 -0.00157
Sr4 -0.00257 -0.00329 0.00334
Sr5 0.00582 -0.00426 -0.00185
Sr6 0.00247 0.00737 -0.00517
Sr7 0.00436 -0.00485 -0.00083
Sr8 -0.00208 -0.00456 0.00277
Sr9 0.00009 0.00312 0.00354
Sr10 0.00025 0.00173 0.00091
Sr11 -0.00123 -0.00192 0.00016
Sr12 0.00435 0.00641 -0.00319
Ru1 0.00669 -0.00501 0.00466
Ru2 0.00299 0.00035 0.00007

O17 moved by -0.00751 -0.01298 0.00000
O1 -0.00525 0.00285 -0.00315
O2 0.00239 -0.00357 -0.00527
O3 -0.00405 -0.00903 -0.00502
O4 0.00422 -0.00504 0.00417
O5 -0.00003 0.00011 -0.00025
O6 0.00085 0.00210 0.00139
O7 -0.00199 -0.00020 -0.00238
O8 -0.00301 0.00272 0.00297
O9 -0.00154 0.00124 0.00031
O10 -0.00114 0.00150 -0.00167
O11 -0.00365 -0.00110 0.00362
O12 -0.00203 -0.00209 -0.00137
O13 -0.00116 0.00221 -0.00360
O14 0.00120 -0.00127 -0.00448
O15 0.00717 0.00079 -0.00877
O16 -0.00146 0.00912 -0.00198
O17 0.11935 0.09006 -0.04718
O18 -0.04402 -0.02905 -0.00907
O19 -0.00209 -0.01484 0.03051
O20 0.00223 0.00009 0.00124
O21 0.00025 -0.00187 0.00209
O22 -0.00268 -0.00808 0.00094
O23 -0.00723 -0.00576 0.00092
O24 -0.03140 -0.01775 -0.00430
O25 -0.00334 -0.01182 0.02520
O26 -0.01538 0.00111 0.01088
O27 0.01037 0.00584 -0.00525
O28 -0.00001 0.00848 -0.00343
O29 -0.00658 -0.00583 0.00064
O30 0.00311 -0.00068 -0.00022
O31 0.00147 -0.00292 0.00064
O32 0.00077 -0.00022 0.00037
O33 -0.00191 -0.00207 -0.00221
O34 -0.00161 0.00196 -0.00087
O35 -0.00040 0.00123 -0.00133
O36 0.00161 0.00382 0.00403
Ti1 0.01231 0.02050 0.01594
Ti2 0.00218 -0.00412 -0.00082
Ti3 -0.00055 0.00122 0.00589
Ti4 -0.00686 0.00843 -0.01237
Ti5 -0.01272 -0.02693 -0.00279
Ti6 0.00265 0.00225 0.00156
Ge1 0.00104 0.00128 0.00034
Ge2 -0.02039 -0.02580 0.00392
Ge3 0.00802 0.01179 0.00623
Ge4 0.00646 -0.00362 -0.00290
Sr1 0.00039 0.00055 0.00003
Sr2 -0.00104 -0.00053 -0.00031
Sr3 0.00648 -0.00249 0.00027
Sr4 0.00427 0.00308 -0.00114
Sr5 -0.00524 0.00556 0.00105
Sr6 -0.00224 -0.00591 0.00513
Sr7 -0.00610 0.00571 0.00154
Sr8 0.00375 0.00476 -0.00050
Sr9 -0.00023 -0.00474 -0.00483
Sr10 -0.00070 0.00012 0.00002
Sr11 -0.00042 0.00016 0.00052
Sr12 -0.00387 -0.00790 0.00340
Ru1 -0.00199 0.00660 -0.00149
Ru2 0.00175 -0.00203 0.00312

O17 moved by -0.00503 0.00000 0.01413
O1 -0.00502 0.00385 -0.00247
O2 0.00572 0.00032 -0.00321
O3 -0.00329 -0.00733 -0.00455
O4 0.00576 -0.00778 0.00724
O5 -0.00507 0.00298 0.00712
O6 0.00121 0.00171 0.00385
O7 0.00006 -0.00077 -0.00132
O8 -0.00775 0.00055 0.00463
O9 -0.00083 0.00051 0.00010
O10 0.00092 0.00068 0.00350
O11 -0.00668 0.00109 0.01130
O12 0.00015 0.00370 0.00351
O13 -0.00383 0.00965 -0.00620
O14 0.00588 0.00224 -0.00437
O15 -0.00692 0.03550 0.04368
O16 -0.01994 0.01672 -0.01247
O17 0.16720 0.00101 -0.19365
O18 -0.02082 -0.02128 -0.01613
O19 -0.00579 -0.03476 0.04359
O20 0.00323 -0.00105 -0.00084
O21 0.00116 -0.00112 0.00134
O22 -0.00128 -0.00357 -0.00143
O23 -0.00744 -0.00139 0.00017
O24 -0.01459 -0.01610 -0.01511
O25 -0.00590 -0.02834 0.03362
O26 -0.03117 0.00016 0.02136
O27 -0.00282 0.02771 0.03060
O28 -0.01488 0.01571 -0.01391
O29 -0.00407 -0.00119 -0.00096
O30 0.00099 0.00253 -0.00102
O31 -0.00024 0.00299 0.00009
O32 0.00024 -0.00035 -0.00110
O33 -0.00292 -0.00431 -0.00333
O34 0.00039 -0.00049 0.00573
O35 0.00283 0.00061 0.00388
O36 0.00151 0.00378 0.00871
Ti1 0.00499 0.01138 0.01538
Ti2 0.00141 -0.00171 -0.00638
Ti3 -0.00942 -0.01989 -0.01293
Ti4 -0.00995 0.01603 -0.02044
Ti5 -0.00101 -0.00016 0.02433
Ti6 0.00763 -0.00588 0.00994
Ge1 -0.00550 -0.01232 -0.01226
Ge2 -0.02327 0.00192 0.03873
Ge3 0.00392 0.00750 0.00780
Ge4 0.01020 -0.00019 -0.01113
Sr1 0.00010 -0.00055 -0.00177
Sr2 0.00321 -0.00331 -0.00093
Sr3 0.00688 0.00062 0.00256
Sr4 0.00465 0.00211 0.00007
Sr5 -0.00580 -0.00109 0.00989
Sr6 -0.00975 0.00079 0.00376
Sr7 -0.00638 0.00215 0.01065
Sr8 0.00412 0.00489 -0.00088
Sr9 0.00284 -0.00090 -0.01444
Sr10 0.00272 -0.00337 -0.00054
Sr11 -0.00169 -0.00055 -0.00115
Sr12 -0.01013 -0.00088 0.00280
Ru1 -0.00168 0.00976 -0.00636
Ru2 0.00587 -0.01049 0.01127

O17 moved by 0.00503 0.00000 -0.01413
O1 0.00236 -0.00238 0.00195
O2 -0.00247 -0.00326 0.00040
O3 -0.00014 0.00043 -0.00112
O4 -0.00396 0.00810 -0.00769
O5 0.00360 -0.00084 -0.00722
O6 -0.00120 0.00065 -0.00318
O7 0.00104 -0.00101 0.00162
O8 0.00903 0.00061 -0.00484
O9 -0.00029 0.00158 0.00131
O10 -0.00243 0.00085 -0.00554
O11 0.00161 0.00002 -0.00956
O12 -0.00268 -0.00344 -0.00387
O13 0.00036 -0.00265 0.00040
O14 -0.00256 0.00071 0.00142
O15 0.00403 -0.03624 -0.04351
O16 0.02042 -0.01870 0.01399
O17 -0.16275 -0.00256 0.19238
O18 0.01893 0.01625 0.01252
O19 0.00743 0.03616 -0.04525
O20 -0.00563 0.00175 0.00223
O21 0.00095 0.00441 0.00154
O22 -0.00125 0.00338 0.00104
O23 0.00238 0.00023 0.00161
O24 0.01287 0.01460 0.01342
O25 0.00478 0.02705 -0.03293
O26 0.03296 -0.00133 -0.02192
O27 0.00387 -0.02661 -0.03088
O28 0.01468 -0.01806 0.01486
O29 0.00266 -0.00092 0.00086
O30 0.00083 -0.00286 0.00060
O31 0.00238 -0.00638 0.00293
O32 -0.00275 -0.00037 0.00266
O33 0.00481 0.00221 0.00095
O34 -0.00253 0.00570 -0.00929
O35 -0.00099 0.00064 -0.00353
O36 -0.00126 -0.00196 -0.00714
Ti1 -0.00527 -0.00726 -0.00892
Ti2 -0.00273 -0.00143 0.00513
Ti3 0.00920 0.01552 0.01966
Ti4 0.01431 -0.02188 0.01805
Ti5 0.00512 0.00332 -0.02922
Ti6 -0.00327 0.01196 -0.01263
Ge1 0.00781 0.01419 0.01083
Ge2 0.01385 -0.00031 -0.03250
Ge3 -0.00177 -0.00923 -0.00919
Ge4 -0.01147 -0.00130 0.01223
Sr1 0.00041 0.00012 0.00101
Sr2 -0.00371 0.00145 0.00192
Sr3 -0.00710 0.00101 -0.00389
Sr4 -0.00295 -0.00232 0.00223
Sr5 0.00636 0.00176 -0.01067
Sr6 0.00987 0.00071 -0.00425
Sr7 0.00475 -0.00064 -0.00998
Sr8 -0.00248 -0.00475 0.00307
Sr9 -0.00297 -0.00073 0.01325
Sr10 -0.00324 0.00530 0.00140
Sr11 0.00003 -0.00120 0.00182
Sr12 0.01078 -0.00061 -0.00215
Ru1 0.00649 -0.00830 0.00949
Ru2 -0.00119 0.00888 -0.00802

O18 moved by 0.00751 -0.01298 0.00000
O1 0.00022 0.01197 0.00597
O2 0.01052 -0.00784 -0.02464
O3 -0.01144 -0.01845 -0.01537
O4 0.00070 -0.00005 -0.00050
O5 -0.00133 0.00001 -0.00098
O6 -0.00193 -0.00476 -0.00472
O7 0.00294 -0.00339 -0.00022
O8 0.01308 -0.00897 -0.02900
O9 0.00143 0.00351 0.00036
O10 -0.00109 0.00528 -0.00454
O11 -0.00290 0.00094 0.00160
O12 -0.00098 -0.00248 -0.00272
O13 -0.00242 0.00308 -0.00284
O14 0.00013 -0.00082 0.00085
O15 -0.00533 -0.00364 -0.00394
O16 0.00186 -0.05070 0.00667
O17 -0.00939 0.00349 0.00324
O18 -0.01466 0.15066 0.04831
O19 0.00254 0.00971 0.00596
O20 -0.00147 0.00045 0.00225
O21 0.00305 0.00049 0.00491
O22 -0.00208 -0.03597 0.00261
O23 0.00341 -0.00570 -0.00009
O24 0.00107 -0.00727 -0.00111
O25 -0.00111 -0.00272 0.00125
O26 0.00125 -0.00028 0.00115
O27 0.00245 0.00352 -0.00012
O28 0.00096 0.00020 0.00027
O29 -0.01030 0.00495 0.00441
O30 0.00211 -0.00761 -0.00126
O31 0.00512 -0.00725 0.00352
O32 -0.00380 -0.00276 0.00353
O33 0.00307 -0.00183 0.00203
O34 -0.00049 0.00141 -0.00117
O35 0.00323 0.00102 -0.00106
O36 0.00135 0.00221 0.00256
Ti1 0.01412 -0.03391 -0.00338
Ti2 -0.01160 -0.00288 0.00922
Ti3 0.00278 0.00229 0.00515
Ti4 0.00097 -0.00464 -0.00459
Ti5 0.00114 0.00092 -0.00343
Ti6 -0.00717 0.02225 -0.01315
Ge1 -0.00689 -0.00030 0.00456
Ge2 0.01492 -0.02630 0.00043
Ge3 -0.00625 0.01153 -0.00808
Ge4 -0.00266 -0.00242 -0.00104
Sr1 0.00128 -0.00180 0.00179
Sr2 -0.00135 0.00386 0.00325
Sr3 -0.00955 0.00042 -0.00200
Sr4 0.00414 -0.00710 -0.00238
Sr5 0.00650 0.00470 -0.00091
Sr6 0.00446 -0.00524 -0.00462
Sr7 -0.00560 -0.00309 -0.00119
Sr8 -0.00136 0.00487 0.00318
Sr9 0.00153 -0.00149 0.00114
Sr10 0.00027 0.00048 0.00057
Sr11 -0.00131 0.00065 -0.00054
Sr12 -0.00037 -0.00122 0.00029
Ru1 0.00864 0.00912 0.00726
Ru2 0.00355 -0.00111 0.00122

O18 moved by -0.00751 0.01298 0.00000
O1 -0.00275 -0.01054 -0.00625
O2 -0.00719 0.00491 0.02154
O3 0.00798 0.01137 0.00958
O4 0.00112 0.00038 0.00006
O5 -0.00009 0.00210 0.00086
O6 0.00198 0.00714 0.00542
O7 -0.00184 0.00161 0.00058
O8 -0.01198 0.01018 0.02929
O9 -0.00255 -0.00144 0.00109
O10 -0.00038 -0.00378 0.00254
O11 -0.00216 0.00023 0.00016
O12 -0.00156 0.00270 0.00231
O13 -0.00102 0.00391 -0.00289
O14 0.00316 0.00377 -0.00372
O15 0.00257 0.00207 0.00332
O16 -0.00157 0.05005 -0.00512
O17 0.01094 -0.00491 -0.00289
O18 0.01219 -0.15632 -0.05206
O19 -0.00084 -0.00746 -0.00852
O20 -0.00098 0.00025 -0.00075
O21 -0.00092 0.00286 -0.00191
O22 -0.00057 0.03514 -0.00300
O23 -0.00850 0.00455 0.00189
O24 -0.00264 0.00571 -0.00091
O25 -0.00001 0.00061 0.00020
O26 -0.00007 -0.00090 -0.00126
O27 -0.00135 -0.00170 0.00044
O28 -0.00091 -0.00259 0.00043
O29 0.00913 -0.00681 -0.00448
O30 -0.00022 0.00737 0.00086
O31 -0.00301 0.00397 -0.00062
O32 0.00137 0.00208 -0.00209
O33 -0.00127 -0.00038 -0.00454
O34 -0.00168 0.00374 -0.00234
O35 -0.00143 0.00020 0.00142
O36 -0.00111 -0.00035 -0.00090
Ti1 -0.01544 0.03694 0.00876
Ti2 0.01028 -0.00026 -0.01060
Ti3 -0.00296 -0.00657 0.00156
Ti4 0.00348 -0.00143 0.00212
Ti5 -0.00234 0.00224 0.00204
Ti6 0.01164 -0.01644 0.01082
Ge1 0.00905 0.00201 -0.00600
Ge2 -0.01484 0.02901 0.00195
Ge3 0.00842 -0.01324 0.00652
Ge4 0.00156 0.00108 0.00206
Sr1 -0.00073 0.00136 -0.00258
Sr2 0.00085 -0.00574 -0.00237
Sr3 0.00881 0.00167 0.00075
Sr4 -0.00249 0.00681 0.00474
Sr5 -0.00597 -0.00428 0.00015
Sr6 -0.00405 0.00687 0.00457
Sr7 0.00477 0.00431 0.00184
Sr8 0.00306 -0.00466 -0.00091
Sr9 -0.00169 -0.00013 -0.00242
Sr10 -0.00081 0.00137 0.00035
Sr11 -0.00034 -0.00241 0.00122
Sr12 0.00076 -0.00025 -0.00022
Ru1 -0.00396 -0.00757 -0.00410
Ru2 0.00106 -0.00046 0.00191

O18 moved by 0.00751 0.01298 0.00000
O1 0.00814 -0.01488 0.01696
O2 -0.01559 -0.00138 0.01524
O3 0.01564 0.02623 0.02161
O4 0.00326 -0.00192 0.00303
O5 -0.00115 0.00307 0.00192
O6 0.00323 0.00934 0.00577
O7 -0.00103 0.00008 0.00052
O8 -0.01726 0.00474 0.02210
O9 -0.00170 -0.00185 -0.00012
O10 -0.00140 -0.00343 0.00087
O11 -0.00284 -0.00098 0.00101
O12 -0.00169 0.00291 0.00116
O13 -0.00058 0.00587 -0.00418
O14 0.00323 0.00488 -0.00402
O15 0.00284 0.00654 0.00651
O16 -0.01022 0.05560 -0.00805
O17 0.05498 0.01932 -0.00867
O18 -0.13093 -0.22388 -0.10649
O19 0.01454 -0.01339 0.02312
O20 0.00581 -0.00105 -0.00253
O21 -0.00231 -0.00021 -0.00195
O22 -0.00925 0.04027 -0.00728
O23 -0.00932 0.00257 0.00179
O24 0.00407 0.00895 0.00027
O25 0.00039 0.00404 -0.00268
O26 0.00645 -0.00169 -0.00273
O27 -0.00003 -0.00322 -0.00303
O28 0.00565 -0.00567 0.00202
O29 0.04070 0.01447 -0.00546
O30 0.00358 0.00744 0.00108
O31 -0.00286 0.00286 -0.00175
O32 0.00283 0.00321 -0.00296
O33 -0.00209 -0.00348 -0.00447
O34 -0.00139 0.00427 -0.00199
O35 -0.00231 -0.00092 0.00263
O36 0.00347 0.00036 0.00497
Ti1 0.02020 0.04202 0.01353
Ti2 0.01037 0.00041 -0.00863
Ti3 -0.00271 -0.00999 0.00060
Ti4 -0.00567 0.00982 -0.00778
Ti5 -0.02333 0.00112 0.01379
Ti6 0.01251 -0.01662 0.01393
Ge1 0.01090 0.00317 -0.00380
Ge2 0.01659 0.03245 0.00540
Ge3 0.00977 -0.01467 0.00779
Ge4 -0.00403 0.00775 -0.00384
Sr1 0.00011 0.00062 -0.00425
Sr2 0.00085 -0.00536 -0.00313
Sr3 0.00703 0.00928 0.00205
Sr4 0.00507 0.00716 0.00841
Sr5 -0.00660 -0.01170 0.00079
Sr6 0.00336 0.00621 0.00952
Sr7 0.00339 0.01110 0.00266
Sr8 0.00378 -0.00494 -0.00104
Sr9 -0.00056 -0.00170 -0.00348
Sr10 -0.00592 0.00112 -0.00213
Sr11 -0.00045 -0.00165 0.00110
Sr12 -0.00353 -0.00110 -0.00302
Ru1 -0.00681 -0.01404 -0.00861
Ru2 -0.00922 0.00048 0.00583

O18 moved by -0.00751 -0.01298 0.00000
O1 -0.01069 0.01670 -0.01738
O2 0.01906 -0.00125 -0.01797
O3 -0.01942 -0.03375 -0.02773
O4 -0.00148 0.00227 -0.00351
O5 -0.00025 -0.00097 -0.00206
O6 -0.00322 -0.00708 -0.00520
O7 0.00216 -0.00189 -0.00019
O8 0.01844 -0.00379 -0.02237
O9 0.00064 0.00398 0.00156
O10 -0.00007 0.00493 -0.00290
O11 -0.00225 0.00216 0.00074
O12 -0.00084 -0.00266 -0.00154
O13 -0.00286 0.00108 -0.00151
O14 0.00007 -0.00194 0.00118
O15 -0.00565 -0.00817 -0.00715
O16 0.01015 -0.05638 0.00955
O17 -0.05207 -0.02026 0.00888
O18 0.12855 0.21779 0.10250
O19 -0.01292 0.01540 -0.02572
O20 -0.00839 0.00177 0.00405
O21 0.00445 0.00358 0.00493
O22 0.00700 -0.04127 0.00712
O23 0.00427 -0.00375 0.00001
O24 -0.00549 -0.01051 -0.00226
O25 -0.00151 -0.00615 0.00410
O26 -0.00520 0.00052 0.00261
O27 0.00109 0.00496 0.00334
O28 -0.00562 0.00328 -0.00132
O29 -0.04316 -0.01679 0.00561
O30 -0.00180 -0.00768 -0.00148
O31 0.00495 -0.00612 0.00468
O32 -0.00531 -0.00392 0.00444
O33 0.00390 0.00129 0.00202
O34 -0.00077 0.00089 -0.00152
O35 0.00415 0.00216 -0.00231
O36 -0.00325 0.00150 -0.00335
Ti1 -0.02358 -0.04338 -0.01214
Ti2 -0.01186 -0.00353 0.00743
Ti3 0.00250 0.00574 0.00609
Ti4 0.01023 -0.01596 0.00541
Ti5 0.02192 0.00207 -0.01506
Ti6 -0.00801 0.02251 -0.01636
Ge1 -0.00868 -0.00144 0.00234
Ge2 -0.01409 -0.02454 0.00155
Ge3 -0.00771 0.01303 -0.00942
Ge4 0.00294 -0.00918 0.00491
Sr1 0.00041 -0.00108 0.00349
Sr2 -0.00133 0.00352 0.00404
Sr3 -0.00743 -0.00751 -0.00337
Sr4 -0.00360 -0.00773 -0.00575
Sr5 0.00717 0.01219 -0.00159
Sr6 -0.00279 -0.00433 -0.00991
Sr7 -0.00481 -0.00948 -0.00201
Sr8 -0.00213 0.00515 0.00331
Sr9 0.00041 0.00010 0.00225
Sr10 0.00545 0.00072 0.00310
Sr11 -0.00119 -0.00011 -0.00041
Sr12 0.00391 -0.00036 0.00306
Ru1 0.01157 0.01576 0.01193
Ru2 0.01400 -0.00211 -0.00285

O18 moved by -0.00503 0.00000 0.01413
O1 0.01687 -0.00392 0.01784
O2 -0.01111 0.01606 0.02625
O3 0.00767 0.01159 0.00895
O4 0.00374 -0.00286 0.00369
O5 -0.00159 0.00204 0.00186
O6 0.00069 0.00641 0.00939
O7 -0.00175 0.00061 0.00006
O8 -0.01906 0.02227 0.03592
O9 -0.00412 -0.00060 0.00107
O10 -0.00202 -0.00202 0.00649
O11 -0.00302 -0.00033 0.00462
O12 -0.00326 0.00150 0.00678
O13 -0.00266 0.00352 -0.00303
O14 0.00144 0.00105 -0.00207
O15 0.00163 0.00341 0.00109
O16 -0.00031 0.00630 -0.00903
O17 -0.00383 -0.00647 -0.00869
O18 -0.00428 -0.06435 -0.14846
O19 0.02591 -0.00500 0.02595
O20 0.00212 -0.00036 -0.00065
O21 0.00157 -0.00104 -0.00019
O22 -0.00247 0.00493 -0.01057
O23 -0.00342 0.00080 -0.00052
O24 -0.00268 -0.00033 -0.00243
O25 -0.00117 -0.00117 0.00094
O26 0.00203 -0.00137 -0.00047
O27 -0.00314 -0.00029 0.00089
O28 -0.00119 -0.00069 -0.00133
O29 -0.00178 -0.00808 -0.01286
O30 -0.00031 0.00018 -0.00145
O31 -0.00191 0.00084 0.00084
O32 -0.00044 -0.00070 -0.00001
O33 0.00123 -0.00373 -0.00218
O34 -0.00085 0.00285 -0.00065
O35 -0.00232 -0.00005 0.00603
O36 0.00481 0.00201 0.00747
Ti1 -0.01038 0.00765 0.04096
Ti2 0.01588 -0.00181 -0.01723
Ti3 -0.00037 -0.00440 -0.00055
Ti4 -0.00742 0.00871 -0.01220
Ti5 0.00217 0.00257 0.00202
Ti6 0.00465 0.00035 0.00488
Ge1 0.01269 0.00118 -0.01214
Ge2 -0.00934 0.00216 0.03053
Ge3 0.00364 -0.00301 0.00464
Ge4 -0.00473 0.00578 -0.00743
Sr1 -0.00054 -0.00047 -0.00624
Sr2 -0.00044 -0.00420 0.00032
Sr3 0.00296 -0.00007 0.00800
Sr4 0.00302 0.00737 -0.00093
Sr5 -0.00109 -0.00017 0.00156
Sr6 0.00153 0.00738 0.00038
Sr7 -0.00019 0.00156 0.00940
Sr8 0.00165 -0.00336 0.00070
Sr9 -0.00085 -0.00223 -0.00616
Sr10 -0.00232 0.00026 0.00007
Sr11 -0.00067 -0.00036 -0.00132
Sr12 -0.00122 -0.00188 0.00071
Ru1 -0.00249 -0.00532 -0.00601
Ru2 0.00281 -0.00070 0.00444

O18 moved by 0.00503 0.00000 -0.01413
O1 -0.01981 0.00547 -0.01847
O2 0.01461 -0.01941 -0.02961
O3 -0.01114 -0.01861 -0.01476
O4 -0.00191 0.00317 -0.00411
O5 0.00016 0.00008 -0.00198
O6 -0.00062 -0.00395 -0.00867
O7 0.00282 -0.00236 0.00022
O8 0.01987 -0.02050 -0.03521
O9 0.00295 0.00265 0.00031
O10 0.00055 0.00352 -0.00848
O11 -0.00202 0.00149 -0.00281
O12 0.00070 -0.00136 -0.00717
O13 -0.00083 0.00347 -0.00275
O14 0.00187 0.00188 -0.00086
O15 -0.00439 -0.00496 -0.00174
O16 0.00055 -0.00843 0.01065
O17 0.00548 0.00516 0.00912
O18 0.00193 0.05885 0.14468
O19 -0.02371 0.00708 -0.02814
O20 -0.00454 0.00104 0.00208
O21 0.00056 0.00434 0.00310
O22 -0.00008 -0.00479 0.01023
O23 -0.00166 -0.00195 0.00230
O24 0.00120 -0.00114 0.00043
O25 0.00009 -0.00094 0.00054
O26 -0.00086 0.00021 0.00040
O27 0.00427 0.00209 -0.00052
O28 0.00125 -0.00171 0.00203
O29 0.00070 0.00615 0.01273
O30 0.00212 -0.00051 0.00102
O31 0.00406 -0.00419 0.00215
O32 -0.00205 0.00003 0.00154
O33 0.00058 0.00160 -0.00024
O34 -0.00132 0.00231 -0.00284
O35 0.00409 0.00130 -0.00567
O36 -0.00459 -0.00016 -0.00583
Ti1 0.00909 -0.00501 -0.03522
Ti2 -0.01703 -0.00136 0.01584
Ti3 0.00021 0.00017 0.00731
Ti4 0.01181 -0.01464 0.00975
Ti5 -0.00347 0.00056 -0.00349
Ti6 -0.00025 0.00565 -0.00749
Ge1 -0.01063 0.00056 0.01064
Ge2 0.00930 0.00092 -0.02860
Ge3 -0.00143 0.00122 -0.00599
Ge4 0.00370 -0.00728 0.00845
Sr1 0.00110 0.00006 0.00550
Sr2 -0.00006 0.00230 0.00064
Sr3 -0.00323 0.00179 -0.00923
Sr4 -0.00154 -0.00790 0.00389
Sr5 0.00162 0.00058 -0.00232
Sr6 -0.00093 -0.00547 -0.00112
Sr7 -0.00132 0.00011 -0.00871
Sr8 0.00005 0.00358 0.00149
Sr9 0.00066 0.00059 0.00485
Sr10 0.00180 0.00161 0.00080
Sr11 -0.00097 -0.00140 0.00199
Sr12 0.00160 0.00040 -0.00061
Ru1 0.00715 0.00686 0.00908
Ru2 0.00187 -0.00083 -0.00119

O19 moved by 0.00751 -0.01298 0.00000
O1 0.00183 0.00124 0.00382
O2 0.00128 0.00002 -0.00127
O3 0.00076 -0.00187 0.00025
O4 0.02018 -0.03248 0.02631
O5 0.00278 -0.00227 -0.00356
O6 0.00055 -0.00494 -0.00348
O7 0.00548 -0.01105 0.00140
O8 0.05505 -0.02017 -0.00938
O9 0.00367 0.00431 0.00179
O10 -0.00125 0.00459 -0.00431
O11 -0.01921 0.00063 0.01693
O12 -0.00488 -0.00450 -0.00319
O13 0.00343 -0.00518 -0.00098
O14 -0.00494 -0.00182 -0.00040
O15 -0.01177 -0.05563 -0.00909
O16 0.00396 -0.00752 0.00715
O17 -0.01800 -0.00395 0.02262
O18 0.01177 0.01234 0.02163
O19 -0.12573 0.21958 -0.10466
O20 0.04165 -0.01408 -0.00781
O21 -0.00750 -0.03812 -0.00634
O22 -0.00454 0.00183 -0.00353
O23 -0.00095 -0.00387 -0.00160
O24 -0.00234 -0.00158 -0.00074
O25 0.00227 -0.00868 0.00569
O26 -0.00270 0.00118 0.00218
O27 -0.00017 0.00510 0.00182
O28 -0.00058 0.00273 -0.00214
O29 0.00548 -0.00003 -0.00292
O30 0.00192 -0.00191 -0.00041
O31 0.00062 -0.00438 0.00292
O32 -0.00128 -0.00197 0.00196
O33 0.00058 -0.00281 -0.00159
O34 -0.00418 0.00488 -0.00513
O35 0.00661 0.00129 -0.00283
O36 0.00929 0.01581 0.01713
Ti1 -0.00739 -0.01021 -0.00324
Ti2 -0.02326 -0.00029 0.01435
Ti3 0.00984 0.01820 0.01783
Ti4 0.01414 -0.02981 0.00178
Ti5 0.01057 -0.00088 -0.00820
Ti6 -0.00064 0.01025 -0.00384
Ge1 0.01060 -0.00154 -0.00343
Ge2 0.02128 -0.03883 0.01034
Ge3 0.00946 0.01253 0.00763
Ge4 -0.00382 -0.00887 -0.00338
Sr1 -0.00550 -0.00106 -0.00257
Sr2 -0.00670 0.01077 0.00218
Sr3 -0.00384 0.00116 -0.00388
Sr4 0.00562 -0.01060 0.00338
Sr5 0.00140 0.00452 -0.00364
Sr6 -0.00032 0.00159 -0.00275
Sr7 0.00268 -0.00552 0.00826
Sr8 0.00121 0.00100 0.00194
Sr9 0.00331 -0.00676 0.00802
Sr10 -0.00023 -0.00005 -0.00371
Sr11 0.00264 0.00423 -0.00177
Sr12 0.00665 -0.00916 0.00244
Ru1 -0.00491 0.01361 -0.00513
Ru2 -0.01200 -0.00105 0.00907

O19 moved by -0.00751 0.01298 0.00000
O1 -0.00456 0.00028 -0.00439
O2 0.00203 -0.00295 -0.00158
O3 -0.00418 -0.00505 -0.00592
O4 -0.01795 0.03208 -0.02624
O5 -0.00420 0.00437 0.00345
O6 -0.00049 0.00729 0.00419
O7 -0.00444 0.00920 -0.00110
O8 -0.05497 0.02166 0.00942
O9 -0.00478 -0.00223 -0.00037
O10 -0.00018 -0.00313 0.00232
O11 0.01400 0.00084 -0.01533
O12 0.00238 0.00477 0.00281
O13 -0.00681 0.01216 -0.00476
O14 0.00823 0.00475 -0.00251
O15 0.00930 0.05515 0.00861
O16 -0.00367 0.00555 -0.00545
O17 0.01979 0.00245 -0.02205
O18 -0.01370 -0.01760 -0.02490
O19 0.12867 -0.21974 0.10420
O20 -0.04313 0.01458 0.00901
O21 0.00933 0.04067 0.00905
O22 0.00198 -0.00198 0.00311
O23 -0.00412 0.00271 0.00334
O24 0.00083 0.00005 -0.00126
O25 -0.00334 0.00644 -0.00411
O26 0.00387 -0.00234 -0.00227
O27 0.00126 -0.00331 -0.00147
O28 0.00058 -0.00505 0.00279
O29 -0.00680 -0.00207 0.00277
O30 -0.00013 0.00159 -0.00005
O31 0.00150 0.00110 0.00002
O32 -0.00122 0.00127 -0.00045
O33 0.00122 0.00065 -0.00085
O34 0.00203 0.00023 0.00164
O35 -0.00485 -0.00005 0.00319
O36 -0.00927 -0.01370 -0.01567
Ti1 0.00706 0.01424 0.00981
Ti2 0.02201 -0.00280 -0.01574
Ti3 -0.01011 -0.02250 -0.01118
Ti4 -0.00706 0.01918 0.00009
Ti5 -0.01171 0.00404 0.00672
Ti6 0.00511 -0.00427 0.00137
Ge1 -0.00849 0.00327 0.00195
Ge2 -0.02627 0.04743 -0.01599
Ge3 -0.00719 -0.01417 -0.00895
Ge4 0.00278 0.00746 0.00443
Sr1 0.00600 0.00060 0.00177
Sr2 0.00617 -0.01258 -0.00122
Sr3 0.00366 0.00049 0.00261
Sr4 -0.00416 0.01025 -0.00112
Sr5 -0.00089 -0.00405 0.00288
Sr6 0.00067 -0.00007 0.00275
Sr7 -0.00411 0.00690 -0.00799
Sr8 0.00047 -0.00080 0.00029
Sr9 -0.00369 0.00553 -0.00882
Sr10 -0.00024 0.00187 0.00462
Sr11 -0.00423 -0.00598 0.00241
Sr12 -0.00604 0.00781 -0.00235
Ru1 0.00951 -0.01192 0.00807
Ru2 0.01650 -0.00057 -0.00574

O19 moved by 0.00751 0.01298 0.00000
O1 0.00008 -0.00065 0.00166
O2 0.00126 -0.00173 -0.00062
O3 -0.00210 -0.00299 -0.00310
O4 -0.00953 0.01635 -0.01357
O5 -0.00357 0.00332 0.00314
O6 -0.00057 0.00323 0.00095
O7 0.00238 0.00575 0.00001
O8 -0.00922 -0.00382 0.00299
O9 0.00104 0.00005 0.00101
O10 0.00106 -0.00167 -0.00128
O11 0.00633 0.00690 -0.02173
O12 0.00273 0.00611 0.00184
O13 -0.00099 0.01042 -0.00392
O14 0.00775 0.00666 -0.00264
O15 0.00071 0.05033 0.00585
O16 -0.00370 0.00157 -0.00248
O17 0.01451 0.00916 -0.03130
O18 0.00167 -0.01053 0.00691
O19 -0.01344 -0.15366 0.05200
O20 -0.01020 -0.00511 0.00516
O21 0.00102 0.03626 0.00501
O22 0.00069 0.00126 0.00297
O23 -0.00401 0.00169 0.00316
O24 0.00178 0.00171 -0.00145
O25 -0.00203 0.00450 -0.00419
O26 0.00318 -0.00118 -0.00120
O27 0.00022 -0.00386 -0.00333
O28 0.00205 -0.00423 0.00065
O29 -0.00021 -0.00098 0.00111
O30 0.00007 0.00013 -0.00058
O31 0.00141 0.00095 -0.00105
O32 -0.00179 0.00050 0.00005
O33 0.00157 0.00008 -0.00054
O34 0.00120 0.00321 0.00171
O35 0.00167 0.00041 0.00138
O36 0.00162 -0.00943 0.00674
Ti1 -0.00202 0.00299 -0.00025
Ti2 0.00058 -0.00145 -0.00349
Ti3 -0.00965 -0.02202 -0.00927
Ti4 0.01965 0.02143 -0.00060
Ti5 -0.01208 0.00310 0.00951
Ti6 0.00508 -0.00117 0.00055
Ge1 -0.00674 0.00201 0.00421
Ge2 0.00992 0.03681 -0.00722
Ge3 -0.00630 -0.01312 -0.00786
Ge4 -0.00291 0.00105 -0.00130
Sr1 0.00098 0.00050 -0.00038
Sr2 0.00580 -0.00533 -0.00029
Sr3 -0.00066 0.00137 -0.00039
Sr4 -0.00521 0.00308 -0.00006
Sr5 -0.00073 -0.00461 0.00234
Sr6 0.00190 0.00150 0.00181
Sr7 0.00297 0.00733 -0.00388
Sr8 0.00027 -0.00157 0.00015
Sr9 0.00413 0.00589 -0.00429
Sr10 0.00066 0.00257 0.00279
Sr11 -0.00325 -0.00563 0.00227
Sr12 -0.00798 0.00076 -0.00120
Ru1 0.00781 -0.00587 0.00509
Ru2 0.00317 -0.00030 0.00030

O19 moved by -0.00751 -0.01298 0.00000
O1 -0.00285 0.00217 -0.00228
O2 0.00204 -0.00120 -0.00224
O3 -0.00135 -0.00395 -0.00262
O4 0.01137 -0.01619 0.01322
O5 0.00209 -0.00119 -0.00321
O6 0.00063 -0.00085 -0.00026
O7 -0.00118 -0.00759 0.00034
O8 0.01071 0.00480 -0.00312
O9 -0.00213 0.00206 0.00044
O10 -0.00252 0.00320 -0.00073
O11 -0.01143 -0.00572 0.02373
O12 -0.00526 -0.00585 -0.00219
O13 -0.00256 -0.00336 -0.00186
O14 -0.00444 -0.00371 -0.00026
O15 -0.00352 -0.05065 -0.00636
O16 0.00393 -0.00348 0.00414
O17 -0.01260 -0.01038 0.03124
O18 -0.00370 0.00548 -0.01027
O19 0.01580 0.15529 -0.05386
O20 0.00742 0.00604 -0.00367
O21 0.00119 -0.03358 -0.00209
O22 -0.00323 -0.00144 -0.00341
O23 -0.00104 -0.00285 -0.00140
O24 -0.00324 -0.00322 -0.00059
O25 0.00093 -0.00661 0.00563
O26 -0.00196 0.00000 0.00107
O27 0.00088 0.00563 0.00365
O28 -0.00200 0.00181 0.00005
O29 -0.00122 -0.00112 -0.00123
O30 0.00174 -0.00043 0.00015
O31 0.00071 -0.00426 0.00402
O32 -0.00068 -0.00119 0.00144
O33 0.00024 -0.00224 -0.00190
O34 -0.00335 0.00189 -0.00515
O35 0.00017 0.00081 -0.00103
O36 -0.00162 0.01119 -0.00542
Ti1 0.00182 0.00115 0.00694
Ti2 -0.00207 -0.00170 0.00220
Ti3 0.00944 0.01760 0.01583
Ti4 -0.01419 -0.02849 -0.00073
Ti5 0.01075 0.00007 -0.01081
Ti6 -0.00065 0.00713 -0.00302
Ge1 0.00891 -0.00031 -0.00572
Ge2 -0.01230 -0.03403 0.00678
Ge3 0.00847 0.01141 0.00647
Ge4 0.00189 -0.00239 0.00239
Sr1 -0.00040 -0.00094 -0.00039
Sr2 -0.00629 0.00347 0.00121
Sr3 0.00048 0.00028 -0.00091
Sr4 0.00607 -0.00384 0.00233
Sr5 0.00127 0.00503 -0.00307
Sr6 -0.00154 0.00001 -0.00176
Sr7 -0.00457 -0.00567 0.00443
Sr8 0.00142 0.00177 0.00207
Sr9 -0.00434 -0.00739 0.00313
Sr10 -0.00118 -0.00072 -0.00185
Sr11 0.00159 0.00388 -0.00163
Sr12 0.00898 -0.00178 0.00123
Ru1 -0.00315 0.00743 -0.00198
Ru2 0.00162 -0.00128 0.00281

O19 moved by -0.00503 0.00000 0.01413
O1 0.00327 -0.00048 0.00645
O2 0.00092 -0.00058 0.00229
O3 0.00099 -0.00063 0.00113
O4 0.01114 -0.01603 0.01243
O5 0.00006 0.00183 -0.00114
O6 -0.00060 0.00138 0.00083
O7 -0.00149 -0.00102 -0.00126
O8 -0.00529 0.00695 -0.00907
O9 -0.00207 0.00041 -0.00089
O10 -0.00447 0.00173 -0.00018
O11 -0.01536 -0.01688 0.02816
O12 -0.00414 -0.00240 -0.00091
O13 -0.00332 0.00379 -0.00456
O14 0.00096 0.00024 -0.00291
O15 -0.00166 -0.00772 -0.01004
O16 0.00310 -0.00473 0.00193
O17 -0.02035 -0.02336 0.03885
O18 0.02336 0.00440 0.02511
O19 0.00024 0.06439 -0.15035
O20 -0.00472 0.00766 -0.01010
O21 0.00016 -0.00201 -0.00835
O22 -0.00094 0.00259 -0.00170
O23 -0.00279 -0.00018 0.00034
O24 -0.00313 -0.00216 -0.00114
O25 -0.00030 -0.00612 0.01030
O26 -0.00297 0.00020 0.00581
O27 -0.00079 0.00375 0.00757
O28 -0.00332 0.00078 0.00024
O29 0.00208 -0.00006 -0.00096
O30 -0.00003 0.00015 0.00017
O31 -0.00075 -0.00336 0.00825
O32 -0.00204 -0.00104 0.00259
O33 0.00109 -0.00145 -0.00018
O34 -0.00076 0.00515 -0.00274
O35 0.00222 0.00139 -0.00016
O36 0.01789 0.00543 0.01804
Ti1 -0.00929 -0.00940 -0.00794
Ti2 0.00292 -0.00239 0.00191
Ti3 0.00206 0.00008 0.00973
Ti4 -0.00916 -0.00325 0.02743
Ti5 0.01644 0.00221 -0.01821
Ti6 0.00171 0.00497 -0.00531
Ge1 0.01241 0.00060 -0.01176
Ge2 -0.00663 -0.00711 0.03666
Ge3 0.00344 0.00089 0.00424
Ge4 -0.00442 -0.00678 -0.00724
Sr1 -0.00187 0.00026 -0.00055
Sr2 -0.00160 -0.00075 0.00268
Sr3 -0.00141 0.00191 0.00008
Sr4 0.00162 -0.00039 0.01020
Sr5 0.00007 0.00351 -0.00060
Sr6 -0.00071 0.00206 -0.00545
Sr7 0.00196 -0.00741 -0.00311
Sr8 0.00103 -0.00029 -0.00053
Sr9 0.00060 -0.00630 0.00107
Sr10 -0.00101 0.00108 -0.00534
Sr11 0.00016 0.00251 0.00003
Sr12 0.00295 0.00001 0.00881
Ru1 -0.00189 0.00430 -0.00466
Ru2 0.00442 -0.00229 0.00391

O19 moved by 0.00503 0.00000 -0.01413
O1 -0.00602 0.00200 -0.00704
O2 0.00236 -0.00236 -0.00520
O3 -0.00446 -0.00635 -0.00687
O4 -0.00929 0.01627 -0.01275
O5 -0.00147 0.00031 0.00098
O6 0.00063 0.00100 -0.00018
O7 0.00260 -0.00073 0.00158
O8 0.00668 -0.00585 0.00886
O9 0.00097 0.00170 0.00232
O10 0.00296 -0.00021 -0.00187
O11 0.01009 0.01764 -0.02591
O12 0.00157 0.00258 0.00047
O13 -0.00016 0.00318 -0.00117
O14 0.00235 0.00271 0.00003
O15 -0.00111 0.00591 0.00946
O16 -0.00287 0.00284 -0.00024
O17 0.02261 0.02277 -0.03941
O18 -0.02590 -0.00964 -0.02885
O19 0.00207 -0.06317 0.14831
O20 0.00186 -0.00680 0.01165
O21 0.00199 0.00566 0.01127
O22 -0.00160 -0.00281 0.00135
O23 -0.00229 -0.00100 0.00148
O24 0.00169 0.00069 -0.00082
O25 -0.00082 0.00409 -0.00887
O26 0.00422 -0.00136 -0.00592
O27 0.00189 -0.00198 -0.00726
O28 0.00343 -0.00325 0.00055
O29 -0.00355 -0.00206 0.00089
O30 0.00188 -0.00046 -0.00057
O31 0.00289 -0.00003 -0.00530
O32 -0.00042 0.00034 -0.00111
O33 0.00073 -0.00069 -0.00227
O34 -0.00140 0.00004 -0.00080
O35 -0.00037 -0.00014 0.00046
O36 -0.01748 -0.00354 -0.01636
Ti1 0.00914 0.01368 0.01462
Ti2 -0.00430 -0.00079 -0.00311
Ti3 -0.00219 -0.00429 -0.00287
Ti4 0.01453 -0.00407 -0.02912
Ti5 -0.01797 0.00094 0.01692
Ti6 0.00270 0.00102 0.00279
Ge1 -0.01014 0.00115 0.01032
Ge2 0.00437 0.01044 -0.03655
Ge3 -0.00132 -0.00268 -0.00585
Ge4 0.00333 0.00528 0.00834
Sr1 0.00242 -0.00068 -0.00017
Sr2 0.00111 -0.00112 -0.00177
Sr3 0.00124 -0.00027 -0.00141
Sr4 -0.00007 0.00010 -0.00796
Sr5 0.00048 -0.00311 -0.00021
Sr6 0.00111 -0.00058 0.00553
Sr7 -0.00341 0.00888 0.00312
Sr8 0.00065 0.00048 0.00277
Sr9 -0.00103 0.00515 -0.00145
Sr10 0.00049 0.00080 0.00624
Sr11 -0.00181 -0.00426 0.00069
Sr12 -0.00247 -0.00140 -0.00879
Ru1 0.00655 -0.00273 0.00785
Ru2 0.00031 0.00078 -0.00094

O20 moved by 0.00751 -0.01298 0.00000
O1 -0.00339 0.00350 -0.00410
O2 0.00616 -0.00109 -0.00255
O3 -0.00212 -0.00495 -0.00433
O4 -0.01155 0.00599 0.00612
O5 0.00066 -0.00150 0.00202
O6 -0.00041 0.00018 0.00086
O7 -0.00124 -0.00123 0.00030
O8 0.00575 -0.00433 -0.00010
O9 -0.00365 0.00643 0.00502
O10 0.00209 -0.00012 -0.00042
O11 0.01479 0.00179 -0.01166
O12 0.00210 0.00132 0.00126
O13 0.02144 -0.00892 -0.00136
O14 0.00583 -0.00261 -0.00167
O15 0.00014 -0.00743 -0.00093
O16 0.00079 -0.00283 0.00041
O17 0.00044 -0.00262 0.00362
O18 0.00348 0.00028 0.00227
O19 0.03458 -0.01799 0.00247
O20 -0.14767 0.07584 0.07411
O21 -0.00076 0.01162 0.00626
O22 0.00120 -0.00142 0.00120
O23 -0.00481 -0.00042 0.00109
O24 -0.00154 -0.00223 -0.00064
O25 -0.00049 -0.00166 0.00034
O26 0.00129 -0.00228 -0.00335
O27 0.00103 -0.00005 -0.00169
O28 -0.00984 0.00454 0.00239
O29 0.02267 0.00697 -0.01646
O30 0.00223 -0.00181 -0.00894
O31 0.00070 0.00071 -0.00101
O32 -0.00142 -0.00084 -0.00022
O33 -0.00006 -0.00215 -0.00264
O34 0.00066 -0.00235 -0.00102
O35 -0.00207 0.00018 -0.00007
O36 0.00026 -0.01043 -0.02295
Ti1 -0.01262 -0.00023 0.01033
Ti2 -0.00147 -0.00271 -0.00284
Ti3 -0.00955 0.01054 -0.00354
Ti4 0.03136 -0.03313 -0.00777
Ti5 0.00120 0.00138 0.00032
Ti6 0.00617 0.00662 0.00413
Ge1 -0.00743 -0.00092 0.00425
Ge2 -0.00812 0.01186 -0.00871
Ge3 0.00035 -0.00174 -0.00337
Ge4 0.00547 0.00608 0.00751
Sr1 0.00244 -0.00621 -0.00376
Sr2 0.00339 0.00439 0.00060
Sr3 0.00061 -0.00054 -0.00060
Sr4 -0.00652 -0.00301 -0.00174
Sr5 -0.00174 0.00469 0.00131
Sr6 -0.00052 0.00105 0.00013
Sr7 0.00243 -0.00501 -0.00361
Sr8 0.00051 0.00106 0.00108
Sr9 -0.00318 0.00378 0.00160
Sr10 0.00120 -0.00152 0.00520
Sr11 -0.00044 -0.00204 0.00107
Sr12 0.00667 0.00245 -0.00230
Ru1 0.00288 0.00198 0.00252
Ru2 0.04962 -0.03694 -0.02552

O20 moved by -0.00751 0.01298 0.00000
O1 0.00063 -0.00200 0.00352
O2 -0.00284 -0.00186 -0.00032
O3 -0.00136 -0.00202 -0.00140
O4 0.01337 -0.00539 -0.00692
O5 -0.00209 0.00361 -0.00208
O6 0.00047 0.00224 -0.00012
O7 0.00234 -0.00053 0.00001
O8 -0.00462 0.00545 0.00000
O9 0.00244 -0.00435 -0.00354
O10 -0.00358 0.00162 -0.00156
O11 -0.01991 -0.00057 0.01347
O12 -0.00461 -0.00107 -0.00162
O13 -0.02442 0.01563 -0.00424
O14 -0.00240 0.00562 -0.00123
O15 -0.00288 0.00591 0.00034
O16 -0.00058 0.00096 0.00119
O17 0.00141 0.00135 -0.00332
O18 -0.00564 -0.00547 -0.00580
O19 -0.03342 0.02039 -0.00493
O20 0.14516 -0.07585 -0.07232
O21 0.00330 -0.00806 -0.00327
O22 -0.00371 0.00121 -0.00157
O23 -0.00029 -0.00072 0.00071
O24 0.00007 0.00071 -0.00139
O25 -0.00063 -0.00042 0.00108
O26 -0.00010 0.00110 0.00326
O27 0.00008 0.00183 0.00204
O28 0.01005 -0.00706 -0.00172
O29 -0.02401 -0.00887 0.01618
O30 -0.00039 0.00152 0.00831
O31 0.00144 -0.00401 0.00395
O32 -0.00107 0.00018 0.00169
O33 0.00187 0.00001 0.00019
O34 -0.00280 0.00749 -0.00243
O35 0.00389 0.00105 0.00044
O36 0.00000 0.01223 0.02473
Ti1 0.01246 0.00452 -0.00364
Ti2 0.00019 -0.00041 0.00146
Ti3 0.00924 -0.01473 0.01011
Ti4 -0.02877 0.02656 0.00694
Ti5 -0.00258 0.00185 -0.00167
Ti6 -0.00170 -0.00070 -0.00656
Ge1 0.00956 0.00265 -0.00574
Ge2 0.00704 -0.01036 0.00985
Ge3 0.00176 -0.00014 0.00183
Ge4 -0.00650 -0.00753 -0.00645
Sr1 -0.00176 0.00574 0.00313
Sr2 -0.00378 -0.00707 0.00030
Sr3 -0.00072 0.00223 -0.00070
Sr4 0.00812 0.00283 0.00397
Sr5 0.00222 -0.00423 -0.00201
Sr6 0.00087 0.00045 -0.00006
Sr7 -0.00412 0.00675 0.00413
Sr8 0.00118 -0.00086 0.00114
Sr9 0.00302 -0.00539 -0.00293
Sr10 -0.00169 0.00340 -0.00431
Sr11 -0.00124 0.00024 -0.00038
Sr12 -0.00628 -0.00305 0.00237
Ru1 0.00186 -0.00051 0.00063
Ru2 -0.04357 0.03590 0.02721

O20 moved by 0.00751 0.01298 0.00000
O1 -0.00117 0.00159 -0.00129
O2 0.00558 -0.00199 -0.00227
O3 -0.00318 -0.00646 -0.00625
O4 0.00351 0.01319 -0.02840
O5 -0.00237 0.00050 0.00023
O6 0.00078 0.00397 0.00016
O7 0.00226 0.00495 -0.00020
O8 0.00320 0.00324 -0.00009
O9 0.01292 0.00531 -0.00077
O10 0.00231 -0.00031 -0.00021
O11 0.01450 -0.00056 -0.01191
O12 0.00182 0.00125 0.00060
O13 0.00061 -0.00550 0.00191
O14 0.00718 0.00651 -0.00138
O15 -0.00356 -0.00105 -0.00012
O16 -0.00065 0.00028 0.00144
O17 -0.00229 -0.00052 0.00010
O18 0.00122 -0.00122 0.00020
O19 0.00067 -0.00944 0.00355
O20 -0.14823 -0.07580 0.07411
O21 0.03384 0.02021 0.00572
O22 0.00266 -0.00224 0.00336
O23 -0.00331 0.00161 0.00439
O24 0.00006 0.00183 -0.00161
O25 -0.00329 0.00300 -0.00306
O26 0.00064 0.00100 -0.00170
O27 -0.00052 -0.00163 -0.00303
O28 0.00118 0.00910 -0.01837
O29 0.01791 -0.01085 -0.01856
O30 -0.00888 -0.00421 0.00433
O31 0.00140 -0.00056 -0.00019
O32 -0.00139 0.00017 -0.00010
O33 0.00128 0.00030 -0.00089
O34 -0.00133 0.00363 -0.00105
O35 0.00191 0.00224 0.00134
O36 -0.01059 -0.00228 0.00837
Ti1 -0.01126 0.00422 0.00909
Ti2 -0.00758 -0.00993 -0.00447
Ti3 -0.00143 -0.00031 0.00029
Ti4 0.03063 0.02441 -0.00836
Ti5 0.00637 -0.00660 0.00861
Ti6 0.00416 0.00255 -0.00096
Ge1 -0.00704 0.00208 0.00444
Ge2 -0.00020 0.00232 -0.00312
Ge3 -0.00652 -0.01225 -0.00980
Ge4 -0.00110 -0.00193 0.00082
Sr1 0.00207 0.00488 -0.00392
Sr2 0.00631 -0.00614 -0.00196
Sr3 -0.00265 -0.00297 -0.00041
Sr4 -0.00545 0.00151 -0.00131
Sr5 0.00096 0.00110 0.00027
Sr6 -0.00026 -0.00012 0.00032
Sr7 0.00268 0.00722 -0.00346
Sr8 0.00042 -0.00046 0.00105
Sr9 0.00089 0.00046 0.00033
Sr10 0.00096 0.00425 0.00617
Sr11 -0.00398 -0.00540 0.00262
Sr12 0.00302 -0.00272 -0.00067
Ru1 0.00745 -0.00312 0.00755
Ru2 0.05480 0.03768 -0.01157

O20 moved by -0.00751 -0.01298 0.00000
O1 -0.00161 -0.00008 0.00066
O2 -0.00229 -0.00096 -0.00060
O3 -0.00028 -0.00048 0.00054
O4 -0.00166 -0.01286 0.02822
O5 0.00094 0.00163 -0.00034
O6 -0.00072 -0.00158 0.00057
O7 -0.00116 -0.00671 0.00053
O8 -0.00193 -0.00215 -0.00001
O9 -0.01349 -0.00306 0.00218
O10 -0.00376 0.00180 -0.00177
O11 -0.01965 0.00167 0.01371
O12 -0.00436 -0.00104 -0.00098
O13 -0.00408 0.01244 -0.00760
O14 -0.00391 -0.00349 -0.00150
O15 0.00080 -0.00049 -0.00047
O16 0.00088 -0.00216 0.00018
O17 0.00408 -0.00075 0.00024
O18 -0.00337 -0.00396 -0.00368
O19 0.00151 0.01141 -0.00593
O20 0.14627 0.07686 -0.07290
O21 -0.03224 -0.01703 -0.00274
O22 -0.00521 0.00206 -0.00377
O23 -0.00178 -0.00274 -0.00262
O24 -0.00151 -0.00331 -0.00043
O25 0.00217 -0.00509 0.00447
O26 0.00061 -0.00221 0.00148
O27 0.00162 0.00339 0.00332
O28 -0.00129 -0.01131 0.01872
O29 -0.01929 0.00859 0.01837
O30 0.01069 0.00388 -0.00480
O31 0.00071 -0.00274 0.00315
O32 -0.00106 -0.00086 0.00158
O33 0.00052 -0.00246 -0.00157
O34 -0.00084 0.00149 -0.00241
O35 -0.00013 -0.00101 -0.00096
O36 0.01080 0.00373 -0.00722
Ti1 0.01114 0.00002 -0.00242
Ti2 0.00617 0.00671 0.00302
Ti3 0.00127 -0.00397 0.00636
Ti4 -0.02838 -0.02984 0.00759
Ti5 -0.00767 0.00968 -0.00979
Ti6 0.00029 0.00340 -0.00147
Ge1 0.00917 -0.00036 -0.00591
Ge2 -0.00090 -0.00068 0.00410
Ge3 0.00867 0.01046 0.00835
Ge4 0.00018 0.00064 0.00034
Sr1 -0.00135 -0.00528 0.00323
Sr2 -0.00677 0.00354 0.00285
Sr3 0.00246 0.00460 -0.00084
Sr4 0.00711 -0.00173 0.00356
Sr5 -0.00041 -0.00073 -0.00104
Sr6 0.00063 0.00162 -0.00026
Sr7 -0.00441 -0.00543 0.00395
Sr8 0.00128 0.00066 0.00119
Sr9 -0.00110 -0.00204 -0.00161
Sr10 -0.00149 -0.00241 -0.00515
Sr11 0.00232 0.00362 -0.00196
Sr12 -0.00252 0.00221 0.00065
Ru1 -0.00279 0.00465 -0.00439
Ru2 -0.04888 -0.03978 0.01392

O20 moved by -0.00503 0.00000 0.01413
O1 0.00137 -0.00249 0.00776
O2 -0.00256 -0.00137 0.00644
O3 0.00103 0.00061 0.00432
O4 -0.00405 -0.03189 0.03837
O5 0.00054 0.00209 -0.00218
O6 -0.00064 -0.00162 -0.00054
O7 0.00037 -0.00385 -0.00120
O8 -0.00310 0.00188 -0.00137
O9 -0.00244 -0.00571 -0.00945
O10 -0.00473 0.00321 -0.00200
O11 -0.03749 0.00043 0.02583
O12 -0.00565 -0.00269 -0.00202
O13 -0.01557 0.01899 -0.01499
O14 -0.00295 0.00131 -0.00277
O15 -0.00127 0.00332 -0.00140
O16 0.00009 -0.00018 0.00064
O17 0.00421 -0.00175 -0.00172
O18 -0.00506 -0.00660 -0.00569
O19 -0.01393 0.01794 -0.01642
O20 0.23474 0.00093 -0.22987
O21 -0.01097 -0.01367 -0.01403
O22 -0.00471 0.00330 -0.00328
O23 -0.00030 -0.00057 -0.00125
O24 -0.00071 -0.00228 -0.00070
O25 0.00343 -0.00736 0.00720
O26 -0.00288 0.00014 0.00968
O27 0.00078 0.00344 0.00778
O28 -0.00103 -0.02419 0.02771
O29 -0.04691 -0.00230 0.02498
O30 -0.00082 0.00833 0.00942
O31 0.00082 -0.00430 0.00792
O32 -0.00283 -0.00043 0.00465
O33 0.00159 -0.00014 0.00116
O34 -0.00241 0.00743 -0.00331
O35 0.00475 0.00165 -0.00093
O36 -0.00123 0.02887 0.03325
Ti1 0.01876 0.00230 -0.01435
Ti2 0.00340 0.00477 0.00761
Ti3 0.00597 -0.01173 0.01429
Ti4 -0.04011 -0.00103 0.04797
Ti5 -0.00900 0.01647 -0.01790
Ti6 -0.00182 -0.00360 -0.01124
Ge1 0.01586 0.00120 -0.01387
Ge2 0.00328 -0.00596 0.01110
Ge3 0.00584 0.00538 0.00857
Ge4 -0.00804 -0.01213 -0.01208
Sr1 -0.00966 0.00037 0.00257
Sr2 -0.00619 -0.00203 0.00895
Sr3 0.00249 0.00587 -0.00089
Sr4 0.00906 0.00094 0.00725
Sr5 0.00151 -0.00399 -0.00217
Sr6 0.00050 0.00149 -0.00204
Sr7 -0.00715 0.00004 0.00376
Sr8 0.00075 -0.00046 -0.00042
Sr9 0.00314 -0.00598 -0.00226
Sr10 -0.00027 -0.00015 -0.01463
Sr11 0.00276 0.00419 -0.00124
Sr12 -0.00472 -0.00061 0.00977
Ru1 -0.00476 0.00793 -0.00831
Ru2 -0.06113 0.00626 0.07746

O20 moved by 0.00503 0.00000 -0.01413
O1 -0.00408 0.00400 -0.00835
O2 0.00586 -0.00158 -0.00937
O3 -0.00447 -0.00755 -0.01004
O4 0.00596 0.03137 -0.03811
O5 -0.00197 0.00005 0.00202
O6 0.00067 0.00396 0.00118
O7 0.00071 0.00209 0.00153
O8 0.00430 -0.00073 0.00128
O9 0.00098 0.00764 0.01102
O10 0.00322 -0.00166 -0.00007
O11 0.03189 0.00073 -0.02359
O12 0.00307 0.00288 0.00160
O13 0.01231 -0.01223 0.00942
O14 0.00630 0.00163 -0.00012
O15 -0.00149 -0.00487 0.00080
O16 0.00014 -0.00169 0.00103
O17 -0.00246 0.00051 0.00214
O18 0.00290 0.00145 0.00224
O19 0.01606 -0.01584 0.01365
O20 -0.23822 0.00031 0.23094
O21 0.01348 0.01706 0.01669
O22 0.00220 -0.00353 0.00293
O23 -0.00475 -0.00055 0.00306
O24 -0.00074 0.00086 -0.00122
O25 -0.00454 0.00527 -0.00577
O26 0.00409 -0.00125 -0.00979
O27 0.00026 -0.00164 -0.00745
O28 0.00067 0.02257 -0.02749
O29 0.04597 0.00007 -0.02502
O30 0.00275 -0.00877 -0.00985
O31 0.00126 0.00092 -0.00490
O32 0.00033 -0.00028 -0.00311
O33 0.00023 -0.00200 -0.00361
O34 0.00025 -0.00223 -0.00024
O35 -0.00291 -0.00040 0.00117
O36 0.00155 -0.02640 -0.03111
Ti1 -0.01897 0.00195 0.02099
Ti2 -0.00464 -0.00782 -0.00877
Ti3 -0.00614 0.00750 -0.00755
Ti4 0.03627 -0.00475 -0.04558
Ti5 0.00782 -0.01359 0.01665
Ti6 0.00627 0.00954 0.00863
Ge1 -0.01352 0.00055 0.01238
Ge2 -0.00432 0.00748 -0.01015
Ge3 -0.00373 -0.00718 -0.01017
Ge4 0.00685 0.01055 0.01315
Sr1 0.01055 -0.00079 -0.00279
Sr2 0.00575 -0.00021 -0.00809
Sr3 -0.00273 -0.00432 -0.00041
Sr4 -0.00728 -0.00117 -0.00496
Sr5 -0.00092 0.00433 0.00135
Sr6 -0.00012 0.00000 0.00211
Sr7 0.00507 0.00175 -0.00387
Sr8 0.00093 0.00065 0.00266
Sr9 -0.00327 0.00430 0.00104
Sr10 -0.00026 0.00204 0.01560
Sr11 -0.00439 -0.00590 0.00197
Sr12 0.00502 -0.00043 -0.00974
Ru1 0.00935 -0.00629 0.01147
Ru2 0.07462 -0.00837 -0.07953

O21 moved by 0.00751 -0.01298 0.00000
O1 -0.00230 0.00019 -0.00108
O2 0.00124 -0.00111 -0.00062
O3 -0.00039 -0.00169 -0.00067
O4 0.00211 0.01212 0.00577
O5 0.00056 0.00108 0.00051
O6 0.00258 0.00134 0.00395
O7 0.00232 -0.05064 0.00706
O8 0.00665 -0.00456 -0.00099
O9 0.00074 -0.00629 -0.00030
O10 0.00349 -0.00496 0.00133
O11 0.00617 -0.00553 -0.02112
O12 0.00062 0.00280 -0.00068
O13 -0.00055 0.00482 -0.00284
O14 -0.00871 0.00559 0.00164
O15 0.00024 -0.00733 -0.00040
O16 0.00281 -0.00358 0.00067
O17 -0.00044 -0.00289 0.00226
O18 0.00088 -0.00380 0.00166
O19 0.00057 -0.03336 0.00167
O20 -0.01047 0.00597 0.00512
O21 -0.01580 0.14817 0.04784
O22 0.00055 0.00862 0.00739
O23 0.00990 -0.01097 -0.02937
O24 -0.00473 -0.00385 -0.00465
O25 -0.00050 -0.00173 0.00059
O26 0.00065 -0.00230 -0.00227
O27 0.00090 -0.00159 -0.00240
O28 -0.00074 -0.00150 0.00012
O29 -0.00080 -0.00092 0.00149
O30 0.00316 0.00280 -0.00037
O31 0.00067 0.00326 -0.00206
O32 0.00175 0.00009 -0.00074
O33 0.00074 -0.00397 -0.00378
O34 -0.00196 -0.00014 -0.00135
O35 -0.00231 -0.00226 0.00265
O36 -0.00870 -0.01189 -0.01004
Ti1 -0.00168 0.00045 -0.00045
Ti2 -0.01077 0.01770 -0.01288
Ti3 0.00134 -0.00274 0.00087
Ti4 0.02178 -0.02892 0.00112
Ti5 0.00199 0.00580 0.00175
Ti6 -0.01002 0.00020 0.00802
Ge1 -0.00669 -0.00049 0.00455
Ge2 -0.00790 0.01316 -0.00676
Ge3 0.01396 -0.03337 -0.00607
Ge4 0.00519 0.00662 0.00482
Sr1 0.00114 -0.00079 -0.00024
Sr2 -0.00946 -0.00174 -0.00122
Sr3 -0.00086 0.00586 0.00179
Sr4 -0.00378 -0.00428 -0.00016
Sr5 -0.00044 -0.00019 -0.00018
Sr6 -0.00068 0.00246 -0.00069
Sr7 0.00279 -0.00635 -0.00335
Sr8 0.00285 -0.00059 0.00307
Sr9 -0.00232 0.00399 0.00127
Sr10 0.00063 -0.00081 0.00305
Sr11 0.00316 -0.00718 -0.00372
Sr12 0.00633 0.00372 -0.00072
Ru1 -0.00063 -0.00107 -0.00075
Ru2 0.00316 -0.00139 0.00080

O21 moved by -0.00751 0.01298 0.00000
O1 -0.00044 0.00129 0.00051
O2 0.00205 -0.00186 -0.00223
O3 -0.00307 -0.00528 -0.00508
O4 -0.00054 -0.01174 -0.00655
O5 -0.00197 0.00105 -0.00061
O6 -0.00249 0.00114 -0.00317
O7 -0.00129 0.04770 -0.00663
O8 -0.00545 0.00572 0.00089
O9 -0.00192 0.00833 0.00171
O10 -0.00495 0.00643 -0.00328
O11 -0.01128 0.00666 0.02312
O12 -0.00316 -0.00262 0.00028
O13 -0.00290 0.00216 -0.00290
O14 0.01229 -0.00245 -0.00455
O15 -0.00289 0.00587 -0.00017
O16 -0.00259 0.00172 0.00093
O17 0.00229 0.00165 -0.00196
O18 -0.00305 -0.00141 -0.00522
O19 0.00133 0.03614 -0.00414
O20 0.00774 -0.00553 -0.00365
O21 0.01869 -0.14427 -0.04428
O22 -0.00295 -0.00894 -0.00762
O23 -0.01488 0.00975 0.03073
O24 0.00327 0.00240 0.00268
O25 -0.00062 -0.00033 0.00084
O26 0.00053 0.00115 0.00219
O27 0.00020 0.00338 0.00275
O28 0.00078 -0.00090 0.00057
O29 -0.00064 -0.00120 -0.00161
O30 -0.00134 -0.00308 -0.00007
O31 0.00145 -0.00657 0.00501
O32 -0.00419 -0.00077 0.00219
O33 0.00107 0.00183 0.00132
O34 -0.00020 0.00535 -0.00216
O35 0.00410 0.00351 -0.00228
O36 0.00894 0.01387 0.01174
Ti1 0.00148 0.00397 0.00714
Ti2 0.00940 -0.02073 0.01139
Ti3 -0.00167 -0.00155 0.00590
Ti4 -0.01644 0.02412 -0.00248
Ti5 -0.00333 -0.00267 -0.00308
Ti6 0.01445 0.00573 -0.01044
Ge1 0.00886 0.00225 -0.00606
Ge2 0.00684 -0.01170 0.00791
Ge3 -0.01305 0.03025 0.00313
Ge4 -0.00625 -0.00810 -0.00379
Sr1 -0.00057 0.00039 -0.00053
Sr2 0.00954 -0.00057 0.00209
Sr3 0.00072 -0.00422 -0.00304
Sr4 0.00453 0.00468 0.00244
Sr5 0.00093 0.00060 -0.00058
Sr6 0.00104 -0.00097 0.00076
Sr7 -0.00438 0.00819 0.00390
Sr8 -0.00114 0.00078 -0.00085
Sr9 0.00217 -0.00564 -0.00260
Sr10 -0.00114 0.00270 -0.00211
Sr11 -0.00486 0.00529 0.00452
Sr12 -0.00596 -0.00521 0.00079
Ru1 0.00533 0.00247 0.00390
Ru2 0.00157 -0.00019 0.00234

O21 moved by 0.00751 0.01298 0.00000
O1 0.00235 -0.00082 0.00430
O2 0.00143 -0.00303 -0.00136
O3 0.00085 -0.00387 0.00071
O4 0.01180 -0.01656 0.01898
O5 0.00410 0.00072 -0.00267
O6 -0.00322 -0.00133 -0.00343
O7 -0.00920 0.05250 -0.00931
O8 -0.00621 0.00356 0.00072
O9 0.00192 0.00820 0.00192
O10 -0.00472 0.00520 -0.00451
O11 -0.01912 0.00042 0.01680
O12 -0.00161 -0.00390 -0.00322
O13 0.00380 -0.00077 -0.00134
O14 0.05494 0.02233 -0.01038
O15 0.00359 0.00913 0.00104
O16 -0.00191 0.00030 0.00051
O17 0.00203 0.00273 -0.00195
O18 -0.00445 -0.00452 -0.00516
O19 -0.00736 0.04105 -0.00824
O20 0.03938 0.01497 -0.00574
O21 -0.12107 -0.20436 -0.09272
O22 0.01223 -0.01497 0.02377
O23 -0.01987 0.00398 0.02298
O24 0.00353 0.00692 0.00598
O25 0.00069 -0.00189 0.00275
O26 -0.00014 0.00249 0.00346
O27 0.00005 0.00333 0.00134
O28 0.00129 0.00088 -0.00058
O29 0.00609 -0.00233 -0.00328
O30 -0.00055 -0.00389 -0.00170
O31 0.00057 -0.00652 0.00332
O32 -0.00424 -0.00118 0.00197
O33 0.00097 0.00139 -0.00061
O34 -0.00003 0.00997 -0.00527
O35 0.00603 0.00508 -0.00302
O36 0.01607 0.02738 0.02280
Ti1 -0.00762 0.01484 -0.00301
Ti2 0.01018 -0.02053 0.01434
Ti3 -0.02325 -0.00286 0.01785
Ti4 0.01335 0.02615 -0.00201
Ti5 -0.00368 -0.00521 -0.00455
Ti6 0.01459 0.00759 -0.00709
Ge1 0.01051 0.00363 -0.00357
Ge2 0.00841 -0.01295 0.00902
Ge3 0.01863 0.03209 0.00439
Ge4 -0.00887 -0.01393 -0.00696
Sr1 -0.00576 0.00025 -0.00277
Sr2 0.00643 0.00748 0.00325
Sr3 0.00051 -0.00387 -0.00366
Sr4 0.00575 0.01004 0.00343
Sr5 -0.00314 -0.00031 -0.00347
Sr6 0.00132 -0.00031 0.00057
Sr7 0.00341 0.00850 0.00753
Sr8 -0.00050 -0.00077 -0.00173
Sr9 0.00310 -0.00594 -0.00251
Sr10 -0.00018 0.00237 -0.00373
Sr11 0.00222 0.00412 0.00962
Sr12 -0.00659 -0.01265 0.00154
Ru1 -0.00013 0.00846 -0.00186
Ru2 -0.00873 0.00120 0.00642

O21 moved by -0.00751 -0.01298 0.00000
O1 -0.00505 0.00229 -0.00481
O2 0.00188 0.00007 -0.00149
O3 -0.00429 -0.00310 -0.00641
O4 -0.01015 0.01649 -0.01953
O5 -0.00561 0.00139 0.00259
O6 0.00330 0.00377 0.00414
O7 0.01056 -0.05529 0.00976
O8 0.00737 -0.00238 -0.00084
O9 -0.00299 -0.00616 -0.00051
O10 0.00328 -0.00375 0.00253
O11 0.01389 0.00043 -0.01516
O12 -0.00089 0.00416 0.00284
O13 -0.00723 0.00774 -0.00440
O14 -0.05274 -0.01972 0.00762
O15 -0.00639 -0.01058 -0.00164
O16 0.00209 -0.00213 0.00112
O17 -0.00020 -0.00397 0.00223
O18 0.00227 -0.00071 0.00163
O19 0.00888 -0.03809 0.00556
O20 -0.04084 -0.01409 0.00695
O21 0.12425 0.21015 0.09769
O22 -0.01455 0.01486 -0.02396
O23 0.01480 -0.00490 -0.02101
O24 -0.00493 -0.00830 -0.00793
O25 -0.00180 -0.00021 -0.00130
O26 0.00130 -0.00363 -0.00349
O27 0.00105 -0.00157 -0.00103
O28 -0.00126 -0.00324 0.00124
O29 -0.00742 0.00019 0.00313
O30 0.00231 0.00354 0.00126
O31 0.00155 0.00319 -0.00034
O32 0.00174 0.00050 -0.00046
O33 0.00084 -0.00349 -0.00178
O34 -0.00213 -0.00473 0.00178
O35 -0.00414 -0.00379 0.00336
O36 -0.01554 -0.02502 -0.02081
Ti1 0.00730 -0.01035 0.00959
Ti2 -0.01158 0.01743 -0.01571
Ti3 0.02316 -0.00147 -0.01122
Ti4 -0.00640 -0.02754 0.00360
Ti5 0.00236 0.00833 0.00322
Ti6 -0.00996 -0.00163 0.00450
Ge1 -0.00838 -0.00190 0.00208
Ge2 -0.00935 0.01434 -0.00779
Ge3 -0.02024 -0.04078 -0.01214
Ge4 0.00773 0.01232 0.00786
Sr1 0.00624 -0.00064 0.00196
Sr2 -0.00668 -0.00948 -0.00230
Sr3 -0.00068 0.00546 0.00238
Sr4 -0.00428 -0.01010 -0.00117
Sr5 0.00365 0.00071 0.00273
Sr6 -0.00096 0.00179 -0.00052
Sr7 -0.00482 -0.00635 -0.00729
Sr8 0.00218 0.00094 0.00390
Sr9 -0.00319 0.00430 0.00117
Sr10 -0.00030 -0.00046 0.00463
Sr11 -0.00407 -0.00625 -0.00852
Sr12 0.00690 0.01109 -0.00143
Ru1 0.00482 -0.00696 0.00497
Ru2 0.01330 -0.00271 -0.00313

O21 moved by -0.00503 0.00000 0.01413
O1 0.00170 -0.00131 0.00409
O2 0.00116 -0.00227 0.00231
O3 0.00300 -0.00146 0.00335
O4 0.02121 -0.00497 0.01957
O5 -0.00155 0.00104 0.00015
O6 0.00026 -0.00057 -0.00042
O7 0.00040 0.00554 -0.00952
O8 -0.00009 0.00198 -0.00150
O9 -0.00185 0.00123 -0.00055
O10 -0.00365 0.00317 -0.00165
O11 -0.01499 0.01759 0.02760
O12 -0.00498 -0.00100 0.00067
O13 -0.00317 0.00408 -0.00460
O14 -0.00376 -0.00469 -0.01045
O15 -0.00343 -0.00041 -0.00177
O16 -0.00238 0.00059 0.00044
O17 0.00039 -0.00128 -0.00013
O18 -0.00065 -0.00527 -0.00340
O19 -0.00013 0.00541 -0.01111
O20 -0.00332 -0.00682 -0.01093
O21 0.00189 -0.05443 -0.13997
O22 0.02313 -0.00637 0.02607
O23 -0.02141 0.02164 0.03648
O24 0.00245 0.00356 0.00052
O25 0.00085 -0.00297 0.00337
O26 -0.00002 0.00075 0.00287
O27 -0.00146 0.00200 0.00719
O28 -0.00067 -0.00164 0.00059
O29 0.00259 -0.00160 -0.00124
O30 -0.00297 -0.00202 -0.00006
O31 -0.00025 -0.00459 0.00891
O32 -0.00510 -0.00065 0.00583
O33 -0.00009 0.00122 0.00584
O34 -0.00222 0.00392 -0.00177
O35 0.00262 0.00054 -0.00021
O36 0.00840 0.01347 0.01099
Ti1 -0.00945 0.01296 -0.00751
Ti2 0.00139 -0.00415 0.00524
Ti3 0.00405 -0.00138 0.00572
Ti4 -0.01153 -0.00252 0.02727
Ti5 -0.00142 0.00045 -0.00561
Ti6 0.01967 0.00378 -0.01714
Ge1 0.01224 0.00146 -0.01205
Ge2 0.00203 -0.00112 0.00580
Ge3 -0.00780 0.00301 0.03245
Ge4 -0.00464 -0.00535 -0.00632
Sr1 -0.00178 -0.00052 -0.00054
Sr2 0.00308 -0.00228 0.00904
Sr3 -0.00052 -0.00274 -0.00055
Sr4 0.00122 0.00052 0.01040
Sr5 -0.00080 -0.00096 0.00010
Sr6 0.00073 0.00110 -0.00173
Sr7 0.00131 0.00842 -0.00154
Sr8 -0.00052 -0.00125 -0.00444
Sr9 0.00089 -0.00432 -0.00081
Sr10 -0.00086 0.00096 -0.00539
Sr11 0.00034 0.00560 -0.00016
Sr12 -0.00110 -0.00097 0.00224
Ru1 -0.00154 0.00633 -0.00657
Ru2 0.00308 -0.00037 0.00447

O21 moved by 0.00503 0.00000 -0.01413
O1 -0.00444 0.00281 -0.00468
O2 0.00212 -0.00068 -0.00521
O3 -0.00644 -0.00552 -0.00908
O4 -0.01915 0.00522 -0.01991
O5 0.00015 0.00107 -0.00029
O6 -0.00022 0.00293 0.00107
O7 0.00067 -0.00702 0.00984
O8 0.00129 -0.00082 0.00141
O9 0.00074 0.00089 0.00200
O10 0.00214 -0.00163 -0.00039
O11 0.00973 -0.01605 -0.02536
O12 0.00240 0.00120 -0.00111
O13 -0.00029 0.00290 -0.00113
O14 0.00727 0.00772 0.00746
O15 0.00069 -0.00114 0.00119
O16 0.00262 -0.00247 0.00124
O17 0.00143 0.00006 0.00051
O18 -0.00152 0.00011 -0.00006
O19 0.00197 -0.00360 0.00862
O20 0.00049 0.00733 0.01246
O21 0.00058 0.05838 0.14341
O22 -0.02603 0.00622 -0.02669
O23 0.01672 -0.02342 -0.03550
O24 -0.00390 -0.00502 -0.00246
O25 -0.00196 0.00087 -0.00193
O26 0.00119 -0.00191 -0.00295
O27 0.00258 -0.00014 -0.00687
O28 0.00077 -0.00077 0.00017
O29 -0.00407 -0.00051 0.00119
O30 0.00485 0.00176 -0.00031
O31 0.00237 0.00128 -0.00596
O32 0.00269 -0.00004 -0.00437
O33 0.00189 -0.00343 -0.00830
O34 0.00003 0.00126 -0.00178
O35 -0.00077 0.00069 0.00049
O36 -0.00815 -0.01153 -0.00926
Ti1 0.00930 -0.00868 0.01417
Ti2 -0.00266 0.00093 -0.00643
Ti3 -0.00429 -0.00287 0.00113
Ti4 0.01683 -0.00207 -0.02888
Ti5 0.00006 0.00266 0.00421
Ti6 -0.01541 0.00217 0.01472
Ge1 -0.00998 0.00027 0.01061
Ge2 -0.00313 0.00267 -0.00487
Ge3 0.00889 -0.00644 -0.03484
Ge4 0.00359 0.00388 0.00743
Sr1 0.00233 0.00010 -0.00017
Sr2 -0.00345 0.00031 -0.00818
Sr3 0.00039 0.00440 -0.00078
Sr4 0.00032 -0.00061 -0.00816
Sr5 0.00131 0.00137 -0.00091
Sr6 -0.00037 0.00039 0.00180
Sr7 -0.00271 -0.00629 0.00142
Sr8 0.00225 0.00145 0.00670
Sr9 -0.00104 0.00268 -0.00043
Sr10 0.00033 0.00091 0.00628
Sr11 -0.00222 -0.00776 0.00162
Sr12 0.00146 -0.00051 -0.00218
Ru1 0.00618 -0.00472 0.00971
Ru2 0.00159 -0.00123 -0.00147

Ti1 moved by 0.00751 -0.01298 0.00000
O1 0.01071 -0.02037 -0.00413
O2 0.01686 -0.02741 -0.00027
O3 0.01941 -0.01673 0.00544
O4 0.00450 -0.00681 0.00468
O5 -0.00180 0.00283 0.00636
O6 0.00755 0.01401 0.00971
O7 -0.00185 0.00612 -0.00219
O8 -0.00178 0.00497 0.00913
O9 0.00020 0.00311 0.00524
O10 0.00115 -0.00888 0.00894
O11 -0.00667 -0.00206 0.00179
O12 -0.00259 0.00358 0.00861
O13 0.00162 -0.00610 0.00527
O14 0.01178 0.01019 -0.01817
O15 0.00187 0.00373 0.00257
O16 -0.00034 0.01323 -0.00028
O17 0.01129 0.00460 -0.00201
O18 0.01123 -0.03913 -0.00806
O19 0.00614 -0.00398 0.00638
O20 -0.01291 -0.00149 0.00649
O21 -0.01285 -0.00722 -0.01843
O22 0.01707 -0.02947 0.00318
O23 -0.02451 0.01205 0.00378
O24 0.00053 0.02465 0.00263
O25 -0.00132 0.00942 -0.00113
O26 -0.02080 0.01108 0.00329
O27 -0.00904 -0.00532 -0.00185
O28 -0.00988 0.00521 -0.00125
O29 0.02927 -0.02942 -0.00836
O30 -0.00278 -0.00250 -0.00167
O31 -0.01092 0.00552 0.00013
O32 0.00589 0.00272 -0.00233
O33 0.00158 0.02462 0.00218
O34 -0.00391 0.01031 -0.00498
O35 0.01207 0.01010 -0.01706
O36 -0.01317 -0.00530 -0.01705
Ti1 -0.15764 0.24986 0.01462
Ti2 -0.01159 -0.00801 -0.00620
Ti3 -0.00966 -0.00479 -0.00047
Ti4 0.01306 0.02257 0.00309
Ti5 0.00768 -0.01403 -0.00038
Ti6 0.01093 -0.01395 -0.00113
Ge1 0.03126 0.00417 -0.02144
Ge2 -0.01672 -0.02629 -0.02046
Ge3 0.03208 -0.05327 0.04170
Ge4 0.03014 -0.05359 0.04057
Sr1 -0.01049 0.01631 -0.00037
Sr2 0.00247 -0.00179 -0.00095
Sr3 0.02290 -0.03853 -0.02131
Sr4 -0.00786 0.01737 0.00016
Sr5 -0.02383 -0.00931 0.00753
Sr6 -0.02639 -0.01215 0.01192
Sr7 0.02404 0.01864 0.01260
Sr8 0.02126 -0.03771 -0.02001
Sr9 0.00285 -0.00355 -0.00179
Sr10 0.02253 0.01573 0.01006
Sr11 -0.00045 -0.00476 0.00267
Sr12 0.00057 -0.00614 0.00239
Ru1 -0.01808 -0.02855 -0.02168
Ru2 0.02733 0.00190 -0.01775

Ti1 moved by -0.00751 0.01298 0.00000
O1 -0.01641 0.02676 -0.00034
O2 -0.01300 0.02428 -0.00296
O3 -0.02280 0.00948 -0.01121
O4 -0.00267 0.00711 -0.00509
O5 0.00039 -0.00071 -0.00643
O6 -0.00753 -0.01165 -0.00903
O7 0.00292 -0.00784 0.00244
O8 0.00293 -0.00376 -0.00920
O9 -0.00131 -0.00098 -0.00381
O10 -0.00262 0.01042 -0.01099
O11 0.00157 0.00320 0.00002
O12 0.00005 -0.00340 -0.00897
O13 -0.00503 0.01298 -0.01091
O14 -0.00847 -0.00721 0.01523
O15 -0.00460 -0.00524 -0.00316
O16 0.00051 -0.01503 0.00187
O17 -0.00937 -0.00579 0.00231
O18 -0.01291 0.03487 0.00533
O19 -0.00426 0.00609 -0.00873
O20 0.01035 0.00220 -0.00496
O21 0.01492 0.01054 0.02129
O22 -0.01672 0.02394 0.00032
O23 0.01929 -0.01315 -0.00206
O24 -0.00196 -0.02600 -0.00466
O25 0.00025 -0.01150 0.00259
O26 0.02208 -0.01225 -0.00334
O27 0.01018 0.00712 0.00218
O28 0.00986 -0.00749 0.00189
O29 -0.03174 0.02719 0.00903
O30 0.00456 0.00217 0.00122
O31 0.01300 -0.00887 0.00284
O32 -0.00838 -0.00342 0.00382
O33 0.00022 -0.02683 -0.00458
O34 0.00177 -0.00516 0.00154
O35 -0.01022 -0.00886 0.01743
O36 0.01339 0.00712 0.01871
Ti1 0.15740 -0.24539 -0.00907
Ti2 0.01033 0.00480 0.00487
Ti3 0.00938 0.00059 0.00710
Ti4 -0.00860 -0.02844 -0.00560
Ti5 -0.00914 0.01703 -0.00092
Ti6 -0.00631 0.01995 -0.00131
Ge1 -0.02902 -0.00234 0.01986
Ge2 0.01567 0.02763 0.02151
Ge3 -0.02959 0.05094 -0.04254
Ge4 -0.03146 0.05250 -0.03999
Sr1 0.01108 -0.01678 -0.00037
Sr2 -0.00293 -0.00007 0.00189
Sr3 -0.02344 0.04081 0.02048
Sr4 0.00950 -0.01744 0.00197
Sr5 0.02409 0.00964 -0.00822
Sr6 0.02698 0.01368 -0.01185
Sr7 -0.02548 -0.01664 -0.01187
Sr8 -0.01915 0.03720 0.02177
Sr9 -0.00302 0.00191 0.00047
Sr10 -0.02319 -0.01398 -0.00915
Sr11 -0.00118 0.00301 -0.00199
Sr12 -0.00023 0.00461 -0.00232
Ru1 0.02263 0.03007 0.02472
Ru2 -0.02254 -0.00362 0.02087

Ti1 moved by 0.00751 0.01298 0.00000
O1 0.01778 0.02046 0.00445
O2 0.00825 0.02402 0.00392
O3 -0.00091 -0.00032 -0.01871
O4 -0.00834 0.00914 -0.01270
O5 0.00878 -0.00353 -0.01056
O6 -0.01230 -0.02353 -0.01675
O7 0.00251 -0.00540 0.00118
O8 0.01153 -0.00926 -0.01845
O9 0.00192 0.00532 0.00377
O10 -0.00240 -0.00554 0.00917
O11 -0.00654 0.00314 0.00232
O12 0.00059 0.01125 0.01081
O13 -0.00213 0.00059 0.00406
O14 -0.00005 -0.00259 0.00688
O15 -0.00436 -0.00812 -0.00384
O16 0.00158 -0.02756 0.00379
O17 -0.02256 -0.01254 0.00309
O18 0.02531 0.04168 0.01022
O19 -0.01343 0.00916 -0.02183
O20 -0.01341 0.00296 0.00664
O21 0.00593 0.00714 0.00820
O22 0.01068 0.03134 -0.00608
O23 0.00750 -0.00585 -0.00153
O24 -0.00129 -0.01364 -0.00269
O25 0.00193 -0.01995 0.00611
O26 0.01102 -0.00554 -0.00237
O27 -0.01176 -0.00679 -0.00140
O28 -0.00806 0.00547 -0.00312
O29 0.03822 0.02639 -0.01758
O30 -0.00646 -0.00554 -0.00272
O31 -0.00864 0.00541 -0.00044
O32 -0.01903 -0.00805 0.00642
O33 0.00068 -0.01547 -0.00217
O34 0.00202 -0.00198 0.00130
O35 -0.00279 -0.00512 0.01016
O36 0.00689 0.00731 0.01006
Ti1 -0.16234 -0.24939 0.01130
Ti2 -0.00471 0.01046 0.00098
Ti3 -0.01020 0.00096 -0.00029
Ti4 0.01456 -0.02937 0.00422
Ti5 0.00916 0.01676 -0.00053
Ti6 0.01166 0.01899 -0.00204
Ge1 0.03262 -0.00186 -0.02376
Ge2 0.03191 0.05672 0.04622
Ge3 -0.01457 0.02380 -0.01889
Ge4 -0.01861 0.02695 -0.02246
Sr1 -0.00828 -0.01617 -0.00705
Sr2 0.00007 0.00361 0.00464
Sr3 -0.02688 0.01289 0.00992
Sr4 -0.00856 -0.01824 0.00090
Sr5 0.01997 0.03423 -0.01556
Sr6 0.02504 0.04467 -0.02529
Sr7 0.02505 -0.01707 0.01279
Sr8 -0.02023 0.00825 0.01070
Sr9 -0.00061 0.00443 0.00141
Sr10 0.01615 -0.01262 0.01026
Sr11 0.00279 0.00054 -0.00138
Sr12 0.00230 0.00083 -0.00109
Ru1 0.03744 0.05953 0.04743
Ru2 0.02760 -0.00336 -0.01213

Ti1 moved by -0.00751 -0.01298 0.00000
O1 -0.02072 -0.01822 -0.00541
O2 -0.00431 -0.02677 -0.00714
O3 -0.00467 -0.01027 0.01030
O4 0.01027 -0.00887 0.01243
O5 -0.01027 0.00572 0.01061
O6 0.01232 0.02588 0.01746
O7 -0.00142 0.00363 -0.00087
O8 -0.01037 0.01044 0.01835
O9 -0.00304 -0.00321 -0.00232
O10 0.00093 0.00709 -0.01117
O11 0.00145 -0.00198 -0.00051
O12 -0.00315 -0.01112 -0.01127
O13 -0.00128 0.00629 -0.00974
O14 0.00333 0.00550 -0.00977
O15 0.00159 0.00659 0.00321
O16 -0.00134 0.02563 -0.00222
O17 0.02430 0.01126 -0.00282
O18 -0.02389 -0.04062 -0.00868
O19 0.01525 -0.00706 0.01938
O20 0.01081 -0.00230 -0.00511
O21 -0.00376 -0.00382 -0.00517
O22 -0.01283 -0.03242 0.00636
O23 -0.01252 0.00467 0.00328
O24 -0.00021 0.01217 0.00067
O25 -0.00307 0.01803 -0.00467
O26 -0.00992 0.00443 0.00230
O27 0.01288 0.00865 0.00176
O28 0.00802 -0.00777 0.00377
O29 -0.04100 -0.02849 0.01838
O30 0.00832 0.00518 0.00223
O31 0.01083 -0.00878 0.00341
O32 0.01672 0.00739 -0.00495
O33 0.00118 0.01339 -0.00025
O34 -0.00419 0.00715 -0.00479
O35 0.00465 0.00639 -0.00983
O36 -0.00671 -0.00548 -0.00848
Ti1 0.16125 0.25081 -0.00805
Ti2 0.00333 -0.01367 -0.00234
Ti3 0.01011 -0.00514 0.00694
Ti4 -0.01013 0.02349 -0.00679
Ti5 -0.01031 -0.01379 -0.00078
Ti6 -0.00739 -0.01296 -0.00041
Ge1 -0.03048 0.00354 0.02228
Ge2 -0.03273 -0.05480 -0.04464
Ge3 0.01682 -0.02548 0.01750
Ge4 0.01754 -0.02853 0.02354
Sr1 0.00889 0.01590 0.00632
Sr2 -0.00057 -0.00545 -0.00372
Sr3 0.02650 -0.01123 -0.01119
Sr4 0.01020 0.01796 0.00123
Sr5 -0.01983 -0.03444 0.01527
Sr6 -0.02430 -0.04248 0.02486
Sr7 -0.02655 0.01865 -0.01209
Sr8 0.02222 -0.00812 -0.00848
Sr9 0.00047 -0.00608 -0.00270
Sr10 -0.01683 0.01469 -0.00934
Sr11 -0.00447 -0.00229 0.00203
Sr12 -0.00192 -0.00234 0.00117
Ru1 -0.03317 -0.05856 -0.04488
Ru2 -0.02285 0.00206 0.01543

Ti1 moved by -0.00503 0.00000 0.01413
O1 -0.01315 0.00053 0.02729
O2 -0.00354 -0.00244 0.02182
O3 -0.01887 -0.01484 0.01462
O4 -0.00598 0.00486 -0.01057
O5 0.00410 -0.00165 -0.01008
O6 -0.00487 -0.00769 -0.01009
O7 -0.00087 0.00203 -0.00534
O8 0.00658 -0.00386 -0.01215
O9 -0.00126 -0.00710 -0.01214
O10 0.00311 0.01320 -0.02313
O11 0.00232 0.00061 -0.00637
O12 0.00188 -0.01313 -0.02239
O13 -0.00099 0.01495 -0.02080
O14 0.00584 0.00644 -0.01316
O15 -0.00210 -0.00227 -0.00515
O16 0.00279 -0.01149 0.00680
O17 -0.00893 -0.00374 0.00696
O18 -0.00681 0.00678 0.03811
O19 -0.00555 0.00163 -0.01149
O20 0.01862 -0.00057 -0.01646
O21 -0.00541 0.00144 -0.00830
O22 -0.01173 -0.00115 0.02973
O23 -0.01238 0.00217 0.00710
O24 0.00139 0.00906 0.00489
O25 0.00153 -0.00767 0.00740
O26 -0.00961 0.00195 0.00641
O27 0.01963 0.01464 0.00831
O28 0.01433 -0.01299 0.00808
O29 -0.04619 -0.00161 0.05443
O30 0.00790 0.00644 0.00697
O31 0.01959 -0.01570 0.00889
O32 -0.00689 -0.00085 0.00747
O33 0.00260 0.00988 0.00491
O34 -0.00206 0.00400 -0.00592
O35 0.00456 0.00563 -0.01150
O36 -0.00884 -0.00280 -0.01191
Ti1 0.12873 0.00149 -0.29143
Ti2 -0.00017 0.00001 0.02898
Ti3 -0.00048 -0.00239 0.03097
Ti4 0.00386 -0.00382 0.02489
Ti5 -0.00708 0.00289 -0.03206
Ti6 -0.00324 0.00346 -0.03089
Ge1 -0.05942 0.00129 0.04194
Ge2 0.01185 0.02593 0.02038
Ge3 0.01483 -0.02540 0.01814
Ge4 0.01619 -0.02553 0.02161
Sr1 0.00769 0.00194 0.04867
Sr2 -0.00148 -0.00316 0.00484
Sr3 -0.00840 0.02583 -0.00812
Sr4 0.00509 0.00010 0.05204
Sr5 -0.00826 -0.02432 -0.00674
Sr6 -0.00930 -0.02649 -0.00874
Sr7 0.00190 0.00008 -0.02056
Sr8 -0.00520 0.02423 -0.00678
Sr9 -0.00166 -0.00039 0.00398
Sr10 0.00178 0.00195 -0.01667
Sr11 -0.00092 -0.00201 0.00524
Sr12 0.00066 0.00065 0.00513
Ru1 0.02030 0.02869 0.02397
Ru2 -0.04804 0.00029 0.03791

Ti1 moved by 0.00503 0.00000 -0.01413
O1 0.01015 0.00140 -0.02841
O2 0.01218 -0.00057 -0.02888
O3 0.01544 0.00788 -0.02055
O4 0.00784 -0.00455 0.01018
O5 -0.00553 0.00383 0.01002
O6 0.00489 0.01002 0.01077
O7 0.00196 -0.00382 0.00569
O8 -0.00544 0.00501 0.01214
O9 0.00022 0.00920 0.01359
O10 -0.00466 -0.01180 0.02125
O11 -0.00749 0.00055 0.00820
O12 -0.00449 0.01345 0.02211
O13 -0.00232 -0.00809 0.01515
O14 -0.00258 -0.00348 0.01034
O15 -0.00064 0.00077 0.00459
O16 -0.00259 0.00973 -0.00520
O17 0.01084 0.00253 -0.00666
O18 0.00510 -0.01100 -0.04077
O19 0.00737 0.00049 0.00911
O20 -0.02124 0.00130 0.01812
O21 0.00753 0.00189 0.01131
O22 0.00940 0.00034 -0.02954
O23 0.00737 -0.00335 -0.00535
O24 -0.00286 -0.01061 -0.00690
O25 -0.00266 0.00561 -0.00598
O26 0.01076 -0.00309 -0.00651
O27 -0.01864 -0.01291 -0.00800
O28 -0.01433 0.01069 -0.00746
O29 0.03625 -0.00063 -0.04880
O30 -0.00605 -0.00673 -0.00742
O31 -0.01757 0.01242 -0.00594
O32 0.00447 0.00015 -0.00602
O33 -0.00079 -0.01200 -0.00738
O34 -0.00009 0.00117 0.00244
O35 -0.00272 -0.00444 0.01187
O36 0.00910 0.00465 0.01357
Ti1 -0.12617 0.00220 0.29615
Ti2 -0.00114 -0.00302 -0.03042
Ti3 0.00026 -0.00196 -0.02442
Ti4 0.00063 -0.00211 -0.02748
Ti5 0.00579 0.00028 0.03085
Ti6 0.00768 0.00240 0.02855
Ge1 0.06245 0.00043 -0.04388
Ge2 -0.01293 -0.02450 -0.01944
Ge3 -0.01266 0.02369 -0.01970
Ge4 -0.01737 0.02417 -0.02056
Sr1 -0.00734 -0.00235 -0.05044
Sr2 0.00098 0.00130 -0.00394
Sr3 0.00824 -0.02398 0.00679
Sr4 -0.00323 -0.00031 -0.04892
Sr5 0.00878 0.02449 0.00596
Sr6 0.00968 0.02828 0.00893
Sr7 -0.00369 0.00169 0.02133
Sr8 0.00694 -0.02433 0.00913
Sr9 0.00152 -0.00122 -0.00528
Sr10 -0.00226 -0.00006 0.01756
Sr11 -0.00071 0.00024 -0.00457
Sr12 -0.00031 -0.00214 -0.00508
Ru1 -0.01579 -0.02727 -0.02088
Ru2 0.05247 -0.00193 -0.03498

Ti2 moved by 0.00751 -0.01298 0.00000
O1 0.00078 -0.00872 0.00976
O2 0.01279 0.00801 -0.01887
O3 0.00632 0.00975 0.00660
O4 -0.00029 0.01155 -0.00230
O5 0.00696 0.00407 -0.00318
O6 0.01817 -0.01474 0.00625
O7 0.01468 -0.02383 -0.00155
O8 0.01256 -0.02698 0.00340
O9 0.00430 -0.04841 -0.01631
O10 0.01521 -0.02511 -0.00078
O11 -0.02487 0.01248 0.00416
O12 -0.00038 0.02554 0.00323
O13 -0.00260 0.01545 -0.00451
O14 -0.02045 0.01310 0.00173
O15 -0.01075 -0.00708 -0.00248
O16 0.00215 -0.01073 0.01097
O17 -0.00204 -0.00313 0.00035
O18 -0.00156 0.00213 0.00702
O19 -0.01094 0.00854 -0.00277
O20 0.00307 0.00217 -0.00135
O21 0.00124 0.02675 0.00498
O22 -0.00339 0.00695 -0.00240
O23 0.00837 0.00845 -0.01681
O24 -0.01386 -0.00893 -0.01972
O25 0.00306 -0.00749 0.00520
O26 -0.00226 -0.00311 0.00006
O27 -0.01249 -0.00689 -0.01847
O28 0.00443 -0.00692 0.00589
O29 -0.00116 0.00059 0.00475
O30 0.00813 0.01220 0.00884
O31 -0.00132 0.00550 -0.00081
O32 -0.00403 0.00213 0.00907
O33 -0.00004 0.00347 0.00815
O34 -0.01248 0.00955 -0.00340
O35 0.01439 -0.02710 0.00207
O36 -0.00949 -0.00516 -0.00117
Ti1 -0.01251 -0.00507 -0.00220
Ti2 -0.12389 0.26365 0.01206
Ti3 0.00866 -0.01792 0.00426
Ti4 0.01218 -0.01922 -0.00115
Ti5 0.00586 0.02774 0.00578
Ti6 -0.00847 -0.00394 -0.00812
Ge1 0.03142 -0.05188 0.03998
Ge2 0.02823 0.00273 -0.01962
Ge3 0.03211 -0.05208 0.04056
Ge4 0.02855 0.00174 -0.01951
Sr1 -0.02638 -0.01259 0.01127
Sr2 -0.02600 -0.01137 0.00985
Sr3 -0.00903 0.01813 -0.00165
Sr4 0.02441 -0.03998 -0.02010
Sr5 0.00327 -0.00147 -0.00249
Sr6 -0.00977 0.01757 0.00031
Sr7 -0.00073 -0.00363 0.00299
Sr8 0.00083 -0.00385 0.00355
Sr9 0.02416 0.01464 0.00979
Sr10 0.00316 -0.00148 -0.00109
Sr11 0.01970 -0.03816 -0.02038
Sr12 0.02293 0.01568 0.01091
Ru1 -0.01821 -0.03065 -0.02473
Ru2 -0.01270 -0.02265 -0.01596

Ti2 moved by -0.00751 0.01298 0.00000
O1 -0.00352 0.01020 -0.01030
O2 -0.00951 -0.01095 0.01597
O3 -0.00974 -0.01669 -0.01231
O4 0.00205 -0.01124 0.00184
O5 -0.00835 -0.00195 0.00306
O6 -0.01809 0.01745 -0.00540
O7 -0.01649 0.02714 -0.00194
O8 -0.01067 0.02798 -0.00392
O9 -0.00616 0.04952 0.01678
O10 -0.01378 0.02164 0.00268
O11 0.01972 -0.01129 -0.00244
O12 -0.00213 -0.02525 -0.00366
O13 -0.00079 -0.00859 -0.00115
O14 0.02390 -0.01021 -0.00457
O15 0.00807 0.00560 0.00192
O16 -0.00194 0.00894 -0.00941
O17 0.00386 0.00188 -0.00001
O18 -0.00059 -0.00734 -0.01054
O19 0.01275 -0.00645 0.00035
O20 -0.00559 -0.00150 0.00286
O21 0.00085 -0.02357 -0.00199
O22 0.00089 -0.00722 0.00208
O23 -0.01345 -0.00964 0.01866
O24 0.01244 0.00742 0.01780
O25 -0.00417 0.00538 -0.00375
O26 0.00346 0.00196 -0.00018
O27 0.01358 0.00871 0.01875
O28 -0.00444 0.00458 -0.00527
O29 -0.00025 -0.00271 -0.00484
O30 -0.00636 -0.01260 -0.00933
O31 0.00342 -0.00879 0.00370
O32 0.00154 -0.00282 -0.00763
O33 0.00185 -0.00560 -0.01063
O34 0.01036 -0.00436 -0.00012
O35 -0.01322 0.02854 -0.00135
O36 0.00965 0.00699 0.00278
Ti1 0.01225 0.00939 0.00887
Ti2 0.12336 -0.26633 -0.01260
Ti3 -0.00906 0.01365 0.00241
Ti4 -0.00757 0.01336 -0.00132
Ti5 -0.00718 -0.02466 -0.00710
Ti6 0.01302 0.00986 0.00571
Ge1 -0.02902 0.05318 -0.04096
Ge2 -0.02931 -0.00117 0.02063
Ge3 -0.03027 0.05091 -0.04265
Ge4 -0.02968 -0.00332 0.02067
Sr1 0.02669 0.01211 -0.01203
Sr2 0.02579 0.00959 -0.00900
Sr3 0.00893 -0.01663 0.00044
Sr4 -0.02235 0.03910 0.02188
Sr5 -0.00277 0.00190 0.00171
Sr6 0.01008 -0.01602 -0.00027
Sr7 -0.00089 0.00541 -0.00231
Sr8 0.00085 0.00405 -0.00131
Sr9 -0.02413 -0.01612 -0.01106
Sr10 -0.00363 0.00335 0.00204
Sr11 -0.02176 0.03710 0.02154
Sr12 -0.02277 -0.01737 -0.01090
Ru1 0.02296 0.03222 0.02795
Ru2 0.01729 0.02127 0.01911

Ti2 moved by 0.00751 0.01298 0.00000
O1 -0.00258 -0.00576 0.00934
O2 -0.00267 -0.00666 0.00856
O3 -0.01482 -0.02796 -0.01963
O4 0.00329 -0.01944 0.00449
O5 -0.01862 -0.00636 0.00523
O6 0.00623 0.01264 -0.00890
O7 0.01500 0.02594 -0.00179
O8 0.01548 0.02753 -0.00027
O9 0.03617 0.06536 0.03013
O10 0.01576 0.02361 0.00026
O11 0.00829 -0.00445 -0.00164
O12 -0.00147 -0.01354 -0.00089
O13 0.00047 -0.01782 0.00130
O14 0.01211 -0.00374 -0.00360
O15 -0.01243 -0.00758 -0.00169
O16 -0.00109 -0.00632 0.01040
O17 -0.00185 0.00188 0.00017
O18 -0.00041 0.00542 0.00700
O19 -0.00854 0.00742 -0.00340
O20 -0.01325 -0.00498 0.00442
O21 0.00167 -0.01139 0.00044
O22 0.00015 -0.00398 0.00064
O23 -0.00671 -0.00524 0.01121
O24 0.00507 0.00585 0.00636
O25 -0.01000 0.00859 -0.01336
O26 -0.00243 0.00194 0.00022
O27 0.00635 0.00701 0.00770
O28 -0.01049 0.00697 -0.01499
O29 0.00514 -0.00454 -0.00701
O30 -0.01060 -0.02276 -0.01580
O31 0.00307 -0.00552 0.00281
O32 0.01049 -0.00583 -0.01345
O33 0.00159 0.00746 0.00760
O34 -0.01058 0.00975 -0.00455
O35 0.01008 0.02703 0.00376
O36 -0.01076 -0.00609 -0.00091
Ti1 -0.00269 0.01338 0.00406
Ti2 -0.15968 -0.28572 -0.03492
Ti3 0.00927 0.01290 0.00202
Ti4 0.00872 0.01261 -0.00167
Ti5 0.00788 -0.02583 0.00855
Ti6 -0.00402 0.01317 0.00175
Ge1 -0.01460 0.02652 -0.02087
Ge2 0.02887 -0.00064 -0.01936
Ge3 -0.01527 0.02419 -0.02169
Ge4 0.02872 -0.00153 -0.01895
Sr1 0.02436 0.04042 -0.02416
Sr2 0.02236 0.03707 -0.01927
Sr3 -0.00948 -0.01610 -0.00190
Sr4 -0.02521 0.01142 0.01179
Sr5 -0.00091 0.00380 0.00398
Sr6 -0.00801 -0.01489 -0.00418
Sr7 0.00280 0.00269 -0.00124
Sr8 0.00494 0.00104 -0.00016
Sr9 0.01888 -0.01574 0.01005
Sr10 -0.00214 0.00580 0.00372
Sr11 -0.02348 0.00851 0.01085
Sr12 0.02307 -0.01711 0.01043
Ru1 0.03864 0.06516 0.05525
Ru2 0.02982 0.04445 0.03570

Ti2 moved by -0.00751 -0.01298 0.00000
O1 -0.00016 0.00723 -0.00991
O2 0.00595 0.00369 -0.01144
O3 0.01146 0.02107 0.01391
O4 -0.00146 0.01958 -0.00494
O5 0.01704 0.00843 -0.00534
O6 -0.00368 -0.00594 0.01288
O7 -0.01416 -0.02706 0.00160
O8 -0.01367 -0.02624 -0.00030
O9 -0.04210 -0.07151 -0.03563
O10 -0.01699 -0.02289 -0.00183
O11 -0.01328 0.00555 0.00339
O12 -0.00110 0.01367 0.00047
O13 -0.00387 0.02471 -0.00692
O14 -0.00884 0.00670 0.00074
O15 0.00961 0.00606 0.00112
O16 0.00131 0.00449 -0.00875
O17 0.00365 -0.00312 0.00018
O18 -0.00173 -0.01061 -0.01054
O19 0.01039 -0.00530 0.00097
O20 0.01082 0.00569 -0.00286
O21 0.00048 0.01467 0.00254
O22 -0.00268 0.00375 -0.00101
O23 0.00165 0.00409 -0.00939
O24 -0.00658 -0.00736 -0.00842
O25 0.00878 -0.01068 0.01467
O26 0.00362 -0.00309 -0.00034
O27 -0.00522 -0.00519 -0.00733
O28 0.01049 -0.00926 0.01564
O29 -0.00659 0.00242 0.00694
O30 0.01233 0.02229 0.01530
O31 -0.00094 0.00220 0.00013
O32 -0.01289 0.00505 0.01477
O33 0.00023 -0.00956 -0.01000
O34 0.00834 -0.00453 0.00103
O35 -0.00904 -0.02602 -0.00304
O36 0.01091 0.00787 0.00252
Ti1 0.00251 -0.00909 0.00262
Ti2 0.16067 0.28658 0.03747
Ti3 -0.00930 -0.01714 0.00464
Ti4 -0.00436 -0.01841 -0.00080
Ti5 -0.00914 0.02887 -0.00980
Ti6 0.00838 -0.00722 -0.00417
Ge1 0.01676 -0.02470 0.01936
Ge2 -0.02985 0.00203 0.02029
Ge3 0.01733 -0.02593 0.02010
Ge4 -0.02973 0.00007 0.01998
Sr1 -0.02423 -0.04153 0.02386
Sr2 -0.02242 -0.03817 0.01966
Sr3 0.00935 0.01779 0.00066
Sr4 0.02710 -0.01169 -0.00957
Sr5 0.00146 -0.00338 -0.00475
Sr6 0.00828 0.01622 0.00421
Sr7 -0.00445 -0.00092 0.00190
Sr8 -0.00322 -0.00084 0.00241
Sr9 -0.01881 0.01389 -0.01128
Sr10 0.00165 -0.00391 -0.00279
Sr11 0.02150 -0.01018 -0.01015
Sr12 -0.02287 0.01577 -0.01039
Ru1 -0.03367 -0.06300 -0.05147
Ru2 -0.02503 -0.04597 -0.03286

Ti2 moved by -0.00503 0.00000 0.01413
O1 0.00189 0.01279 -0.02210
O2 0.00541 0.00333 -0.01346
O3 -0.00697 -0.01285 -0.01341
O4 0.00349 -0.00723 0.00682
O5 -0.00694 0.00024 0.00693
O6 -0.01326 -0.00575 0.02089
O7 -0.01163 0.00051 0.02764
O8 0.00018 0.00001 0.02181
O9 -0.00044 0.02105 0.04916
O10 -0.01125 -0.00069 0.02883
O11 -0.01205 0.00362 0.00693
O12 0.00075 0.01087 0.00616
O13 0.00067 -0.00464 0.00282
O14 -0.00793 0.00445 0.00468
O15 0.01696 0.01288 0.00798
O16 0.00359 0.01102 -0.02132
O17 0.00331 -0.00077 -0.00546
O18 0.00060 -0.01659 -0.02351
O19 0.01949 -0.01330 0.00664
O20 -0.00421 0.00065 0.00644
O21 0.00352 0.01240 0.00747
O22 -0.00272 0.00244 -0.00559
O23 0.00089 0.00423 -0.01103
O24 -0.00900 -0.00274 -0.01193
O25 -0.00723 0.00228 -0.00808
O26 0.00286 -0.00068 -0.00550
O27 -0.00775 -0.00127 -0.01073
O28 -0.00699 0.00153 -0.00905
O29 0.00378 -0.00316 -0.00888
O30 -0.00387 -0.00927 -0.01157
O31 -0.00021 0.00067 -0.00362
O32 0.00535 -0.00385 -0.01119
O33 0.00357 -0.01508 -0.02402
O34 0.01695 -0.01149 0.00640
O35 -0.00698 0.00088 0.02817
O36 0.01836 0.01408 0.00864
Ti1 0.00126 0.00462 0.03338
Ti2 0.07252 -0.02039 -0.27716
Ti3 -0.00581 -0.00173 -0.02789
Ti4 -0.00464 -0.00156 -0.03151
Ti5 0.00902 0.00046 0.02002
Ti6 0.00232 0.00638 0.03001
Ge1 0.01641 -0.02448 0.01933
Ge2 -0.05737 0.00244 0.04192
Ge3 0.01649 -0.02541 0.01947
Ge4 -0.05853 -0.00008 0.04195
Sr1 -0.00819 -0.02620 -0.00927
Sr2 -0.00873 -0.02713 -0.00642
Sr3 0.00483 0.00104 0.04979
Sr4 -0.00786 0.02488 -0.00636
Sr5 -0.00138 -0.00029 0.00507
Sr6 0.00593 0.00217 0.04872
Sr7 -0.00039 0.00043 0.00486
Sr8 0.00141 -0.00053 0.00570
Sr9 0.00206 0.00053 -0.01920
Sr10 -0.00205 0.00086 0.00548
Sr11 -0.00749 0.02320 -0.00766
Sr12 0.00394 -0.00066 -0.01845
Ru1 0.01952 0.03074 0.02574
Ru2 0.01450 0.02014 0.01845

Ti2 moved by 0.00503 0.00000 -0.01413
O1 -0.00455 -0.01117 0.02141
O2 -0.00212 -0.00622 0.01057
O3 0.00357 0.00595 0.00773
O4 -0.00167 0.00754 -0.00724
O5 0.00550 0.00188 -0.00703
O6 0.01336 0.00833 -0.01987
O7 0.01249 -0.00178 -0.02787
O8 0.00629 0.00119 -0.02589
O9 -0.00134 -0.02009 -0.04849
O10 0.01002 0.00168 -0.03022
O11 0.00703 -0.00248 -0.00515
O12 -0.00328 -0.01069 -0.00654
O13 -0.00410 0.01152 -0.00852
O14 0.01117 -0.00148 -0.00754
O15 -0.01977 -0.01441 -0.00854
O16 -0.00346 -0.01293 0.02299
O17 -0.00155 -0.00048 0.00579
O18 -0.00282 0.01148 0.02004
O19 -0.01773 0.01544 -0.00905
O20 0.00173 0.00004 -0.00495
O21 -0.00139 -0.00904 -0.00451
O22 0.00019 -0.00264 0.00519
O23 -0.00594 -0.00543 0.01278
O24 0.00753 0.00122 0.00988
O25 0.00610 -0.00442 0.00953
O26 -0.00161 -0.00048 0.00538
O27 0.00882 0.00307 0.01104
O28 0.00698 -0.00384 0.00965
O29 -0.00514 0.00110 0.00875
O30 0.00564 0.00883 0.01101
O31 0.00232 -0.00399 0.00657
O32 -0.00786 0.00310 0.01267
O33 -0.00168 0.01283 0.02147
O34 -0.01902 0.01662 -0.00990
O35 0.00362 0.00040 -0.02382
O36 -0.01806 -0.01219 -0.00700
Ti1 -0.00149 -0.00053 -0.02664
Ti2 -0.07319 0.01825 0.27613
Ti3 0.00560 -0.00241 0.03450
Ti4 0.00908 -0.00447 0.02901
Ti5 -0.01031 0.00266 -0.02129
Ti6 0.00217 -0.00023 -0.03241
Ge1 -0.01416 0.02610 -0.02083
Ge2 0.05697 -0.00096 -0.04118
Ge3 -0.01437 0.02370 -0.02088
Ge4 0.05666 -0.00141 -0.04047
Sr1 0.00871 0.02547 0.00839
Sr2 0.00825 0.02554 0.00738
Sr3 -0.00518 0.00058 -0.05196
Sr4 0.00953 -0.02532 0.00866
Sr5 0.00192 0.00074 -0.00583
Sr6 -0.00539 -0.00069 -0.04770
Sr7 -0.00123 0.00132 -0.00417
Sr8 0.00026 0.00075 -0.00346
Sr9 -0.00229 -0.00217 0.01797
Sr10 0.00154 0.00099 -0.00455
Sr11 0.00580 -0.02467 0.00825
Sr12 -0.00345 -0.00085 0.01843
Ru1 -0.01478 -0.02910 -0.02264
Ru2 -0.00997 -0.02176 -0.01512

Ti4 moved by 0.00751 -0.01298 0.00000
O1 0.00511 -0.00627 0.00864
O2 -0.00227 -0.00403 -0.00043
O3 -0.01225 -0.01103 -0.01694
O4 0.03377 -0.05749 0.02498
O5 -0.01335 0.00718 0.00380
O6 0.00237 0.02312 0.00589
O7 0.00036 0.01196 -0.00083
O8 -0.02282 0.01330 0.00358
O9 -0.00464 -0.00223 -0.00147
O10 -0.01278 0.00838 -0.00207
O11 0.00517 -0.02600 0.00735
O12 -0.01101 -0.00646 -0.00209
O13 -0.01213 0.01060 -0.00536
O14 0.01130 0.00652 -0.00397
O15 0.00037 0.02577 0.00295
O16 -0.00294 0.00563 -0.00175
O17 0.01347 0.00875 -0.01918
O18 -0.01541 -0.01177 -0.02264
O19 0.01280 -0.01935 -0.00502
O20 0.03142 -0.02832 -0.01013
O21 0.01518 -0.02806 -0.00102
O22 0.00332 -0.00575 0.00622
O23 -0.00438 0.00293 0.00873
O24 0.00144 0.00302 0.00003
O25 -0.01183 0.02154 -0.01435
O26 -0.00338 0.00408 0.01076
O27 -0.00045 0.00675 0.01058
O28 0.00246 -0.00893 0.00687
O29 -0.01214 -0.00346 0.00553
O30 0.00136 0.00104 0.00375
O31 0.00268 -0.01245 0.01213
O32 0.00448 0.00228 -0.00541
O33 0.00359 0.00297 0.00127
O34 -0.00086 0.01632 -0.00281
O35 0.01124 0.00609 -0.00148
O36 0.02056 -0.01784 0.00720
Ti1 0.01226 0.02850 0.00939
Ti2 0.00814 -0.01844 -0.00248
Ti3 0.00817 -0.01877 0.00386
Ti4 -0.17161 0.26817 -0.02318
Ti5 -0.00626 -0.00829 0.00041
Ti6 -0.00547 0.00074 -0.00475
Ge1 0.03231 0.00316 -0.02333
Ge2 0.03057 -0.05327 0.04542
Ge3 -0.01302 -0.02437 -0.01746
Ge4 -0.01744 -0.02714 -0.02219
Sr1 0.02087 0.01560 0.00865
Sr2 0.02098 -0.03759 -0.01921
Sr3 0.00251 -0.00049 -0.00117
Sr4 0.02637 0.01783 0.01356
Sr5 0.00005 -0.00463 0.00343
Sr6 -0.00015 -0.00409 0.00256
Sr7 -0.00990 0.01786 0.00066
Sr8 0.00437 -0.00174 -0.00075
Sr9 0.02455 -0.04292 -0.02494
Sr10 -0.01031 0.01817 -0.00272
Sr11 -0.02577 -0.01146 0.01006
Sr12 -0.02586 -0.01300 0.01120
Ru1 0.02850 -0.04370 0.03433
Ru2 0.02629 0.00104 -0.01475

Ti4 moved by -0.00751 0.01298 0.00000
O1 -0.00783 0.00779 -0.00921
O2 0.00561 0.00110 -0.00248
O3 0.00881 0.00414 0.01120
O4 -0.02775 0.05077 -0.01966
O5 0.01189 -0.00506 -0.00396
O6 -0.00236 -0.02077 -0.00530
O7 0.00078 -0.01378 0.00118
O8 0.02416 -0.01221 -0.00362
O9 0.00357 0.00436 0.00294
O10 0.01139 -0.00688 0.00005
O11 -0.01059 0.02732 -0.00534
O12 0.00845 0.00666 0.00168
O13 0.00875 -0.00371 -0.00032
O14 -0.00806 -0.00362 0.00112
O15 -0.00314 -0.02746 -0.00349
O16 0.00319 -0.00753 0.00345
O17 -0.01166 -0.01004 0.01960
O18 0.01330 0.00659 0.01924
O19 -0.01388 0.02651 -0.00126
O20 -0.03288 0.02899 0.01093
O21 -0.01330 0.03063 0.00351
O22 -0.00589 0.00556 -0.00665
O23 -0.00067 -0.00412 -0.00695
O24 -0.00290 -0.00452 -0.00201
O25 0.01080 -0.02378 0.01585
O26 0.00457 -0.00525 -0.01091
O27 0.00155 -0.00496 -0.01031
O28 -0.00245 0.00659 -0.00622
O29 0.01080 0.00133 -0.00569
O30 0.00043 -0.00139 -0.00418
O31 -0.00056 0.00910 -0.00914
O32 -0.00698 -0.00296 0.00687
O33 -0.00178 -0.00513 -0.00374
O34 -0.00133 -0.01121 -0.00071
O35 -0.00938 -0.00482 0.00179
O36 -0.02030 0.02015 -0.00534
Ti1 -0.01252 -0.02432 -0.00271
Ti2 -0.00963 0.01529 0.00116
Ti3 -0.00830 0.01468 0.00283
Ti4 0.17439 -0.27219 0.01942
Ti5 0.00498 0.01143 -0.00173
Ti6 0.00990 0.00527 0.00228
Ge1 -0.03028 -0.00153 0.02202
Ge2 -0.03197 0.05538 -0.04504
Ge3 0.01515 0.02269 0.01594
Ge4 0.01649 0.02570 0.02339
Sr1 -0.02015 -0.01590 -0.00940
Sr2 -0.02108 0.03508 0.01968
Sr3 -0.00270 0.00210 -0.00014
Sr4 -0.02490 -0.01827 -0.01140
Sr5 0.00050 0.00508 -0.00422
Sr6 0.00050 0.00558 -0.00249
Sr7 0.00831 -0.01621 0.00009
Sr8 -0.00268 0.00195 0.00301
Sr9 -0.02516 0.04210 0.02419
Sr10 0.00978 -0.01623 0.00366
Sr11 0.02389 0.00960 -0.00935
Sr12 0.02650 0.01159 -0.01120
Ru1 -0.02382 0.04522 -0.03089
Ru2 -0.02162 -0.00251 0.01790

Ti4 moved by 0.00751 0.01298 0.00000
O1 -0.01463 0.00786 -0.01811
O2 -0.00241 0.00115 -0.00025
O3 0.00330 0.00336 0.00364
O4 0.01069 0.03807 -0.00839
O5 0.00338 -0.00077 -0.00234
O6 -0.00055 -0.01059 -0.00156
O7 0.00161 -0.02576 0.00364
O8 0.01152 -0.00472 -0.00246
O9 -0.00716 -0.00348 -0.00122
O10 -0.00990 0.00695 -0.00295
O11 0.00791 0.02651 0.00420
O12 -0.01303 -0.00741 -0.00210
O13 -0.00919 0.00898 -0.00523
O14 -0.02061 -0.01031 0.00192
O15 -0.00192 -0.01455 -0.00147
O16 0.00332 -0.00543 0.00318
O17 -0.00178 -0.00521 0.01019
O18 0.00406 0.00272 0.00568
O19 0.01499 0.02791 -0.00230
O20 0.02672 0.02871 -0.00835
O21 0.01442 0.02324 -0.00283
O22 -0.01491 0.00875 -0.01941
O23 0.00708 -0.00938 -0.01529
O24 -0.00328 -0.00773 -0.00303
O25 0.00662 -0.01362 0.00997
O26 0.01192 -0.00965 -0.01752
O27 0.00252 0.01067 0.01028
O28 0.00043 -0.00520 0.00814
O29 -0.01252 0.00115 0.00592
O30 0.00426 0.00606 0.00408
O31 -0.00052 -0.00508 0.00950
O32 -0.00112 -0.00181 0.00467
O33 -0.00180 -0.00845 -0.00429
O34 -0.00045 -0.02263 0.00218
O35 -0.02033 -0.01059 0.00370
O36 0.01028 0.02083 -0.00458
Ti1 0.01067 -0.02341 0.00727
Ti2 0.00695 0.01332 -0.00029
Ti3 0.00972 0.01414 0.00348
Ti4 -0.13429 -0.25135 0.02552
Ti5 -0.01202 0.00877 -0.00770
Ti6 -0.00693 0.00614 -0.00411
Ge1 0.03013 -0.00142 -0.02047
Ge2 -0.01734 0.02716 -0.02035
Ge3 0.03145 0.05057 0.03896
Ge4 0.03031 0.05019 0.04023
Sr1 0.02143 -0.01568 0.00994
Sr2 -0.02490 0.00975 0.00986
Sr3 0.00082 0.00620 0.00186
Sr4 0.02522 -0.01708 0.01282
Sr5 0.00240 0.00159 -0.00265
Sr6 0.00278 0.00341 -0.00148
Sr7 -0.00971 -0.01684 -0.00088
Sr8 0.00130 0.00435 0.00380
Sr9 -0.02695 0.01126 0.01091
Sr10 -0.00985 -0.01694 -0.00156
Sr11 0.02114 0.03749 -0.02030
Sr12 0.02345 0.03858 -0.02086
Ru1 -0.01242 0.02218 -0.01727
Ru2 0.02774 -0.00293 -0.01404

Ti4 moved by -0.00751 -0.01298 0.00000
O1 0.01184 -0.00635 0.01744
O2 0.00575 -0.00411 -0.00266
O3 -0.00671 -0.01030 -0.00932
O4 -0.00840 -0.03858 0.00864
O5 -0.00477 0.00286 0.00222
O6 0.00055 0.01290 0.00220
O7 -0.00055 0.02411 -0.00328
O8 -0.01038 0.00591 0.00238
O9 0.00602 0.00562 0.00271
O10 0.00838 -0.00542 0.00093
O11 -0.01353 -0.02555 -0.00208
O12 0.01052 0.00757 0.00167
O13 0.00583 -0.00209 -0.00045
O14 0.02404 0.01331 -0.00475
O15 -0.00077 0.01302 0.00092
O16 -0.00310 0.00358 -0.00153
O17 0.00361 0.00398 -0.00983
O18 -0.00625 -0.00790 -0.00922
O19 -0.01338 -0.02519 -0.00055
O20 -0.02817 -0.02795 0.00921
O21 -0.01509 -0.02484 0.00208
O22 0.01242 -0.00894 0.01910
O23 -0.01215 0.00824 0.01712
O24 0.00184 0.00628 0.00110
O25 -0.00771 0.01146 -0.00849
O26 -0.01073 0.00845 0.01734
O27 -0.00141 -0.00884 -0.00991
O28 -0.00042 0.00289 -0.00748
O29 0.01120 -0.00324 -0.00607
O30 -0.00246 -0.00639 -0.00453
O31 0.00263 0.00172 -0.00655
O32 -0.00139 0.00112 -0.00320
O33 0.00359 0.00628 0.00178
O34 -0.00169 0.02765 -0.00573
O35 0.02204 0.01181 -0.00340
O36 -0.00744 -0.01463 0.00947
Ti1 -0.01091 0.02765 -0.00055
Ti2 -0.00812 -0.01655 -0.00103
Ti3 -0.01011 -0.01827 0.00320
Ti4 0.13811 0.24642 -0.02739
Ti5 0.01062 -0.00569 0.00635
Ti6 0.01147 -0.00013 0.00166
Ge1 -0.02800 0.00322 0.01908
Ge2 0.01621 -0.02569 0.02131
Ge3 -0.02957 -0.05286 -0.04102
Ge4 -0.03102 -0.05115 -0.03859
Sr1 -0.02071 0.01508 -0.01068
Sr2 0.02466 -0.01169 -0.00897
Sr3 -0.00097 -0.00460 -0.00315
Sr4 -0.02374 0.01709 -0.01064
Sr5 -0.00189 -0.00115 0.00185
Sr6 -0.00239 -0.00192 0.00156
Sr7 0.00812 0.01870 0.00161
Sr8 0.00036 -0.00413 -0.00156
Sr9 0.02651 -0.01283 -0.01217
Sr10 0.00931 0.01871 0.00243
Sr11 -0.02317 -0.03995 0.02147
Sr12 -0.02267 -0.03938 0.02043
Ru1 0.01722 -0.02048 0.02039
Ru2 -0.02311 0.00114 0.01706

Ti4 moved by -0.00503 0.00000 0.01413
O1 -0.01003 0.00429 -0.01295
O2 0.00667 -0.00154 -0.00908
O3 -0.00959 -0.00816 -0.01408
O4 -0.00332 -0.01049 0.03815
O5 -0.00326 0.00020 0.00562
O6 0.00195 0.00880 0.00594
O7 0.00321 -0.01149 0.00658
O8 -0.00983 0.00326 0.00681
O9 0.00634 0.00793 0.00828
O10 0.01803 -0.01300 0.00682
O11 -0.00617 0.00095 0.02397
O12 0.01731 0.01437 0.00797
O13 0.01242 -0.00823 0.00475
O14 -0.00780 -0.00203 0.00513
O15 0.00099 0.00903 0.00568
O16 -0.00069 0.00084 -0.00325
O17 0.00660 0.00465 -0.01276
O18 -0.00735 -0.00306 -0.01155
O19 -0.00758 -0.00032 0.02803
O20 -0.03180 0.00010 0.04608
O21 -0.00970 0.00066 0.03049
O22 -0.00776 0.00055 -0.01033
O23 0.00210 -0.00500 -0.01002
O24 -0.00205 -0.00301 -0.00647
O25 -0.00534 0.00829 -0.01069
O26 0.00429 -0.00500 -0.01214
O27 0.00400 -0.01135 -0.02227
O28 -0.00095 0.01243 -0.01912
O29 0.01864 -0.00134 -0.01753
O30 0.00083 -0.00703 -0.01201
O31 0.00431 0.01130 -0.01958
O32 0.00204 0.00207 -0.00658
O33 0.00014 -0.00235 -0.00537
O34 0.00160 -0.00837 0.00452
O35 -0.00869 -0.00205 0.00609
O36 -0.01372 -0.00315 0.02599
Ti1 0.00138 0.00245 0.02950
Ti2 -0.00648 -0.00115 -0.03057
Ti3 -0.00687 -0.00149 -0.02687
Ti4 0.10923 0.01621 -0.28945
Ti5 0.00128 -0.00285 0.03125
Ti6 0.00187 0.00228 0.02376
Ge1 -0.05836 -0.00032 0.04162
Ge2 0.01248 -0.02364 0.01900
Ge3 0.01362 0.02389 0.01815
Ge4 0.01439 0.02265 0.02131
Sr1 0.00429 -0.00072 -0.01767
Sr2 -0.00740 0.02279 -0.00699
Sr3 -0.00051 -0.00079 0.00348
Sr4 0.00379 -0.00087 -0.01977
Sr5 -0.00019 0.00191 0.00529
Sr6 -0.00125 0.00010 0.00519
Sr7 0.00330 0.00135 0.04979
Sr8 0.00071 0.00074 0.00555
Sr9 -0.00866 0.02632 -0.00918
Sr10 0.00626 0.00107 0.05309
Sr11 -0.00955 -0.02639 -0.00718
Sr12 -0.00859 -0.02557 -0.00786
Ru1 0.01485 -0.01936 0.02102
Ru2 -0.04546 -0.00140 0.03634

Ti4 moved by 0.00503 0.00000 -0.01413
O1 0.00725 -0.00278 0.01235
O2 -0.00327 -0.00140 0.00617
O3 0.00617 0.00125 0.00841
O4 0.00556 0.01004 -0.03793
O5 0.00183 0.00191 -0.00571
O6 -0.00192 -0.00650 -0.00527
O7 -0.00212 0.00966 -0.00625
O8 0.01097 -0.00208 -0.00689
O9 -0.00750 -0.00587 -0.00684
O10 -0.01939 0.01446 -0.00883
O11 -0.00380 0.00018 -0.01834
O12 -0.01975 -0.01413 -0.00838
O13 -0.01585 0.01515 -0.01043
O14 0.01106 0.00496 -0.00799
O15 -0.00373 -0.01051 -0.00627
O16 0.00091 -0.00269 0.00487
O17 -0.00474 -0.00594 0.01307
O18 0.00521 -0.00212 0.00803
O19 0.00921 0.00294 -0.03099
O20 0.03713 0.00054 -0.05018
O21 0.01167 0.00213 -0.02816
O22 0.00525 -0.00075 0.00993
O23 -0.00714 0.00386 0.01175
O24 0.00058 0.00150 0.00446
O25 0.00424 -0.01048 0.01221
O26 -0.00310 0.00377 0.01200
O27 -0.00282 0.01304 0.02249
O28 0.00084 -0.01475 0.01980
O29 -0.01997 -0.00081 0.01731
O30 0.00091 0.00673 0.01160
O31 -0.00213 -0.01454 0.02246
O32 -0.00457 -0.00271 0.00806
O33 0.00166 0.00021 0.00292
O34 -0.00377 0.01355 -0.00801
O35 0.01055 0.00331 -0.00576
O36 0.01412 0.00529 -0.02392
Ti1 -0.00164 0.00178 -0.02280
Ti2 0.00516 -0.00188 0.02922
Ti3 0.00665 -0.00282 0.03350
Ti4 -0.10812 -0.02150 0.28861
Ti5 -0.00262 0.00614 -0.03251
Ti6 0.00261 0.00355 -0.02620
Ge1 0.05973 0.00204 -0.04266
Ge2 -0.01358 0.02517 -0.01790
Ge3 -0.01148 -0.02567 -0.01960
Ge4 -0.01531 -0.02401 -0.02024
Sr1 -0.00381 0.00029 0.01697
Sr2 0.00694 -0.02494 0.00796
Sr3 0.00036 0.00241 -0.00475
Sr4 -0.00198 0.00068 0.02193
Sr5 0.00074 -0.00150 -0.00606
Sr6 0.00160 0.00141 -0.00513
Sr7 -0.00513 0.00041 -0.05007
Sr8 0.00095 -0.00055 -0.00331
Sr9 0.00847 -0.02764 0.00779
Sr10 -0.00655 0.00076 -0.05117
Sr11 0.00791 0.02435 0.00777
Sr12 0.00897 0.02438 0.00798
Ru1 -0.00996 0.02086 -0.01806
Ru2 0.05049 -0.00015 -0.03312

Ge1 moved by 0.00751 -0.01298 0.00000
O1 -0.00821 0.00457 -0.00098
O2 0.02439 -0.02871 -0.00596
O3 -0.00788 -0.00823 -0.00439
O4 -0.00639 0.00498 -0.00232
O5 0.00704 0.00343 -0.00151
O6 0.00243 0.01818 0.00432
O7 -0.00603 0.01409 -0.00887
O8 0.01008 0.00686 -0.01196
O9 -0.01037 -0.00642 -0.01354
O10 0.01665 -0.02906 0.00086
O11 0.02243 -0.02619 -0.00568
O12 0.01275 -0.02928 -0.00252
O13 0.00256 -0.00238 0.00350
O14 -0.00266 0.00408 0.00632
O15 0.00255 0.00504 0.00370
O16 -0.00608 0.01264 -0.00786
O17 -0.00290 0.00203 0.00746
O18 -0.00115 0.00084 0.00413
O19 0.00283 -0.00573 0.00571
O20 -0.00902 -0.00104 0.00546
O21 0.00068 0.00456 0.00670
O22 0.00075 -0.00755 0.00690
O23 0.00655 0.00553 -0.01143
O24 0.00301 0.00506 0.00269
O25 -0.00033 0.00693 -0.00061
O26 0.00886 0.00264 -0.00303
O27 0.01508 -0.02847 -0.00203
O28 0.00438 -0.00688 0.00649
O29 -0.00930 -0.00287 0.00510
O30 -0.00900 -0.00746 -0.01421
O31 0.02324 -0.04073 0.01142
O32 -0.01590 0.00694 0.00379
O33 0.00231 0.01630 0.00215
O34 -0.00162 0.01105 -0.00252
O35 -0.01445 0.00840 0.00393
O36 -0.00700 -0.00424 -0.00177
Ti1 0.03030 0.00551 -0.01862
Ti2 0.02982 -0.05381 0.04144
Ti3 -0.01626 -0.02703 -0.01767
Ti4 0.03234 -0.00127 -0.02079
Ti5 -0.01608 -0.02300 -0.02051
Ti6 0.03485 -0.04764 0.03992
Ge1 -0.17524 0.28761 0.00266
Ge2 -0.00569 -0.00509 -0.00047
Ge3 -0.00348 -0.00642 -0.00133
Ge4 0.00429 -0.00930 0.00057
Sr1 0.01823 0.01220 0.00795
Sr2 -0.00090 -0.00446 0.00282
Sr3 -0.00060 -0.00312 0.00218
Sr4 -0.00663 0.01286 -0.00079
Sr5 0.00347 -0.00062 -0.00140
Sr6 0.01754 -0.02977 -0.01663
Sr7 -0.00818 0.01390 -0.00069
Sr8 -0.01941 -0.00925 0.00971
Sr9 -0.01967 -0.00957 0.00762
Sr10 0.01794 0.01365 0.00899
Sr11 0.01701 -0.03170 -0.01721
Sr12 0.00359 -0.00179 -0.00113
Ru1 0.00430 -0.00685 0.00128
Ru2 0.00811 0.01607 0.00255

Ge1 moved by -0.00751 0.01298 0.00000
O1 0.00547 -0.00301 0.00035
O2 -0.02231 0.02554 0.00401
O3 0.00441 0.00123 -0.00137
O4 0.00820 -0.00472 0.00193
O5 -0.00852 -0.00132 0.00144
O6 -0.00238 -0.01587 -0.00357
O7 0.00707 -0.01576 0.00915
O8 -0.00889 -0.00575 0.01193
O9 0.00929 0.00846 0.01503
O10 -0.02168 0.03683 -0.00812
O11 -0.02638 0.02760 0.00656
O12 -0.01597 0.02860 0.00126
O13 -0.00601 0.00936 -0.00920
O14 0.00599 -0.00113 -0.00920
O15 -0.00533 -0.00660 -0.00431
O16 0.00635 -0.01460 0.00953
O17 0.00470 -0.00328 -0.00713
O18 -0.00099 -0.00598 -0.00763
O19 -0.00104 0.00788 -0.00815
O20 0.00661 0.00173 -0.00401
O21 0.00142 -0.00127 -0.00375
O22 -0.00327 0.00733 -0.00730
O23 -0.01162 -0.00664 0.01315
O24 -0.00445 -0.00651 -0.00466
O25 -0.00082 -0.00901 0.00200
O26 -0.00763 -0.00379 0.00290
O27 -0.01331 0.03108 0.00318
O28 -0.00434 0.00448 -0.00581
O29 0.00780 0.00075 -0.00518
O30 0.01078 0.00720 0.01372
O31 -0.01762 0.03099 -0.00304
O32 0.01342 -0.00760 -0.00240
O33 -0.00051 -0.01841 -0.00467
O34 -0.00049 -0.00589 -0.00093
O35 0.01630 -0.00718 -0.00353
O36 0.00724 0.00612 0.00343
Ti1 -0.03044 -0.00126 0.02533
Ti2 -0.03126 0.05089 -0.04301
Ti3 0.01608 0.02281 0.02434
Ti4 -0.02797 -0.00464 0.01834
Ti5 0.01474 0.02609 0.01918
Ti6 -0.03032 0.05339 -0.04215
Ge1 0.17760 -0.28569 -0.00431
Ge2 0.00466 0.00660 0.00152
Ge3 0.00562 0.00466 -0.00013
Ge4 -0.00541 0.00778 0.00049
Sr1 -0.01785 -0.01277 -0.00878
Sr2 0.00042 0.00259 -0.00190
Sr3 0.00044 0.00475 -0.00346
Sr4 0.00835 -0.01311 0.00309
Sr5 -0.00293 0.00104 0.00065
Sr6 -0.01753 0.03187 0.01709
Sr7 0.00651 -0.01209 0.00131
Sr8 0.02091 0.00940 -0.00741
Sr9 0.01971 0.00799 -0.00897
Sr10 -0.01829 -0.01164 -0.00801
Sr11 -0.01830 0.02933 0.01749
Sr12 -0.00325 0.00030 0.00117
Ru1 0.00043 0.00846 0.00187
Ru2 -0.00344 -0.01763 0.00058

Ge1 moved by 0.00751 0.01298 0.00000
O1 -0.00886 0.00629 -0.00332
O2 0.02417 0.02597 -0.00557
O3 -0.00875 -0.00835 -0.00488
O4 -0.00496 0.00423 -0.00081
O5 -0.01540 -0.00551 0.00244
O6 -0.00112 -0.00781 -0.00159
O7 0.00446 -0.00749 0.00387
O8 -0.00337 -0.00247 0.00734
O9 0.00437 0.00614 0.00725
O10 0.01298 0.03120 -0.00371
O11 0.02420 0.02768 -0.00627
O12 0.01536 0.02753 0.00132
O13 -0.01137 0.01182 -0.01616
O14 0.01094 -0.00433 -0.01396
O15 -0.00806 -0.01440 -0.00986
O16 0.00393 -0.00712 0.00473
O17 0.01023 -0.00650 -0.01227
O18 0.00084 0.00429 0.00541
O19 0.00069 -0.00216 0.00444
O20 -0.00999 0.00196 0.00570
O21 0.00309 0.00871 0.00865
O22 -0.00185 -0.00327 0.00510
O23 -0.00693 -0.00339 0.00876
O24 -0.00730 -0.01456 -0.01051
O25 0.00079 -0.01745 0.00360
O26 -0.01500 -0.00768 0.00333
O27 0.02100 0.03577 0.00783
O28 -0.01010 0.00737 -0.01352
O29 -0.00992 0.00023 0.00459
O30 0.00594 0.00527 0.00648
O31 0.01398 0.03018 -0.00233
O32 0.00515 -0.00363 -0.00024
O33 0.00041 -0.00934 -0.00179
O34 0.00089 -0.01516 0.00228
O35 0.00938 -0.00311 -0.00298
O36 -0.00668 -0.00299 0.00030
Ti1 0.03126 -0.00043 -0.01750
Ti2 -0.01666 0.02420 -0.02148
Ti3 0.03116 0.04959 0.04421
Ti4 0.03240 -0.00596 -0.02295
Ti5 0.02970 0.05368 0.04100
Ti6 -0.01394 0.02772 -0.02307
Ge1 -0.17297 -0.28427 0.00874
Ge2 -0.00558 0.00667 -0.00058
Ge3 -0.00372 0.00482 -0.00186
Ge4 0.00398 0.00777 0.00037
Sr1 0.01800 -0.01249 0.00822
Sr2 0.00275 -0.00042 -0.00079
Sr3 0.00303 0.00168 -0.00202
Sr4 -0.00640 -0.01302 -0.00059
Sr5 -0.00075 0.00385 0.00211
Sr6 -0.01961 0.00987 0.00840
Sr7 -0.00777 -0.01210 -0.00142
Sr8 0.01862 0.03043 -0.01575
Sr9 0.01798 0.03061 -0.01806
Sr10 0.01772 -0.01161 0.00958
Sr11 -0.02041 0.00764 0.00909
Sr12 -0.00058 0.00308 0.00250
Ru1 0.00757 0.01021 0.00197
Ru2 0.01106 -0.01939 0.00612

Ge1 moved by -0.00751 -0.01298 0.00000
O1 0.00608 -0.00475 0.00270
O2 -0.02208 -0.02871 0.00363
O3 0.00531 0.00135 -0.00088
O4 0.00680 -0.00395 0.00042
O5 0.01399 0.00765 -0.00247
O6 0.00120 0.01020 0.00232
O7 -0.00339 0.00577 -0.00357
O8 0.00458 0.00363 -0.00743
O9 -0.00548 -0.00407 -0.00580
O10 -0.01519 -0.02869 0.00079
O11 -0.02796 -0.02674 0.00702
O12 -0.02125 -0.03319 -0.00688
O13 0.00797 -0.00483 0.01051
O14 -0.00763 0.00733 0.01114
O15 0.00526 0.01278 0.00922
O16 -0.00368 0.00521 -0.00308
O17 -0.00840 0.00521 0.01253
O18 -0.00297 -0.00945 -0.00891
O19 0.00111 0.00433 -0.00689
O20 0.00759 -0.00127 -0.00425
O21 -0.00099 -0.00539 -0.00570
O22 -0.00067 0.00302 -0.00550
O23 0.00182 0.00224 -0.00699
O24 0.00588 0.01316 0.00857
O25 -0.00192 0.01532 -0.00224
O26 0.01615 0.00649 -0.00350
O27 -0.01640 -0.02805 -0.00226
O28 0.01011 -0.00979 0.01414
O29 0.00841 -0.00235 -0.00467
O30 -0.00413 -0.00555 -0.00693
O31 -0.01105 -0.03460 0.00632
O32 -0.00757 0.00294 0.00169
O33 0.00135 0.00719 -0.00070
O34 -0.00304 0.02037 -0.00570
O35 -0.00759 0.00436 0.00334
O36 0.00688 0.00488 0.00137
Ti1 -0.03139 0.00472 0.02419
Ti2 0.01535 -0.02740 0.02014
Ti3 -0.03146 -0.05407 -0.03778
Ti4 -0.02802 0.00000 0.02049
Ti5 -0.03090 -0.05034 -0.04209
Ti6 0.01837 -0.02173 0.02062
Ge1 0.17480 0.28607 -0.01032
Ge2 0.00450 -0.00515 0.00165
Ge3 0.00592 -0.00657 0.00037
Ge4 -0.00497 -0.00930 0.00068
Sr1 -0.01761 0.01221 -0.00904
Sr2 -0.00325 -0.00145 0.00170
Sr3 -0.00317 -0.00004 0.00075
Sr4 0.00811 0.01286 0.00289
Sr5 0.00127 -0.00342 -0.00287
Sr6 0.01978 -0.00833 -0.00828
Sr7 0.00611 0.01382 0.00204
Sr8 -0.01727 -0.03083 0.01838
Sr9 -0.01777 -0.03163 0.01636
Sr10 -0.01807 0.01334 -0.00861
Sr11 0.01895 -0.00945 -0.00847
Sr12 0.00095 -0.00457 -0.00244
Ru1 -0.00294 -0.00862 0.00117
Ru2 -0.00639 0.01783 -0.00299

Ge1 moved by -0.00503 0.00000 0.01413
O1 0.01035 -0.00715 0.00636
O2 -0.02774 -0.00132 0.04075
O3 0.01084 0.00767 0.00502
O4 0.01404 -0.01009 0.00552
O5 -0.01107 -0.00020 0.00552
O6 0.00290 0.01015 0.00677
O7 -0.00196 0.00324 -0.00605
O8 0.00285 0.00310 -0.00807
O9 -0.00645 -0.00223 -0.00719
O10 -0.00993 -0.00184 0.03081
O11 -0.02895 0.00054 0.04153
O12 -0.01047 0.00197 0.03173
O13 -0.00737 0.00733 -0.01168
O14 0.00379 -0.00069 -0.00998
O15 -0.00463 -0.00485 -0.00743
O16 -0.00255 0.00267 -0.00581
O17 0.00311 -0.00311 -0.00822
O18 0.00043 -0.01057 -0.01677
O19 0.00243 0.00859 -0.01572
O20 0.01393 0.00037 -0.01227
O21 0.00280 -0.00609 -0.01317
O22 0.00049 0.00823 -0.01461
O23 -0.00065 0.00161 -0.00720
O24 -0.00351 -0.00477 -0.00781
O25 0.00240 -0.01025 0.00638
O26 -0.00486 -0.00220 0.00517
O27 -0.00772 0.00476 0.03357
O28 -0.00545 0.00259 -0.00823
O29 0.01545 -0.00025 -0.01252
O30 -0.00527 -0.00357 -0.00822
O31 -0.00623 -0.00805 0.03573
O32 -0.00944 0.00185 0.00547
O33 0.00165 0.00428 0.00323
O34 -0.00032 -0.00297 0.00295
O35 -0.00456 0.00240 0.00572
O36 0.01123 0.00849 0.00701
Ti1 -0.06198 0.00057 0.04604
Ti2 0.01363 -0.02568 0.01907
Ti3 0.01735 0.02169 0.02360
Ti4 -0.05782 -0.00096 0.04046
Ti5 0.01384 0.02638 0.01917
Ti6 0.01862 -0.01923 0.01900
Ge1 0.13079 0.00368 -0.32795
Ge2 0.00107 0.00136 0.01979
Ge3 0.00261 -0.00068 0.01833
Ge4 -0.00343 -0.00032 -0.02006
Sr1 0.00211 -0.00013 -0.01527
Sr2 -0.00097 -0.00056 0.00495
Sr3 -0.00099 0.00116 0.00442
Sr4 0.00525 -0.00005 0.04158
Sr5 -0.00017 -0.00006 0.00383
Sr6 -0.00618 0.02007 -0.00675
Sr7 0.00378 0.00071 0.04086
Sr8 -0.00611 -0.01914 -0.00556
Sr9 -0.00625 -0.02080 -0.00731
Sr10 0.00174 0.00058 -0.01506
Sr11 -0.00770 0.01843 -0.00656
Sr12 -0.00040 -0.00112 0.00497
Ru1 -0.00157 -0.00299 -0.01927
Ru2 0.00319 -0.00256 0.01937

Ge1 moved by 0.00503 0.00000 -0.01413
O1 -0.01304 0.00866 -0.00698
O2 0.02326 -0.00163 -0.03855
O3 -0.01422 -0.01461 -0.01077
O4 -0.01227 0.01039 -0.00590
O5 0.00963 0.00232 -0.00559
O6 -0.00283 -0.00774 -0.00604
O7 0.00302 -0.00495 0.00634
O8 -0.00163 -0.00199 0.00797
O9 0.00535 0.00430 0.00861
O10 0.00783 0.00438 -0.03346
O11 0.03195 0.00073 -0.04507
O12 0.00722 -0.00291 -0.03294
O13 0.00393 -0.00035 0.00595
O14 -0.00045 0.00368 0.00709
O15 0.00185 0.00327 0.00679
O16 0.00280 -0.00459 0.00748
O17 -0.00131 0.00182 0.00856
O18 -0.00251 0.00539 0.01326
O19 -0.00069 -0.00646 0.01328
O20 -0.01632 0.00032 0.01367
O21 -0.00075 0.00943 0.01613
O22 -0.00295 -0.00842 0.01420
O23 -0.00446 -0.00273 0.00900
O24 0.00207 0.00333 0.00585
O25 -0.00353 0.00819 -0.00498
O26 0.00606 0.00103 -0.00530
O27 0.00954 -0.00186 -0.03248
O28 0.00549 -0.00499 0.00893
O29 -0.01696 -0.00187 0.01250
O30 0.00708 0.00329 0.00780
O31 0.00904 0.00358 -0.03206
O32 0.00698 -0.00253 -0.00402
O33 0.00015 -0.00645 -0.00570
O34 -0.00183 0.00812 -0.00642
O35 0.00637 -0.00116 -0.00536
O36 -0.01107 -0.00664 -0.00534
Ti1 0.06151 0.00370 -0.03921
Ti2 -0.01495 0.02250 -0.02039
Ti3 -0.01754 -0.02594 -0.01689
Ti4 0.06248 -0.00498 -0.04303
Ti5 -0.01517 -0.02327 -0.02052
Ti6 -0.01419 0.02521 -0.02149
Ge1 -0.12897 -0.00190 0.32668
Ge2 -0.00213 0.00022 -0.01873
Ge3 -0.00044 -0.00114 -0.01981
Ge4 0.00238 -0.00113 0.02112
Sr1 -0.00150 -0.00029 0.01449
Sr2 0.00049 -0.00132 -0.00404
Sr3 0.00083 0.00048 -0.00570
Sr4 -0.00368 -0.00015 -0.04015
Sr5 0.00069 0.00047 -0.00459
Sr6 0.00651 -0.01838 0.00676
Sr7 -0.00530 0.00104 -0.03938
Sr8 0.00777 0.01914 0.00773
Sr9 0.00613 0.01936 0.00608
Sr10 -0.00232 0.00129 0.01599
Sr11 0.00608 -0.02039 0.00730
Sr12 0.00077 -0.00037 -0.00491
Ru1 0.00624 0.00452 0.02239
Ru2 0.00148 0.00098 -0.01624

Ge2 moved by 0.00751 -0.01298 0.00000
O1 0.00144 -0.00415 0.00474
O2 -0.00293 0.00148 0.00673
O3 0.00287 0.00398 0.00242
O4 -0.00592 0.01321 -0.00855
O5 -0.00241 0.00388 0.00538
O6 0.00105 0.00637 0.00766
O7 -0.00616 0.00339 -0.00048
O8 0.01959 -0.02689 -0.00150
O9 -0.00653 -0.00317 0.00003
O10 0.00156 -0.00635 0.00661
O11 0.00699 0.00672 -0.01127
O12 0.00275 0.00722 0.00360
O13 -0.00294 0.01267 -0.00514
O14 0.01047 0.00529 -0.00513
O15 0.01202 -0.03288 -0.00328
O16 0.02341 -0.04118 0.01278
O17 0.02230 -0.02828 -0.00379
O18 0.01299 -0.03099 -0.00259
O19 0.02680 -0.04516 0.01544
O20 -0.01577 0.00746 0.00374
O21 0.00287 0.01941 0.00520
O22 -0.00176 0.00870 -0.00104
O23 -0.01791 0.00684 0.00456
O24 -0.00850 -0.00672 -0.00443
O25 -0.00113 -0.00581 0.00603
O26 -0.00692 -0.00331 0.00309
O27 0.00023 0.00434 0.00553
O28 -0.00725 0.00416 -0.00224
O29 0.00590 0.00234 -0.00094
O30 0.00213 0.01640 0.00255
O31 -0.00524 0.01269 -0.00721
O32 0.00623 0.00559 -0.01096
O33 -0.00750 -0.00629 -0.01179
O34 0.00193 -0.00214 0.00308
O35 -0.00603 -0.00220 0.00400
O36 -0.00805 -0.00425 -0.00958
Ti1 -0.01692 -0.02518 -0.01924
Ti2 0.02790 0.00024 -0.02246
Ti3 -0.01561 -0.02843 -0.01609
Ti4 0.03363 -0.05733 0.03940
Ti5 0.02998 0.00321 -0.01975
Ti6 0.02999 -0.04929 0.03790
Ge1 -0.00410 -0.00498 -0.00225
Ge2 -0.17660 0.30770 -0.01612
Ge3 0.00571 -0.00931 -0.00026
Ge4 0.00704 0.01576 0.00195
Sr1 0.00404 -0.00107 -0.00165
Sr2 0.01807 -0.03257 -0.01685
Sr3 0.01808 0.01359 0.00812
Sr4 -0.01904 -0.00898 0.00975
Sr5 -0.02013 -0.00928 0.00813
Sr6 -0.00756 0.01409 -0.00102
Sr7 0.01675 -0.02957 -0.01640
Sr8 0.00454 -0.00079 -0.00060
Sr9 -0.00748 0.01274 -0.00194
Sr10 -0.00129 -0.00321 0.00349
Sr11 -0.00219 -0.00506 0.00324
Sr12 0.01852 0.01223 0.00880
Ru1 -0.00175 -0.00642 -0.00138
Ru2 0.00780 -0.01047 0.00193

Ge2 moved by -0.00751 0.01298 0.00000
O1 -0.00419 0.00569 -0.00531
O2 0.00626 -0.00443 -0.00961
O3 -0.00635 -0.01101 -0.00818
O4 0.00781 -0.01303 0.00818
O5 0.00093 -0.00176 -0.00549
O6 -0.00098 -0.00396 -0.00697
O7 0.00727 -0.00513 0.00076
O8 -0.01960 0.02790 0.00231
O9 0.00539 0.00523 0.00138
O10 -0.00301 0.00785 -0.00861
O11 -0.01207 -0.00552 0.01299
O12 -0.00525 -0.00694 -0.00396
O13 -0.00055 -0.00570 -0.00062
O14 -0.00713 -0.00234 0.00222
O15 -0.01402 0.03227 0.00357
O16 -0.02715 0.04587 -0.01701
O17 -0.01915 0.02717 0.00315
O18 -0.01585 0.02485 -0.00181
O19 -0.02136 0.04075 -0.01208
O20 0.01327 -0.00674 -0.00233
O21 -0.00075 -0.01605 -0.00232
O22 -0.00074 -0.00893 0.00069
O23 0.01286 -0.00802 -0.00271
O24 0.00705 0.00524 0.00246
O25 0.00001 0.00371 -0.00458
O26 0.00818 0.00215 -0.00323
O27 0.00085 -0.00258 -0.00520
O28 0.00729 -0.00657 0.00297
O29 -0.00737 -0.00445 0.00086
O30 -0.00030 -0.01674 -0.00290
O31 0.00731 -0.01590 0.01011
O32 -0.00866 -0.00632 0.01249
O33 0.00934 0.00412 0.00940
O34 -0.00409 0.00728 -0.00658
O35 0.00778 0.00345 -0.00362
O36 0.00823 0.00613 0.01115
Ti1 0.01675 0.02949 0.02591
Ti2 -0.02917 -0.00339 0.02112
Ti3 0.01541 0.02410 0.02278
Ti4 -0.02910 0.05121 -0.04162
Ti5 -0.03137 -0.00005 0.01842
Ti6 -0.02564 0.05535 -0.04055
Ge1 0.00624 0.00669 0.00078
Ge2 0.17571 -0.30610 0.01732
Ge3 -0.00361 0.00754 -0.00122
Ge4 -0.00810 -0.01725 -0.00089
Sr1 -0.00350 0.00064 0.00090
Sr2 -0.01894 0.03133 0.01816
Sr3 -0.01837 -0.01209 -0.00947
Sr4 0.02055 0.00872 -0.00746
Sr5 0.02085 0.00975 -0.00895
Sr6 0.00794 -0.01264 0.00115
Sr7 -0.01806 0.03075 0.01669
Sr8 -0.00285 0.00100 0.00282
Sr9 0.00731 -0.01433 0.00059
Sr10 0.00080 0.00508 -0.00258
Sr11 0.00054 0.00330 -0.00255
Sr12 -0.01802 -0.01358 -0.00867
Ru1 0.00643 0.00802 0.00452
Ru2 -0.00309 0.00893 0.00119

Ge2 moved by 0.00751 0.01298 0.00000
O1 -0.00983 0.00634 -0.01126
O2 0.01151 -0.00770 -0.01412
O3 -0.00816 -0.01676 -0.01156
O4 0.00541 -0.00688 0.00479
O5 0.00909 -0.00529 -0.01314
O6 0.00123 0.00704 0.00614
O7 -0.00680 0.00509 -0.00290
O8 0.01982 0.02816 -0.00273
O9 -0.00805 -0.00436 -0.00203
O10 -0.00085 -0.00237 0.00427
O11 -0.00684 -0.00227 0.00865
O12 -0.00755 -0.01548 -0.00920
O13 0.00062 -0.01363 0.00113
O14 -0.01402 -0.00652 0.00274
O15 0.02181 0.04009 0.01059
O16 0.01085 0.03398 -0.00617
O17 0.02004 0.02635 -0.00242
O18 0.01310 0.02271 -0.00296
O19 0.01215 0.03616 -0.00784
O20 0.00608 -0.00217 -0.00084
O21 0.00075 -0.00668 0.00098
O22 0.00049 -0.01864 0.00395
O23 0.00588 -0.00396 -0.00239
O24 -0.00742 -0.00457 -0.00159
O25 0.00006 -0.00600 0.00824
O26 -0.00608 0.00258 0.00301
O27 0.00275 0.00821 0.00748
O28 -0.00624 0.00368 -0.00129
O29 -0.01655 -0.00862 0.00359
O30 0.00103 -0.00827 -0.00158
O31 0.00474 -0.00782 0.00483
O32 -0.00331 -0.00247 0.00645
O33 0.00362 0.00360 0.00323
O34 -0.00970 0.00807 -0.01308
O35 -0.00565 0.00376 0.00311
O36 0.00288 0.00590 0.00555
Ti1 0.03279 0.05739 0.04467
Ti2 0.02897 -0.00304 -0.01896
Ti3 0.02820 0.05249 0.04525
Ti4 -0.01467 0.02354 -0.02273
Ti5 0.02698 -0.00013 -0.02204
Ti6 -0.01188 0.02770 -0.01980
Ge1 -0.00396 0.00677 -0.00117
Ge2 -0.16057 -0.29684 0.00691
Ge3 0.00578 0.00776 -0.00099
Ge4 0.00726 -0.01737 0.00309
Sr1 -0.00060 0.00379 0.00213
Sr2 -0.02008 0.00855 0.00886
Sr3 0.01677 -0.01226 0.00784
Sr4 0.01764 0.02979 -0.01572
Sr5 0.01885 0.03254 -0.01780
Sr6 -0.00693 -0.01273 -0.00129
Sr7 -0.02025 0.00974 0.00863
Sr8 -0.00015 0.00427 0.00420
Sr9 -0.00738 -0.01421 -0.00258
Sr10 0.00328 0.00214 -0.00073
Sr11 0.00290 0.00033 -0.00113
Sr12 0.01833 -0.01401 0.00864
Ru1 -0.00297 0.00561 0.00169
Ru2 0.00482 0.00692 0.00133

Ge2 moved by -0.00751 -0.01298 0.00000
O1 0.00713 -0.00481 0.01074
O2 -0.00821 0.00480 0.01131
O3 0.00467 0.00971 0.00579
O4 -0.00355 0.00712 -0.00518
O5 -0.01055 0.00735 0.01298
O6 -0.00117 -0.00466 -0.00547
O7 0.00787 -0.00685 0.00319
O8 -0.01981 -0.02682 0.00354
O9 0.00694 0.00641 0.00342
O10 -0.00061 0.00385 -0.00627
O11 0.00174 0.00343 -0.00688
O12 0.00507 0.01582 0.00885
O13 -0.00406 0.02052 -0.00690
O14 0.01730 0.00945 -0.00569
O15 -0.02076 -0.03513 -0.00564
O16 -0.01139 -0.03503 0.00695
O17 -0.01710 -0.02777 0.00194
O18 -0.01851 -0.03375 -0.00554
O19 -0.00947 -0.03502 0.00644
O20 -0.00850 0.00286 0.00228
O21 0.00133 0.00999 0.00193
O22 -0.00303 0.01847 -0.00428
O23 -0.01100 0.00281 0.00420
O24 0.00594 0.00312 -0.00037
O25 -0.00119 0.00393 -0.00679
O26 0.00735 -0.00374 -0.00315
O27 -0.00167 -0.00644 -0.00715
O28 0.00631 -0.00610 0.00203
O29 0.01514 0.00652 -0.00361
O30 0.00083 0.00798 0.00120
O31 -0.00265 0.00456 -0.00191
O32 0.00089 0.00178 -0.00497
O33 -0.00182 -0.00577 -0.00567
O34 0.00751 -0.00294 0.00953
O35 0.00740 -0.00251 -0.00274
O36 -0.00266 -0.00403 -0.00393
Ti1 -0.03313 -0.05340 -0.03829
Ti2 -0.03023 -0.00008 0.01763
Ti3 -0.02827 -0.05656 -0.03834
Ti4 0.01908 -0.02942 0.02027
Ti5 -0.02838 0.00326 0.02071
Ti6 0.01635 -0.02184 0.01734
Ge1 0.00615 -0.00506 -0.00032
Ge2 0.15894 0.29799 -0.00659
Ge3 -0.00355 -0.00954 -0.00048
Ge4 -0.00832 0.01589 -0.00204
Sr1 0.00112 -0.00420 -0.00289
Sr2 0.01939 -0.01038 -0.00789
Sr3 -0.01705 0.01403 -0.00918
Sr4 -0.01628 -0.03058 0.01834
Sr5 -0.01795 -0.03149 0.01663
Sr6 0.00731 0.01426 0.00143
Sr7 0.01878 -0.00803 -0.00800
Sr8 0.00185 -0.00408 -0.00198
Sr9 0.00721 0.01254 0.00122
Sr10 -0.00379 -0.00027 0.00163
Sr11 -0.00453 -0.00209 0.00183
Sr12 -0.01783 0.01238 -0.00851
Ru1 0.00764 -0.00402 0.00143
Ru2 -0.00021 -0.00844 0.00178

Ge2 moved by -0.00503 0.00000 0.01413
O1 -0.00578 0.00225 -0.00873
O2 0.00395 -0.00403 -0.01009
O3 -0.00614 -0.01069 -0.01111
O4 -0.00411 0.00752 -0.00761
O5 0.00390 -0.00235 -0.00728
O6 -0.00084 -0.01009 -0.01580
O7 0.01174 -0.00957 0.00633
O8 -0.02174 0.00011 0.03752
O9 0.01261 0.01152 0.00658
O10 0.00042 0.00854 -0.01626
O11 -0.00074 0.00322 -0.00741
O12 -0.00344 -0.00397 -0.00624
O13 0.00130 -0.00517 0.00379
O14 -0.00367 -0.00053 0.00420
O15 -0.00782 0.00495 0.03412
O16 -0.00518 -0.00923 0.03779
O17 -0.01392 -0.00041 0.03336
O18 -0.01048 -0.00179 0.02753
O19 -0.00463 -0.00804 0.03561
O20 -0.01094 0.00189 0.00654
O21 0.00156 0.00707 0.00606
O22 -0.00046 -0.00588 0.00427
O23 -0.00744 0.00122 0.00622
O24 0.01068 0.00747 0.00576
O25 -0.00048 0.00939 -0.01479
O26 0.01150 -0.00093 -0.01086
O27 0.00187 -0.00739 -0.01448
O28 0.01266 -0.01283 0.00844
O29 -0.00931 -0.00375 0.00434
O30 0.00415 0.00906 0.00534
O31 -0.00101 0.00204 -0.00469
O32 0.00379 0.00202 -0.00745
O33 -0.00259 -0.00203 -0.00888
O34 -0.00479 0.00385 -0.00950
O35 0.01153 0.00033 -0.01153
O36 -0.00411 -0.00010 -0.00717
Ti1 0.01750 0.02891 0.02512
Ti2 -0.05784 -0.00151 0.04100
Ti3 0.01190 0.02282 0.02272
Ti4 0.02032 -0.02960 0.01901
Ti5 -0.05728 0.00125 0.04078
Ti6 0.01328 -0.02169 0.01821
Ge1 0.00252 0.00073 0.01847
Ge2 0.10288 0.01046 -0.32064
Ge3 -0.00215 -0.00081 -0.02145
Ge4 -0.00191 -0.00133 0.01797
Sr1 -0.00043 -0.00105 0.00410
Sr2 -0.00647 0.01874 -0.00629
Sr3 0.00256 0.00145 -0.01610
Sr4 -0.00573 -0.01952 -0.00560
Sr5 -0.00630 -0.01962 -0.00679
Sr6 0.00466 0.00102 0.03925
Sr7 -0.00736 0.01957 -0.00648
Sr8 0.00039 -0.00057 0.00623
Sr9 0.00408 -0.00092 0.04047
Sr10 -0.00083 0.00160 0.00485
Sr11 -0.00093 -0.00043 0.00532
Sr12 0.00202 -0.00081 -0.01549
Ru1 0.00511 0.00450 0.02056
Ru2 -0.00204 0.00317 -0.01921

Ge2 moved by 0.00503 0.00000 -0.01413
O1 0.00305 -0.00072 0.00814
O2 -0.00060 0.00113 0.00720
O3 0.00264 0.00365 0.00533
O4 0.00597 -0.00729 0.00724
O5 -0.00538 0.00443 0.00718
O6 0.00095 0.01243 0.01645
O7 -0.01058 0.00778 -0.00605
O8 0.01556 0.00108 -0.03267
O9 -0.01367 -0.00943 -0.00520
O10 -0.00181 -0.00701 0.01425
O11 -0.00437 -0.00201 0.00920
O12 0.00093 0.00426 0.00589
O13 -0.00476 0.01216 -0.00955
O14 0.00699 0.00348 -0.00712
O15 0.00577 -0.00541 -0.03407
O16 0.00459 0.00854 -0.03686
O17 0.02311 -0.00096 -0.03790
O18 0.00767 -0.00447 -0.03177
O19 0.00724 0.00892 -0.03729
O20 0.00848 -0.00120 -0.00509
O21 0.00055 -0.00378 -0.00313
O22 -0.00206 0.00564 -0.00463
O23 0.00235 -0.00238 -0.00441
O24 -0.01221 -0.00898 -0.00773
O25 -0.00072 -0.01149 0.01623
O26 -0.01022 -0.00023 0.01067
O27 -0.00085 0.00920 0.01481
O28 -0.01268 0.01047 -0.00771
O29 0.00787 0.00163 -0.00442
O30 -0.00232 -0.00933 -0.00573
O31 0.00310 -0.00529 0.00760
O32 -0.00621 -0.00275 0.00892
O33 0.00441 -0.00013 0.00643
O34 0.00262 0.00130 0.00601
O35 -0.00979 0.00092 0.01196
O36 0.00431 0.00197 0.00880
Ti1 -0.01769 -0.02460 -0.01840
Ti2 0.05626 -0.00162 -0.04219
Ti3 -0.01210 -0.02714 -0.01606
Ti4 -0.01589 0.02370 -0.02151
Ti5 0.05623 0.00188 -0.04225
Ti6 -0.00883 0.02757 -0.02064
Ge1 -0.00036 0.00091 -0.01994
Ge2 -0.10397 -0.00872 0.32166
Ge3 0.00431 -0.00088 0.01997
Ge4 0.00086 -0.00016 -0.01691
Sr1 0.00095 0.00062 -0.00485
Sr2 0.00595 -0.02042 0.00714
Sr3 -0.00262 0.00018 0.01479
Sr4 0.00739 0.01913 0.00777
Sr5 0.00686 0.02025 0.00609
Sr6 -0.00444 0.00046 -0.03997
Sr7 0.00574 -0.01800 0.00722
Sr8 0.00132 0.00078 -0.00401
Sr9 -0.00409 -0.00072 -0.04095
Sr10 0.00035 0.00027 -0.00394
Sr11 -0.00074 -0.00133 -0.00464
Sr12 -0.00175 -0.00067 0.01557
Ru1 -0.00043 -0.00284 -0.01741
Ru2 0.00672 -0.00477 0.02235

Sr1 moved by 0.00751 -0.01298 0.00000
O1 0.00314 -0.00672 0.00855
O2 0.00623 -0.00847 -0.00592
O3 0.00219 -0.00893 -0.00410
O4 0.00364 -0.00868 0.00162
O5 0.00290 0.00576 0.00022
O6 0.00598 0.00660 0.00254
O7 0.00080 0.00236 -0.00242
O8 0.00400 0.00159 -0.00129
O9 0.00284 -0.00437 -0.00338
O10 0.00474 -0.00840 0.00143
O11 -0.00897 -0.00252 0.00237
O12 -0.00726 -0.00040 0.00023
O13 0.00281 -0.00373 0.00800
O14 -0.00358 0.00375 0.00249
O15 -0.00050 0.00507 0.00361
O16 0.00064 0.00034 0.00112
O17 0.00055 0.00029 0.00027
O18 -0.00002 -0.00412 -0.00156
O19 -0.00153 0.00217 -0.00366
O20 0.00139 -0.00527 -0.00424
O21 -0.00140 -0.00085 -0.00021
O22 -0.00116 -0.00151 -0.00042
O23 -0.00200 0.00011 -0.00026
O24 -0.00125 0.00074 -0.00126
O25 -0.00013 0.00084 0.00016
O26 -0.00325 0.00238 0.00274
O27 -0.00045 0.00028 0.00046
O28 0.00073 -0.00324 0.00108
O29 -0.00065 -0.00410 0.00171
O30 0.00155 -0.00102 0.00035
O31 -0.00177 -0.00083 -0.00117
O32 0.00278 0.00066 -0.00102
O33 0.00051 0.00409 0.00155
O34 -0.00784 0.01459 -0.00522
O35 0.00737 0.00653 -0.00204
O36 -0.00878 -0.00105 -0.00134
Ti1 -0.01020 0.01904 0.00165
Ti2 -0.02641 -0.01361 0.00933
Ti3 0.01954 -0.03702 -0.01690
Ti4 0.02270 0.01262 0.00862
Ti5 0.00189 0.00014 -0.00110
Ti6 0.00018 -0.00082 -0.00063
Ge1 0.01889 0.01333 0.00653
Ge2 -0.00180 -0.00303 0.00047
Ge3 0.00461 -0.00187 0.00003
Ge4 0.01771 -0.03249 -0.01453
Sr1 -0.04357 0.07991 -0.00101
Sr2 -0.00581 -0.00314 -0.00369
Sr3 0.00020 -0.00043 -0.00131
Sr4 0.00593 0.00407 -0.00332
Sr5 0.00039 -0.00081 -0.00118
Sr6 -0.00552 -0.00227 -0.00493
Sr7 -0.00016 0.00148 0.00244
Sr8 0.00544 -0.00845 0.01034
Sr9 0.00209 -0.00557 -0.00059
Sr10 0.00498 0.00486 -0.00463
Sr11 0.00235 -0.00494 0.00000
Sr12 0.00547 -0.00992 0.00936
Ru1 -0.01730 -0.00928 0.00707
Ru2 -0.00585 0.01426 -0.00310

Sr1 moved by -0.00751 0.01298 0.00000
O1 -0.00608 0.00856 -0.00885
O2 -0.00282 0.00546 0.00314
O3 -0.00567 0.00181 -0.00154
O4 -0.00192 0.00899 -0.00208
O5 -0.00416 -0.00437 -0.00036
O6 -0.00594 -0.00420 -0.00185
O7 0.00027 -0.00412 0.00274
O8 -0.00280 -0.00041 0.00118
O9 -0.00395 0.00658 0.00475
O10 -0.00616 0.00996 -0.00345
O11 0.00387 0.00367 -0.00057
O12 0.00529 0.00009 -0.00068
O13 -0.00609 0.01043 -0.01386
O14 0.00686 -0.00081 -0.00533
O15 -0.00222 -0.00656 -0.00416
O16 -0.00042 -0.00218 0.00051
O17 0.00128 -0.00152 0.00007
O18 -0.00213 -0.00103 -0.00192
O19 0.00335 0.00000 0.00122
O20 -0.00396 0.00602 0.00565
O21 0.00350 0.00416 0.00315
O22 -0.00137 0.00127 0.00005
O23 -0.00307 -0.00128 0.00203
O24 -0.00022 -0.00224 -0.00073
O25 -0.00097 -0.00295 0.00129
O26 0.00447 -0.00354 -0.00288
O27 0.00158 0.00152 -0.00012
O28 -0.00069 0.00086 -0.00039
O29 -0.00080 0.00198 -0.00181
O30 0.00026 0.00069 -0.00080
O31 0.00387 -0.00251 0.00409
O32 -0.00523 -0.00135 0.00248
O33 0.00129 -0.00626 -0.00404
O34 0.00569 -0.00944 0.00173
O35 -0.00567 -0.00444 0.00240
O36 0.00841 0.00339 0.00300
Ti1 0.01005 -0.01481 0.00481
Ti2 0.02531 0.01031 -0.01076
Ti3 -0.01938 0.03217 0.02316
Ti4 -0.01824 -0.01883 -0.01117
Ti5 -0.00324 0.00298 -0.00023
Ti6 0.00429 0.00678 -0.00180
Ge1 -0.01672 -0.01137 -0.00791
Ge2 0.00072 0.00450 0.00057
Ge3 -0.00242 0.00016 -0.00152
Ge4 -0.01909 0.03153 0.01601
Sr1 0.04406 -0.08043 0.00016
Sr2 0.00528 0.00131 0.00460
Sr3 -0.00035 0.00204 0.00004
Sr4 -0.00425 -0.00421 0.00554
Sr5 0.00014 0.00124 0.00040
Sr6 0.00591 0.00371 0.00500
Sr7 -0.00150 0.00029 -0.00176
Sr8 -0.00369 0.00857 -0.00794
Sr9 -0.00229 0.00392 -0.00070
Sr10 -0.00546 -0.00304 0.00556
Sr11 -0.00396 0.00320 0.00067
Sr12 -0.00516 0.00853 -0.00947
Ru1 0.02185 0.01101 -0.00385
Ru2 0.01049 -0.01575 0.00646

Sr1 moved by 0.00751 0.01298 0.00000
O1 0.00250 0.00782 -0.00443
O2 0.00533 0.00532 -0.00577
O3 0.00098 0.00079 0.00018
O4 -0.00529 0.00205 -0.00203
O5 0.00472 -0.00245 -0.00187
O6 -0.00788 -0.01222 -0.00430
O7 0.00122 -0.00767 0.00414
O8 -0.00549 -0.00238 0.00365
O9 0.00190 0.00512 0.00876
O10 -0.00733 0.00180 -0.00111
O11 -0.00915 0.00357 0.00248
O12 0.00378 0.00927 0.00212
O13 0.00128 0.00963 -0.00801
O14 0.00477 0.00085 -0.00279
O15 -0.00138 -0.00358 -0.00260
O16 -0.00042 -0.00278 0.00070
O17 0.00054 -0.00124 -0.00036
O18 -0.00128 -0.00169 -0.00249
O19 -0.00173 0.00371 -0.00287
O20 -0.00016 0.00574 -0.00374
O21 -0.00163 0.00018 -0.00086
O22 -0.00054 0.00193 -0.00061
O23 -0.00316 -0.00161 0.00116
O24 0.00011 -0.00125 -0.00006
O25 0.00035 -0.00663 0.00346
O26 0.00220 -0.00110 0.00010
O27 -0.00291 -0.00054 -0.00293
O28 0.00039 0.00046 0.00028
O29 0.00238 0.00172 -0.00136
O30 0.00117 0.00123 0.00017
O31 -0.00018 -0.00094 0.00155
O32 -0.00650 -0.00288 0.00332
O33 0.00145 -0.00501 -0.00420
O34 0.00505 -0.00185 0.00006
O35 0.00544 -0.00451 -0.00020
O36 0.00564 0.00988 0.00332
Ti1 -0.00932 -0.01349 0.00589
Ti2 0.02314 0.04012 -0.02075
Ti3 -0.02351 0.00715 0.01284
Ti4 0.02334 -0.01825 0.00792
Ti5 -0.00137 0.00541 -0.00131
Ti6 0.00618 0.00542 -0.00163
Ge1 0.01911 -0.01173 0.00676
Ge2 0.00365 0.00182 0.00087
Ge3 -0.00026 0.00260 -0.00120
Ge4 -0.02112 0.00871 0.00810
Sr1 -0.04706 -0.08252 0.00241
Sr2 0.00444 0.00761 0.00895
Sr3 -0.00047 0.00176 -0.00214
Sr4 0.00613 -0.00447 -0.00329
Sr5 0.00043 0.00122 -0.00162
Sr6 0.00567 0.01009 0.01001
Sr7 0.00034 0.00044 0.00251
Sr8 -0.00431 0.00241 -0.00325
Sr9 0.00299 0.00317 -0.00036
Sr10 0.00451 -0.00254 -0.00391
Sr11 0.00112 0.00384 0.00049
Sr12 -0.00623 0.00164 -0.00476
Ru1 0.02073 0.03300 -0.00969
Ru2 -0.00433 -0.01415 0.00422

Sr1 moved by -0.00751 -0.01298 0.00000
O1 -0.00526 -0.00618 0.00395
O2 -0.00191 -0.00821 0.00299
O3 -0.00464 -0.00815 -0.00556
O4 0.00648 -0.00221 0.00161
O5 -0.00623 0.00376 0.00176
O6 0.00794 0.01463 0.00494
O7 -0.00011 0.00586 -0.00379
O8 0.00665 0.00354 -0.00371
O9 -0.00282 -0.00271 -0.00751
O10 0.00647 0.00026 -0.00093
O11 0.00404 -0.00240 -0.00068
O12 -0.00628 -0.00912 -0.00254
O13 -0.00472 -0.00276 0.00219
O14 -0.00145 0.00207 -0.00010
O15 -0.00139 0.00207 0.00201
O16 0.00065 0.00093 0.00093
O17 0.00128 0.00000 0.00069
O18 -0.00087 -0.00345 -0.00098
O19 0.00352 -0.00156 0.00041
O20 -0.00243 -0.00510 0.00515
O21 0.00376 0.00311 0.00381
O22 -0.00199 -0.00217 0.00024
O23 -0.00190 0.00044 0.00063
O24 -0.00158 -0.00025 -0.00194
O25 -0.00149 0.00460 -0.00205
O26 -0.00104 -0.00004 -0.00018
O27 0.00399 0.00234 0.00322
O28 -0.00038 -0.00281 0.00041
O29 -0.00383 -0.00385 0.00128
O30 0.00065 -0.00155 -0.00061
O31 0.00233 -0.00240 0.00142
O32 0.00409 0.00220 -0.00186
O33 0.00038 0.00286 0.00172
O34 -0.00719 0.00700 -0.00354
O35 -0.00344 0.00658 0.00049
O36 -0.00549 -0.00801 -0.00171
Ti1 0.00916 0.01782 0.00054
Ti2 -0.02409 -0.04261 0.01891
Ti3 0.02354 -0.01129 -0.00621
Ti4 -0.01888 0.01255 -0.01049
Ti5 0.00009 -0.00230 0.00001
Ti6 -0.00177 0.00056 -0.00082
Ge1 -0.01696 0.01324 -0.00814
Ge2 -0.00469 -0.00036 0.00017
Ge3 0.00240 -0.00430 -0.00029
Ge4 0.01987 -0.01033 -0.00696
Sr1 0.04737 0.08174 -0.00314
Sr2 -0.00498 -0.00957 -0.00820
Sr3 0.00032 -0.00016 0.00083
Sr4 -0.00445 0.00422 0.00551
Sr5 0.00012 -0.00079 0.00089
Sr6 -0.00525 -0.00851 -0.00976
Sr7 -0.00200 0.00132 -0.00183
Sr8 0.00603 -0.00217 0.00549
Sr9 -0.00309 -0.00482 -0.00094
Sr10 -0.00498 0.00446 0.00484
Sr11 -0.00281 -0.00557 0.00018
Sr12 0.00655 -0.00317 0.00482
Ru1 -0.01630 -0.03185 0.01319
Ru2 0.00901 0.01253 -0.00085

Sr1 moved by -0.00503 0.00000 0.01413
O1 -0.00111 -0.00305 -0.00092
O2 -0.00626 -0.00104 0.00194
O3 0.00185 0.00622 0.00184
O4 0.00281 -0.00057 0.00802
O5 -0.00616 -0.00012 0.00816
O6 0.00350 0.00870 0.00614
O7 0.00018 0.00232 -0.00045
O8 0.00380 0.00182 -0.00168
O9 0.00099 0.00780 0.00196
O10 0.00111 0.00162 0.00744
O11 0.00041 0.00062 0.00219
O12 -0.00004 -0.00117 0.00726
O13 -0.00252 0.00123 -0.00689
O14 0.00377 0.00071 -0.00295
O15 -0.00173 -0.00304 -0.00089
O16 -0.00004 -0.00175 -0.00086
O17 0.00032 -0.00067 -0.00139
O18 -0.00297 -0.00567 -0.00800
O19 0.00055 0.00102 -0.00079
O20 -0.00917 0.00035 0.00401
O21 0.00069 0.00161 0.00188
O22 -0.00270 0.00329 -0.00577
O23 -0.00329 -0.00049 -0.00039
O24 -0.00111 -0.00012 -0.00292
O25 -0.00143 0.00273 -0.00097
O26 0.00414 -0.00211 -0.00143
O27 -0.00065 -0.00004 0.00064
O28 -0.00239 0.00314 -0.00700
O29 0.00754 0.00023 -0.01092
O30 -0.00221 -0.00426 -0.00654
O31 -0.00030 -0.00039 0.00188
O32 0.00137 0.00072 -0.00051
O33 0.00034 -0.00475 -0.00154
O34 -0.00024 -0.00089 0.00097
O35 -0.00505 0.00092 0.01048
O36 0.00231 0.00060 0.00976
Ti1 0.00022 -0.00193 0.05068
Ti2 -0.01153 -0.03075 -0.01022
Ti3 -0.00583 0.01899 -0.00189
Ti4 0.00659 -0.00238 -0.01839
Ti5 0.00084 -0.00275 0.00591
Ti6 0.00305 0.00672 0.00489
Ge1 0.00499 0.00106 -0.01492
Ge2 -0.00034 0.00371 0.00533
Ge3 0.00173 -0.00360 0.00388
Ge4 -0.00800 0.02086 -0.00635
Sr1 0.03275 0.00221 -0.09164
Sr2 0.00377 0.00371 0.00139
Sr3 -0.00221 0.00124 0.00495
Sr4 -0.01039 0.00007 0.00790
Sr5 -0.00175 0.00045 0.00479
Sr6 0.00488 0.00663 0.00066
Sr7 0.00279 0.00080 0.00384
Sr8 0.00506 -0.00513 0.00143
Sr9 -0.00152 -0.00080 -0.00235
Sr10 -0.01219 0.00068 0.00635
Sr11 -0.00279 -0.00095 -0.00123
Sr12 0.00478 -0.00578 0.00126
Ru1 -0.00809 -0.02471 -0.00799
Ru2 0.00681 -0.00387 0.03987

Sr1 moved by 0.00503 0.00000 -0.01413
O1 -0.00188 0.00489 0.00120
O2 0.00965 -0.00190 -0.00436
O3 -0.00544 -0.01346 -0.00678
O4 -0.00110 0.00080 -0.00840
O5 0.00472 0.00222 -0.00824
O6 -0.00352 -0.00629 -0.00541
O7 0.00091 -0.00410 0.00075
O8 -0.00261 -0.00067 0.00156
O9 -0.00184 -0.00541 -0.00126
O10 -0.00248 -0.00003 -0.00951
O11 -0.00549 0.00053 -0.00040
O12 -0.00239 0.00129 -0.00772
O13 -0.00065 0.00548 0.00056
O14 -0.00046 0.00225 0.00003
O15 -0.00103 0.00153 0.00027
O16 0.00026 -0.00010 0.00248
O17 0.00150 -0.00058 0.00171
O18 0.00077 0.00048 0.00448
O19 0.00125 0.00114 -0.00169
O20 0.00660 0.00035 -0.00293
O21 0.00141 0.00169 0.00105
O22 0.00014 -0.00348 0.00536
O23 -0.00178 -0.00066 0.00217
O24 -0.00035 -0.00138 0.00091
O25 0.00034 -0.00481 0.00243
O26 -0.00292 0.00094 0.00135
O27 0.00175 0.00182 -0.00029
O28 0.00240 -0.00555 0.00771
O29 -0.00901 -0.00238 0.01085
O30 0.00406 0.00402 0.00615
O31 0.00243 -0.00293 0.00110
O32 -0.00384 -0.00144 0.00198
O33 0.00148 0.00258 -0.00088
O34 -0.00192 0.00606 -0.00447
O35 0.00689 0.00039 -0.01015
O36 -0.00222 0.00130 -0.00807
Ti1 -0.00018 0.00618 -0.04323
Ti2 0.01023 0.02775 0.00917
Ti3 0.00565 -0.02333 0.00882
Ti4 -0.00195 -0.00357 0.01609
Ti5 -0.00219 0.00591 -0.00725
Ti6 0.00136 -0.00080 -0.00739
Ge1 -0.00300 0.00068 0.01329
Ge2 -0.00070 -0.00221 -0.00424
Ge3 0.00044 0.00186 -0.00531
Ge4 0.00692 -0.02223 0.00716
Sr1 -0.03224 -0.00275 0.09028
Sr2 -0.00429 -0.00557 -0.00041
Sr3 0.00206 0.00041 -0.00622
Sr4 0.01228 -0.00028 -0.00568
Sr5 0.00230 -0.00007 -0.00555
Sr6 -0.00451 -0.00515 -0.00066
Sr7 -0.00447 0.00097 -0.00317
Sr8 -0.00333 0.00533 0.00075
Sr9 0.00136 -0.00082 0.00105
Sr10 0.01151 0.00118 -0.00541
Sr11 0.00111 -0.00082 0.00188
Sr12 -0.00445 0.00431 -0.00113
Ru1 0.01274 0.02615 0.01089
Ru2 -0.00228 0.00229 -0.03733

Sr2 moved by 0.00751 -0.01298 0.00000
O1 -0.00077 0.00180 0.00021
O2 0.00205 -0.00087 -0.00251
O3 -0.00145 -0.00541 -0.00318
O4 0.00318 -0.00295 0.00828
O5 0.00071 -0.00485 -0.00420
O6 0.00292 -0.00596 -0.00475
O7 0.00610 -0.01058 0.00249
O8 0.00711 0.00380 -0.00261
O9 0.00403 0.00494 0.00220
O10 -0.00058 0.00379 -0.00368
O11 -0.00829 0.00318 0.00464
O12 -0.00377 -0.00276 -0.00178
O13 0.00239 -0.00622 -0.00031
O14 -0.00491 -0.00191 0.00027
O15 -0.00997 -0.00373 -0.00299
O16 0.00417 -0.00771 0.00944
O17 -0.00304 0.00249 0.00281
O18 -0.00139 0.00267 0.00105
O19 -0.00559 0.01273 -0.00443
O20 0.00299 0.00683 -0.00005
O21 -0.00748 0.00200 0.00147
O22 -0.00425 0.00082 -0.00303
O23 0.00150 -0.00751 -0.00365
O24 -0.00187 -0.00134 -0.00078
O25 -0.00019 -0.00251 0.00121
O26 0.00026 0.00048 -0.00001
O27 0.00004 0.00253 -0.00010
O28 0.00083 0.00160 -0.00126
O29 0.00281 -0.00062 -0.00209
O30 0.00439 -0.00621 -0.00214
O31 0.00123 -0.00299 0.00123
O32 0.00086 -0.00318 0.00047
O33 0.00195 -0.00265 -0.00113
O34 -0.00387 0.00405 -0.00446
O35 0.00398 0.00131 -0.00114
O36 0.00099 0.00725 0.00470
Ti1 -0.00177 -0.00126 0.00413
Ti2 -0.02600 -0.01159 0.01009
Ti3 0.02061 0.01407 0.01278
Ti4 0.02231 -0.03946 -0.01953
Ti5 0.00221 -0.00052 -0.00067
Ti6 -0.00815 0.02039 -0.00123
Ge1 0.00485 -0.00011 -0.00012
Ge2 0.01845 -0.03129 -0.01427
Ge3 0.01924 0.01165 0.00642
Ge4 -0.00181 -0.00473 0.00037
Sr1 -0.00563 -0.00267 -0.00461
Sr2 -0.04280 0.07867 -0.00007
Sr3 -0.00612 -0.00204 -0.00592
Sr4 0.00404 -0.00459 0.00092
Sr5 0.00563 0.00409 -0.00501
Sr6 0.00050 -0.00064 -0.00094
Sr7 0.00397 -0.00798 0.00995
Sr8 0.00173 0.00065 0.00336
Sr9 0.00508 -0.00994 0.00840
Sr10 -0.00023 0.00020 -0.00091
Sr11 0.00453 0.00343 -0.00433
Sr12 0.00211 -0.00551 0.00001
Ru1 -0.00378 0.01460 0.00339
Ru2 -0.01607 -0.00773 0.00754

Sr2 moved by -0.00751 0.01298 0.00000
O1 -0.00198 -0.00029 -0.00079
O2 0.00126 -0.00207 -0.00036
O3 -0.00198 -0.00154 -0.00253
O4 -0.00154 0.00355 -0.00856
O5 -0.00200 0.00691 0.00414
O6 -0.00287 0.00825 0.00553
O7 -0.00503 0.00874 -0.00214
O8 -0.00580 -0.00356 0.00250
O9 -0.00513 -0.00285 -0.00077
O10 -0.00086 -0.00229 0.00167
O11 0.00324 -0.00202 -0.00290
O12 0.00125 0.00297 0.00139
O13 -0.00578 0.01323 -0.00544
O14 0.00824 0.00486 -0.00317
O15 0.00779 0.00174 0.00239
O16 -0.00375 0.00552 -0.00807
O17 0.00484 -0.00375 -0.00243
O18 -0.00076 -0.00782 -0.00450
O19 0.00739 -0.01056 0.00197
O20 -0.00560 -0.00546 0.00157
O21 0.00912 0.00178 0.00154
O22 0.00173 -0.00102 0.00267
O23 -0.00669 0.00641 0.00534
O24 0.00037 -0.00018 -0.00124
O25 -0.00092 0.00041 0.00024
O26 0.00093 -0.00165 -0.00009
O27 0.00106 -0.00075 0.00042
O28 -0.00081 -0.00397 0.00196
O29 -0.00426 -0.00149 0.00200
O30 -0.00255 0.00600 0.00159
O31 0.00088 -0.00029 0.00169
O32 -0.00332 0.00248 0.00100
O33 -0.00015 0.00048 -0.00134
O34 0.00170 0.00110 0.00095
O35 -0.00217 -0.00008 0.00148
O36 -0.00078 -0.00541 -0.00311
Ti1 0.00156 0.00551 0.00253
Ti2 0.02443 0.00858 -0.01135
Ti3 -0.02081 -0.01812 -0.00595
Ti4 -0.01821 0.03411 0.01753
Ti5 -0.00351 0.00369 -0.00067
Ti6 0.01256 -0.01438 -0.00096
Ge1 -0.00269 0.00182 -0.00133
Ge2 -0.01919 0.03225 0.01492
Ge3 -0.01706 -0.01361 -0.00799
Ge4 0.00078 0.00327 0.00070
Sr1 0.00620 0.00221 0.00385
Sr2 0.04231 -0.08024 0.00098
Sr3 0.00593 0.00373 0.00462
Sr4 -0.00239 0.00438 0.00132
Sr5 -0.00512 -0.00363 0.00422
Sr6 -0.00014 0.00215 0.00100
Sr7 -0.00567 0.00983 -0.00945
Sr8 -0.00003 -0.00045 -0.00112
Sr9 -0.00518 0.00822 -0.00953
Sr10 -0.00027 0.00166 0.00185
Sr11 -0.00617 -0.00524 0.00502
Sr12 -0.00171 0.00404 0.00006
Ru1 0.00844 -0.01308 -0.00049
Ru2 0.02088 0.00598 -0.00442

Sr2 moved by 0.00751 0.01298 0.00000
O1 -0.00198 -0.00099 -0.00033
O2 0.00091 -0.00234 -0.00103
O3 -0.00101 -0.00132 -0.00204
O4 0.00424 0.00523 -0.00425
O5 0.00120 0.00630 -0.00347
O6 0.00459 0.00910 0.01078
O7 -0.00518 0.00032 0.00061
O8 0.00477 -0.00352 0.00029
O9 -0.00689 -0.01103 -0.00336
O10 -0.00001 -0.00505 0.00303
O11 0.00090 -0.00015 -0.00040
O12 -0.00329 -0.00077 -0.00193
O13 -0.00499 0.00280 -0.00165
O14 -0.00407 0.00432 -0.00022
O15 0.00376 0.00754 0.00187
O16 0.00401 0.00572 -0.00366
O17 0.00254 -0.00151 0.00038
O18 -0.00079 -0.00657 -0.00472
O19 0.00699 -0.00335 0.00039
O20 0.00466 -0.00373 -0.00121
O21 0.00639 0.01086 0.00394
O22 -0.00257 0.00083 -0.00014
O23 0.00129 0.00635 -0.00359
O24 -0.00401 -0.00237 -0.00402
O25 0.00015 -0.00066 0.00169
O26 0.00041 -0.00147 -0.00048
O27 0.00131 0.00009 0.00107
O28 0.00055 -0.00818 0.00464
O29 -0.00666 -0.00339 0.00444
O30 0.00480 0.00659 0.00472
O31 0.00182 0.00018 0.00140
O32 -0.00064 0.00261 0.00193
O33 0.00077 -0.00005 -0.00181
O34 -0.00343 0.00470 -0.00306
O35 -0.00421 -0.00182 0.00389
O36 0.00013 -0.00214 -0.00159
Ti1 0.00462 0.00412 0.00230
Ti2 0.02087 0.03614 -0.02142
Ti3 0.01852 -0.01466 0.01016
Ti4 -0.02190 0.00723 0.00840
Ti5 -0.00205 0.00675 -0.00206
Ti6 -0.00707 -0.01471 -0.00114
Ge1 -0.00034 0.00393 -0.00128
Ge2 -0.02048 0.01046 0.00804
Ge3 0.01894 -0.01325 0.00698
Ge4 0.00325 0.00062 0.00095
Sr1 0.00537 0.00821 0.00791
Sr2 -0.04790 -0.08315 0.00224
Sr3 0.00560 0.01023 0.00962
Sr4 0.00277 0.00453 0.00147
Sr5 0.00485 -0.00341 -0.00482
Sr6 -0.00006 0.00186 -0.00096
Sr7 -0.00654 0.00322 -0.00443
Sr8 0.00178 -0.00036 0.00308
Sr9 -0.00595 0.00167 -0.00524
Sr10 -0.00017 0.00162 -0.00045
Sr11 0.00396 -0.00504 -0.00414
Sr12 0.00327 0.00353 0.00037
Ru1 -0.00575 -0.01441 -0.00320
Ru2 0.01794 0.03175 -0.01457

Sr2 moved by -0.00751 -0.01298 0.00000
O1 -0.00076 0.00250 -0.00025
O2 0.00238 -0.00060 -0.00186
O3 -0.00242 -0.00563 -0.00367
O4 -0.00243 -0.00480 0.00388
O5 -0.00252 -0.00412 0.00345
O6 -0.00474 -0.00702 -0.00989
O7 0.00560 -0.00270 -0.00023
O8 -0.00375 0.00379 -0.00032
O9 0.00577 0.01309 0.00478
O10 -0.00148 0.00657 -0.00507
O11 -0.00599 0.00132 0.00219
O12 0.00075 0.00101 0.00153
O13 0.00218 0.00460 -0.00408
O14 0.00742 -0.00138 -0.00268
O15 -0.00644 -0.00909 -0.00244
O16 -0.00378 -0.00771 0.00518
O17 -0.00069 0.00024 -0.00007
O18 -0.00140 0.00140 0.00124
O19 -0.00520 0.00551 -0.00285
O20 -0.00701 0.00514 0.00265
O21 -0.00432 -0.00749 -0.00097
O22 0.00000 -0.00101 -0.00027
O23 -0.00649 -0.00756 0.00526
O24 0.00257 0.00086 0.00205
O25 -0.00126 -0.00146 -0.00024
O26 0.00078 0.00030 0.00039
O27 -0.00021 0.00170 -0.00075
O28 -0.00054 0.00577 -0.00390
O29 0.00516 0.00125 -0.00447
O30 -0.00279 -0.00657 -0.00545
O31 0.00029 -0.00347 0.00153
O32 -0.00182 -0.00331 -0.00047
O33 0.00103 -0.00212 -0.00066
O34 0.00130 0.00045 -0.00042
O35 0.00606 0.00306 -0.00359
O36 0.00011 0.00400 0.00321
Ti1 -0.00475 0.00011 0.00436
Ti2 -0.02255 -0.03989 0.02056
Ti3 -0.01876 0.01017 -0.00340
Ti4 0.02612 -0.01332 -0.01075
Ti5 0.00068 -0.00358 0.00070
Ti6 0.01148 0.02059 -0.00106
Ge1 0.00253 -0.00223 -0.00018
Ge2 0.01962 -0.00883 -0.00707
Ge3 -0.01677 0.01174 -0.00855
Ge4 -0.00433 -0.00208 0.00011
Sr1 -0.00479 -0.00854 -0.00853
Sr2 0.04768 0.08181 -0.00139
Sr3 -0.00582 -0.00870 -0.01109
Sr4 -0.00102 -0.00477 0.00078
Sr5 -0.00434 0.00377 0.00404
Sr6 0.00042 -0.00036 0.00105
Sr7 0.00485 -0.00151 0.00510
Sr8 -0.00007 0.00056 -0.00084
Sr9 0.00584 -0.00326 0.00396
Sr10 -0.00033 0.00023 0.00135
Sr11 -0.00560 0.00334 0.00483
Sr12 -0.00296 -0.00498 -0.00030
Ru1 0.01045 0.01603 0.00610
Ru2 -0.01299 -0.03283 0.01737

Sr2 moved by -0.00503 0.00000 0.01413
O1 -0.00168 -0.00024 -0.00202
O2 0.00079 -0.00143 -0.00276
O3 -0.00407 -0.00740 -0.01018
O4 0.00195 -0.00601 -0.00021
O5 -0.00771 0.00105 0.00402
O6 -0.00114 0.00271 -0.00110
O7 0.00128 0.00004 0.00810
O8 -0.00475 0.00040 0.00968
O9 0.00213 0.00757 0.00579
O10 -0.00084 0.00290 -0.00137
O11 0.00057 -0.00039 -0.00108
O12 -0.00184 -0.00004 -0.00003
O13 -0.00119 0.00434 0.00417
O14 0.00428 0.00158 0.00005
O15 0.00142 -0.00065 0.00899
O16 0.00164 -0.00663 -0.00081
O17 0.00472 -0.00228 -0.00114
O18 -0.00181 -0.00647 -0.00211
O19 0.00194 -0.00269 0.00185
O20 -0.00675 -0.00157 0.00942
O21 0.00305 0.00100 0.00969
O22 -0.00279 0.00122 0.00022
O23 -0.01166 -0.00027 0.00417
O24 -0.00214 -0.00198 -0.00057
O25 -0.00360 0.00297 -0.00561
O26 -0.00012 -0.00078 -0.00144
O27 0.00037 0.00157 -0.00152
O28 -0.00028 0.00184 -0.00058
O29 0.00004 -0.00052 -0.00097
O30 0.00259 0.00626 -0.00134
O31 -0.00075 0.00185 -0.00478
O32 0.00769 -0.00090 -0.01121
O33 -0.00112 -0.00441 -0.00746
O34 -0.00171 0.00285 -0.00159
O35 0.00294 0.00150 -0.00113
O36 -0.00046 -0.00210 -0.00024
Ti1 0.00150 0.00565 0.00875
Ti2 -0.00893 -0.02669 -0.00762
Ti3 0.00490 -0.00348 -0.01275
Ti4 -0.00598 0.02168 -0.00919
Ti5 0.00045 -0.00210 0.00540
Ti6 0.00380 0.00240 0.04880
Ge1 0.00134 -0.00180 0.00409
Ge2 -0.00870 0.02217 -0.00676
Ge3 0.00567 -0.00124 -0.01531
Ge4 0.00038 0.00243 0.00544
Sr1 0.00473 0.00474 0.00064
Sr2 0.03121 0.00142 -0.09077
Sr3 0.00495 0.00729 0.00003
Sr4 -0.00120 -0.00002 -0.00039
Sr5 -0.01188 -0.00028 0.00533
Sr6 -0.00205 0.00114 0.00558
Sr7 0.00375 -0.00494 0.00054
Sr8 0.00457 -0.00001 0.00470
Sr9 0.00380 -0.00524 0.00063
Sr10 -0.00243 0.00070 0.00569
Sr11 -0.01212 -0.00112 0.00751
Sr12 -0.00112 -0.00055 -0.00166
Ru1 0.00617 0.00404 0.04193
Ru2 -0.00386 -0.02109 -0.00558

Sr2 moved by 0.00503 0.00000 -0.01413
O1 -0.00107 0.00176 0.00144
O2 0.00252 -0.00152 -0.00011
O3 0.00063 0.00044 0.00440
O4 -0.00035 0.00659 0.00046
O5 0.00640 0.00107 -0.00370
O6 0.00090 -0.00071 0.00254
O7 -0.00031 -0.00192 -0.00771
O8 0.00592 0.00070 -0.00977
O9 -0.00327 -0.00552 -0.00438
O10 -0.00062 -0.00140 -0.00060
O11 -0.00565 0.00153 0.00289
O12 -0.00068 0.00027 -0.00034
O13 -0.00213 0.00271 -0.00998
O14 -0.00098 0.00137 -0.00294
O15 -0.00404 -0.00092 -0.00964
O16 -0.00120 0.00449 0.00164
O17 -0.00292 0.00106 0.00145
O18 -0.00035 0.00133 -0.00140
O19 -0.00012 0.00482 -0.00430
O20 0.00426 0.00235 -0.00792
O21 -0.00103 0.00240 -0.00666
O22 0.00025 -0.00144 -0.00063
O23 0.00652 -0.00089 -0.00285
O24 0.00067 0.00048 -0.00145
O25 0.00244 -0.00502 0.00699
O26 0.00130 -0.00037 0.00135
O27 0.00073 0.00022 0.00186
O28 0.00028 -0.00421 0.00125
O29 -0.00146 -0.00162 0.00085
O30 -0.00053 -0.00628 0.00011
O31 0.00290 -0.00519 0.00776
O32 -0.01011 0.00018 0.01265
O33 0.00297 0.00229 0.00504
O34 -0.00044 0.00230 -0.00188
O35 -0.00112 -0.00024 0.00149
O36 0.00069 0.00395 0.00190
Ti1 -0.00168 -0.00137 -0.00204
Ti2 0.00762 0.02346 0.00604
Ti3 -0.00526 -0.00081 0.01930
Ti4 0.01038 -0.02747 0.00646
Ti5 -0.00174 0.00520 -0.00669
Ti6 0.00040 0.00353 -0.05210
Ge1 0.00081 0.00355 -0.00561
Ge2 0.00765 -0.02080 0.00807
Ge3 -0.00333 -0.00050 0.01399
Ge4 -0.00144 -0.00393 -0.00442
Sr1 -0.00417 -0.00514 -0.00146
Sr2 -0.03165 -0.00316 0.09220
Sr3 -0.00514 -0.00567 -0.00125
Sr4 0.00290 -0.00017 0.00263
Sr5 0.01262 0.00069 -0.00613
Sr6 0.00240 0.00030 -0.00553
Sr7 -0.00544 0.00670 0.00019
Sr8 -0.00287 0.00022 -0.00247
Sr9 -0.00394 0.00361 -0.00198
Sr10 0.00193 0.00120 -0.00477
Sr11 0.01027 -0.00064 -0.00680
Sr12 0.00147 -0.00094 0.00174
Ru1 -0.00137 -0.00245 -0.03818
Ru2 0.00855 0.01954 0.00896

Sr3 moved by 0.00751 -0.01298 0.00000
O1 0.00150 -0.00362 0.00805
O2 -0.00440 0.00135 0.00268
O3 -0.00053 0.00331 0.00143
O4 0.00111 0.00149 -0.00012
O5 -0.00122 0.00189 -0.00016
O6 0.00138 0.00052 0.00131
O7 0.00443 -0.00790 0.01016
O8 0.00420 -0.00613 -0.00447
O9 0.00264 -0.00446 -0.00119
O10 -0.00072 -0.00034 -0.00114
O11 -0.00203 0.00128 -0.00023
O12 -0.00174 0.00210 -0.00039
O13 -0.00097 0.00649 -0.00457
O14 -0.00177 0.00456 0.00087
O15 -0.00262 -0.00144 -0.00024
O16 0.00579 -0.01060 0.00330
O17 -0.00564 -0.00394 0.00174
O18 -0.00852 -0.00259 -0.00201
O19 -0.00202 0.00188 -0.00398
O20 0.00230 0.00060 -0.00130
O21 0.00063 0.00690 0.00434
O22 -0.00794 0.01228 -0.00358
O23 0.00312 0.00250 -0.00071
O24 -0.00826 -0.00437 -0.00325
O25 -0.00388 0.00041 -0.00238
O26 0.00348 -0.00755 -0.00383
O27 -0.00204 -0.00184 -0.00149
O28 0.00405 -0.01095 0.00297
O29 0.00336 0.00437 -0.00111
O30 0.00555 0.00376 0.00129
O31 0.00123 0.00176 -0.00116
O32 0.00277 0.00015 -0.00086
O33 0.00522 -0.00761 -0.00456
O34 -0.00189 0.00331 -0.00375
O35 0.00114 -0.00327 0.00173
O36 0.00189 -0.00020 0.00168
Ti1 0.02221 -0.03848 -0.01634
Ti2 -0.01022 0.01543 -0.00176
Ti3 0.00328 -0.00514 0.00409
Ti4 0.00043 -0.00681 -0.00062
Ti5 0.02132 0.01809 0.00948
Ti6 -0.02493 -0.00947 0.00925
Ge1 0.00504 -0.00047 -0.00014
Ge2 0.01729 0.01347 0.00771
Ge3 0.01933 -0.03142 -0.01573
Ge4 -0.00774 0.01271 0.00015
Sr1 0.00044 -0.00149 -0.00184
Sr2 -0.00607 -0.00374 -0.00489
Sr3 -0.04625 0.08608 -0.00206
Sr4 0.00547 -0.00860 0.01039
Sr5 0.00221 -0.00442 -0.00044
Sr6 0.00569 0.00537 -0.00453
Sr7 0.00236 -0.00365 0.00013
Sr8 0.00648 -0.00974 0.01051
Sr9 0.00110 -0.00010 0.00158
Sr10 -0.00636 -0.00163 -0.00372
Sr11 -0.00098 -0.00218 -0.00020
Sr12 0.00500 0.00319 -0.00458
Ru1 0.00093 -0.00358 0.00061
Ru2 -0.01563 -0.00755 0.00787

Sr3 moved by -0.00751 0.01298 0.00000
O1 -0.00406 0.00481 -0.00879
O2 0.00767 -0.00430 -0.00552
O3 -0.00290 -0.01025 -0.00713
O4 0.00071 -0.00117 -0.00031
O5 -0.00020 0.00023 0.00006
O6 -0.00132 0.00190 -0.00058
O7 -0.00351 0.00642 -0.00962
O8 -0.00291 0.00723 0.00447
O9 -0.00376 0.00648 0.00275
O10 -0.00073 0.00182 -0.00083
O11 -0.00304 -0.00013 0.00200
O12 -0.00079 -0.00188 0.00001
O13 -0.00245 0.00047 -0.00116
O14 0.00511 -0.00161 -0.00379
O15 -0.00009 -0.00006 -0.00032
O16 -0.00553 0.00878 -0.00168
O17 0.00745 0.00268 -0.00140
O18 0.00686 -0.00306 -0.00154
O19 0.00382 0.00025 0.00151
O20 -0.00475 0.00008 0.00277
O21 0.00148 -0.00360 -0.00143
O22 0.00542 -0.01251 0.00319
O23 -0.00832 -0.00262 0.00251
O24 0.00610 0.00340 0.00127
O25 0.00276 -0.00248 0.00383
O26 -0.00242 0.00643 0.00368
O27 0.00312 0.00362 0.00181
O28 -0.00405 0.00853 -0.00226
O29 -0.00466 -0.00721 0.00096
O30 -0.00375 -0.00406 -0.00171
O31 0.00086 -0.00506 0.00412
O32 -0.00522 -0.00082 0.00233
O33 -0.00338 0.00561 0.00204
O34 -0.00028 0.00188 0.00023
O35 0.00067 0.00451 -0.00137
O36 -0.00167 0.00204 -0.00006
Ti1 -0.02201 0.04210 0.02255
Ti2 0.00892 -0.01865 0.00016
Ti3 -0.00349 0.00084 0.00261
Ti4 0.00403 0.00088 -0.00181
Ti5 -0.02264 -0.01518 -0.01094
Ti6 0.02960 0.01524 -0.01182
Ge1 -0.00286 0.00222 -0.00135
Ge2 -0.01836 -0.01175 -0.00657
Ge3 -0.01748 0.03021 0.01466
Ge4 0.00667 -0.01413 0.00111
Sr1 0.00010 0.00109 0.00106
Sr2 0.00562 0.00182 0.00581
Sr3 0.04611 -0.08474 0.00093
Sr4 -0.00373 0.00832 -0.00798
Sr5 -0.00172 0.00481 -0.00033
Sr6 -0.00535 -0.00383 0.00458
Sr7 -0.00397 0.00543 0.00054
Sr8 -0.00484 0.01004 -0.00846
Sr9 -0.00126 -0.00152 -0.00287
Sr10 0.00584 0.00354 0.00464
Sr11 -0.00067 0.00040 0.00089
Sr12 -0.00462 -0.00472 0.00467
Ru1 0.00371 0.00512 0.00251
Ru2 0.02016 0.00615 -0.00472

Sr3 moved by 0.00751 0.01298 0.00000
O1 0.00292 0.00608 -0.00428
O2 0.00527 -0.00238 -0.00293
O3 -0.00186 -0.00702 -0.00543
O4 0.00024 -0.00108 -0.00096
O5 -0.00150 0.00020 0.00032
O6 -0.00040 0.00130 -0.00083
O7 0.00422 0.00598 -0.00475
O8 0.00452 0.00746 -0.00487
O9 0.00314 0.00714 0.00650
O10 -0.00008 0.00251 -0.00114
O11 -0.00359 -0.00045 0.00134
O12 -0.00058 -0.00087 0.00073
O13 -0.00111 -0.00349 0.00130
O14 0.00283 0.00072 -0.00091
O15 -0.00476 -0.00214 -0.00348
O16 -0.00528 0.00217 -0.00016
O17 -0.00520 0.00241 0.00154
O18 0.00468 0.00664 0.00107
O19 -0.00047 0.00208 -0.00142
O20 -0.00662 -0.00177 0.00483
O21 0.00130 -0.00279 -0.00198
O22 0.00492 -0.00488 0.00147
O23 0.00270 -0.00287 0.00003
O24 0.00434 0.00829 0.00144
O25 -0.00253 0.00112 -0.00056
O26 0.00297 0.00596 -0.00346
O27 -0.00171 -0.00019 -0.00159
O28 -0.00309 -0.00183 0.00176
O29 0.00541 -0.00510 -0.00156
O30 -0.00546 -0.01222 -0.00413
O31 0.00178 -0.00819 0.00548
O32 -0.00734 -0.00320 0.00501
O33 0.00445 0.00530 0.00557
O34 0.00085 0.00309 -0.00017
O35 0.00083 0.00443 0.00177
O36 -0.00065 0.00044 -0.00094
Ti1 -0.02560 0.01367 0.01264
Ti2 -0.00947 -0.01883 -0.00107
Ti3 -0.00106 0.00285 0.00178
Ti4 0.00749 -0.00010 -0.00103
Ti5 0.02037 -0.01187 0.00669
Ti6 0.02780 0.04549 -0.02180
Ge1 -0.00030 0.00433 -0.00140
Ge2 0.01678 -0.01273 0.00869
Ge3 -0.01923 0.00815 0.00727
Ge4 -0.00802 -0.01425 0.00023
Sr1 -0.00002 0.00071 -0.00124
Sr2 0.00531 0.00869 0.01115
Sr3 -0.05149 -0.08788 0.00208
Sr4 -0.00440 0.00217 -0.00334
Sr5 0.00355 0.00432 -0.00001
Sr6 0.00553 -0.00398 -0.00477
Sr7 0.00100 0.00573 0.00076
Sr8 -0.00592 0.00281 -0.00380
Sr9 0.00105 -0.00150 0.00142
Sr10 0.00506 0.00986 0.00841
Sr11 -0.00065 0.00050 -0.00133
Sr12 0.00456 -0.00432 -0.00414
Ru1 0.00582 0.00281 0.00290
Ru2 0.01670 0.03054 -0.01478

Sr3 moved by -0.00751 -0.01298 0.00000
O1 -0.00565 -0.00471 0.00363
O2 -0.00195 -0.00059 0.00004
O3 -0.00159 0.00004 -0.00031
O4 0.00159 0.00139 0.00053
O5 0.00005 0.00194 -0.00041
O6 0.00044 0.00112 0.00157
O7 -0.00313 -0.00765 0.00517
O8 -0.00322 -0.00624 0.00487
O9 -0.00443 -0.00533 -0.00480
O10 -0.00138 -0.00103 -0.00084
O11 -0.00147 0.00160 0.00044
O12 -0.00196 0.00108 -0.00112
O13 -0.00230 0.01050 -0.00708
O14 0.00045 0.00225 -0.00195
O15 0.00199 0.00063 0.00287
O16 0.00624 -0.00341 0.00174
O17 0.00698 -0.00365 -0.00119
O18 -0.00680 -0.01187 -0.00459
O19 0.00232 0.00004 -0.00101
O20 0.00422 0.00248 -0.00344
O21 0.00084 0.00611 0.00490
O22 -0.00743 0.00464 -0.00184
O23 -0.00762 0.00272 0.00170
O24 -0.00587 -0.00977 -0.00346
O25 0.00138 -0.00321 0.00198
O26 -0.00191 -0.00717 0.00328
O27 0.00281 0.00194 0.00191
O28 0.00242 -0.00102 -0.00106
O29 -0.00697 0.00220 0.00148
O30 0.00728 0.01195 0.00372
O31 0.00036 0.00485 -0.00249
O32 0.00486 0.00250 -0.00351
O33 -0.00243 -0.00707 -0.00827
O34 -0.00301 0.00210 -0.00334
O35 0.00097 -0.00317 -0.00142
O36 0.00086 0.00138 0.00254
Ti1 0.02565 -0.00923 -0.00605
Ti2 0.00818 0.01575 -0.00052
Ti3 0.00092 -0.00714 0.00493
Ti4 -0.00310 -0.00580 -0.00140
Ti5 -0.02165 0.01526 -0.00810
Ti6 -0.02299 -0.03891 0.01882
Ge1 0.00243 -0.00256 -0.00009
Ge2 -0.01784 0.01401 -0.00755
Ge3 0.02121 -0.01002 -0.00866
Ge4 0.00695 0.01271 0.00104
Sr1 0.00057 -0.00110 0.00049
Sr2 -0.00575 -0.01045 -0.01005
Sr3 0.05102 0.08880 -0.00310
Sr4 0.00613 -0.00233 0.00558
Sr5 -0.00297 -0.00393 -0.00077
Sr6 -0.00519 0.00540 0.00482
Sr7 -0.00270 -0.00394 -0.00010
Sr8 0.00758 -0.00266 0.00603
Sr9 -0.00121 -0.00014 -0.00271
Sr10 -0.00561 -0.00807 -0.00764
Sr11 -0.00100 -0.00228 0.00199
Sr12 -0.00418 0.00289 0.00422
Ru1 -0.00114 -0.00127 0.00023
Ru2 -0.01229 -0.03258 0.01827

Sr3 moved by -0.00503 0.00000 0.01413
O1 0.00145 -0.00776 -0.00196
O2 0.00469 -0.00262 -0.00343
O3 -0.00319 -0.00808 -0.00505
O4 0.00060 -0.00005 -0.00173
O5 -0.00038 0.00099 -0.00170
O6 -0.00306 -0.00360 -0.00690
O7 0.00199 -0.00674 -0.00257
O8 -0.00902 0.00063 0.00258
O9 0.00080 0.00702 -0.00117
O10 -0.00294 0.00442 -0.00784
O11 -0.00317 0.00085 -0.00061
O12 -0.00147 0.00063 -0.00212
O13 -0.00182 0.00635 -0.00358
O14 0.00523 -0.00017 -0.00248
O15 -0.00237 -0.00178 0.00061
O16 0.00140 -0.00061 0.00998
O17 0.00348 -0.00057 0.00182
O18 0.00088 -0.00358 0.00641
O19 -0.00045 0.00236 -0.00048
O20 -0.00036 0.00107 -0.00010
O21 0.00056 -0.00158 0.00158
O22 -0.00031 -0.00407 0.00286
O23 -0.00820 -0.00041 0.01149
O24 0.00111 -0.00024 0.00856
O25 -0.00151 -0.00038 0.00156
O26 -0.01015 -0.00064 0.00396
O27 -0.00024 0.00071 0.00035
O28 0.00005 -0.00083 0.00779
O29 -0.00617 -0.00347 0.00833
O30 0.00406 0.00686 0.00526
O31 0.00085 0.00144 0.00086
O32 0.00252 0.00114 -0.00073
O33 0.00289 0.00587 -0.00004
O34 -0.00246 0.00469 -0.00747
O35 0.00858 0.00057 -0.01197
O36 -0.00125 -0.00093 -0.00471
Ti1 -0.00864 0.02883 -0.00404
Ti2 0.00342 -0.00162 0.05028
Ti3 -0.00004 -0.00453 0.00856
Ti4 0.00291 -0.00100 0.00328
Ti5 0.00489 0.00043 -0.01801
Ti6 -0.00940 -0.02660 -0.01067
Ge1 0.00157 -0.00213 0.00484
Ge2 0.00391 0.00085 -0.01431
Ge3 -0.00671 0.02035 -0.00812
Ge4 0.00133 -0.00039 0.04013
Sr1 -0.00173 -0.00054 0.00526
Sr2 0.00466 0.00530 0.00101
Sr3 0.03347 0.00393 -0.09316
Sr4 0.00531 -0.00566 0.00117
Sr5 -0.00116 0.00025 -0.00207
Sr6 -0.01189 0.00082 0.00734
Sr7 -0.00281 0.00088 -0.00143
Sr8 0.00575 -0.00540 0.00267
Sr9 0.00319 -0.00074 0.00337
Sr10 0.00411 0.00618 0.00197
Sr11 -0.00277 -0.00041 0.00636
Sr12 -0.01166 -0.00106 0.00548
Ru1 0.00353 0.00526 0.00751
Ru2 -0.00390 -0.02050 -0.00486

Sr3 moved by 0.00503 0.00000 -0.01413
O1 -0.00399 0.00901 0.00068
O2 -0.00138 -0.00031 0.00052
O3 -0.00027 0.00110 -0.00072
O4 0.00122 0.00036 0.00130
O5 -0.00105 0.00113 0.00159
O6 0.00308 0.00596 0.00758
O7 -0.00108 0.00518 0.00358
O8 0.01024 0.00054 -0.00225
O9 -0.00212 -0.00516 0.00329
O10 0.00144 -0.00290 0.00581
O11 -0.00191 0.00031 0.00239
O12 -0.00107 -0.00042 0.00172
O13 -0.00161 0.00061 -0.00213
O14 -0.00189 0.00310 -0.00039
O15 -0.00037 0.00026 -0.00118
O16 -0.00107 -0.00115 -0.00842
O17 -0.00166 -0.00068 -0.00148
O18 -0.00295 -0.00167 -0.00999
O19 0.00227 -0.00021 -0.00195
O20 -0.00212 -0.00036 0.00160
O21 0.00156 0.00487 0.00139
O22 -0.00223 0.00386 -0.00325
O23 0.00314 -0.00070 -0.00971
O24 -0.00272 -0.00121 -0.01051
O25 0.00037 -0.00170 -0.00016
O26 0.01122 -0.00052 -0.00450
O27 0.00132 0.00106 -0.00006
O28 -0.00011 -0.00163 -0.00703
O29 0.00476 0.00129 -0.00848
O30 -0.00221 -0.00713 -0.00567
O31 0.00127 -0.00476 0.00207
O32 -0.00499 -0.00185 0.00218
O33 -0.00079 -0.00761 -0.00330
O34 0.00033 0.00045 0.00400
O35 -0.00678 0.00068 0.01232
O36 0.00150 0.00280 0.00636
Ti1 0.00847 -0.02470 0.01103
Ti2 -0.00453 -0.00153 -0.05074
Ti3 -0.00018 0.00028 -0.00188
Ti4 0.00152 -0.00495 -0.00576
Ti5 -0.00601 0.00274 0.01684
Ti6 0.01385 0.03268 0.00848
Ge1 0.00061 0.00385 -0.00628
Ge2 -0.00513 0.00065 0.01521
Ge3 0.00885 -0.02196 0.00641
Ge4 -0.00256 -0.00112 -0.03977
Sr1 0.00226 0.00009 -0.00602
Sr2 -0.00512 -0.00716 -0.00016
Sr3 -0.03375 -0.00248 0.09191
Sr4 -0.00359 0.00545 0.00101
Sr5 0.00169 0.00017 0.00130
Sr6 0.01245 0.00066 -0.00731
Sr7 0.00115 0.00087 0.00210
Sr8 -0.00409 0.00561 -0.00038
Sr9 -0.00334 -0.00089 -0.00465
Sr10 -0.00462 -0.00432 -0.00100
Sr11 0.00112 -0.00132 -0.00567
Sr12 0.01183 -0.00043 -0.00538
Ru1 0.00116 -0.00367 -0.00434
Ru2 0.00857 0.01890 0.00778

Sr4 moved by 0.00751 -0.01298 0.00000
O1 -0.00162 -0.00041 -0.00046
O2 0.00176 -0.00540 0.00017
O3 -0.00049 -0.00414 -0.00194
O4 -0.00238 0.00156 -0.00326
O5 0.00359 0.00147 -0.00166
O6 0.00130 0.00820 0.00482
O7 -0.00640 0.01121 -0.00318
O8 0.00501 0.00720 -0.00061
O9 -0.00727 0.00087 -0.00011
O10 0.00151 -0.00370 0.00749
O11 0.00091 -0.00644 -0.00298
O12 0.00318 -0.00638 -0.00343
O13 0.00476 -0.00493 -0.00029
O14 0.00825 0.00624 -0.00346
O15 0.00493 0.00318 0.00137
O16 0.00065 0.00274 -0.00223
O17 0.00212 -0.00010 0.00057
O18 0.00232 -0.00944 -0.00639
O19 0.00658 -0.00891 0.00147
O20 -0.00691 -0.00163 0.00210
O21 -0.00291 -0.00329 -0.00039
O22 0.00252 -0.00724 0.00987
O23 -0.00641 0.00263 0.00341
O24 -0.00129 0.00404 0.00170
O25 -0.00028 -0.00007 0.00111
O26 0.00059 0.00009 -0.00078
O27 0.00233 0.00012 0.00127
O28 -0.00265 -0.00059 -0.00137
O29 0.00162 -0.00668 -0.00204
O30 -0.00135 -0.00271 -0.00260
O31 0.00007 -0.00062 -0.00085
O32 -0.00128 0.00044 0.00016
O33 0.00013 0.00049 -0.00175
O34 -0.00094 0.00599 -0.00447
O35 -0.00522 0.00342 0.00414
O36 -0.00235 -0.00146 -0.00075
Ti1 -0.00855 0.01972 0.00251
Ti2 0.02195 -0.04113 -0.02000
Ti3 -0.02600 -0.01291 0.01332
Ti4 0.02644 0.01441 0.00968
Ti5 -0.00125 -0.00206 -0.00116
Ti6 0.00630 0.00083 0.00073
Ge1 -0.00631 0.01387 -0.00115
Ge2 -0.02029 -0.00820 0.00769
Ge3 0.01853 -0.03212 -0.01606
Ge4 0.00364 -0.00194 0.00116
Sr1 0.00564 0.00406 -0.00464
Sr2 0.00218 -0.00587 0.00016
Sr3 0.00494 -0.00735 0.00854
Sr4 -0.05113 0.08260 -0.00081
Sr5 -0.00542 -0.00235 -0.00498
Sr6 0.00006 -0.00059 -0.00148
Sr7 0.00405 0.00470 -0.00483
Sr8 0.00086 -0.00109 0.00059
Sr9 -0.00678 -0.00356 -0.00548
Sr10 0.00074 0.00143 0.00268
Sr11 0.00476 -0.01085 0.01000
Sr12 0.00328 -0.00475 0.00010
Ru1 0.00052 -0.00372 0.00084
Ru2 0.01743 0.01115 0.00787

Sr4 moved by -0.00751 0.01298 0.00000
O1 -0.00114 0.00196 -0.00016
O2 0.00157 0.00246 -0.00308
O3 -0.00298 -0.00287 -0.00382
O4 0.00420 -0.00129 0.00282
O5 -0.00504 0.00063 0.00156
O6 -0.00127 -0.00584 -0.00416
O7 0.00748 -0.01297 0.00349
O8 -0.00399 -0.00528 0.00056
O9 0.00560 0.00171 0.00159
O10 -0.00317 0.00554 -0.00933
O11 -0.00587 0.00755 0.00484
O12 -0.00575 0.00645 0.00309
O13 -0.00827 0.01188 -0.00546
O14 -0.00482 -0.00413 0.00056
O15 -0.00770 -0.00471 -0.00197
O16 -0.00045 -0.00460 0.00389
O17 -0.00027 -0.00113 -0.00025
O18 -0.00448 0.00437 0.00280
O19 -0.00472 0.01107 -0.00390
O20 0.00444 0.00231 -0.00062
O21 0.00590 0.00596 0.00332
O22 -0.00489 0.00673 -0.01047
O23 0.00131 -0.00379 -0.00159
O24 -0.00016 -0.00552 -0.00365
O25 -0.00084 -0.00203 0.00033
O26 0.00060 -0.00124 0.00069
O27 -0.00123 0.00167 -0.00094
O28 0.00271 -0.00176 0.00206
O29 -0.00313 0.00460 0.00181
O30 0.00317 0.00242 0.00219
O31 0.00207 -0.00272 0.00382
O32 -0.00120 -0.00114 0.00132
O33 0.00168 -0.00263 -0.00069
O34 -0.00120 -0.00083 0.00096
O35 0.00708 -0.00217 -0.00385
O36 0.00259 0.00332 0.00239
Ti1 0.00832 -0.01538 0.00446
Ti2 -0.02365 0.03863 0.01916
Ti3 0.02562 0.00877 -0.00648
Ti4 -0.02201 -0.02006 -0.01204
Ti5 -0.00011 0.00519 -0.00019
Ti6 -0.00184 0.00515 -0.00323
Ge1 0.00851 -0.01219 -0.00053
Ge2 0.01942 0.00958 -0.00672
Ge3 -0.01607 0.02987 0.01419
Ge4 -0.00472 0.00041 -0.00009
Sr1 -0.00509 -0.00453 0.00389
Sr2 -0.00264 0.00403 0.00077
Sr3 -0.00514 0.00906 -0.00999
Sr4 0.05259 -0.08275 0.00286
Sr5 0.00593 0.00282 0.00420
Sr6 0.00030 0.00206 0.00156
Sr7 -0.00573 -0.00289 0.00550
Sr8 0.00083 0.00131 0.00163
Sr9 0.00667 0.00188 0.00420
Sr10 -0.00123 0.00045 -0.00176
Sr11 -0.00635 0.00900 -0.00914
Sr12 -0.00296 0.00324 -0.00004
Ru1 0.00419 0.00532 0.00232
Ru2 -0.01266 -0.01292 -0.00475

Sr4 moved by 0.00751 0.01298 0.00000
O1 -0.00056 0.00235 -0.00038
O2 0.00155 0.00243 0.00018
O3 -0.00215 -0.00316 -0.00376
O4 -0.00144 0.00292 -0.00191
O5 -0.00642 -0.00132 0.00322
O6 0.00001 -0.00250 -0.00259
O7 0.00663 -0.00506 0.00174
O8 0.00726 -0.00495 -0.00210
O9 0.00604 0.00889 0.00336
O10 0.00385 0.00628 -0.00494
O11 0.00070 0.00756 -0.00303
O12 0.00112 0.00546 0.00612
O13 -0.01035 0.00967 -0.00731
O14 0.00512 -0.00398 -0.00174
O15 -0.00815 -0.01153 -0.00333
O16 -0.00027 -0.00581 0.00378
O17 -0.00313 -0.00346 0.00281
O18 0.00326 0.00506 0.00788
O19 -0.00511 0.00527 -0.00329
O20 -0.00915 0.00291 0.00323
O21 0.00635 0.01158 0.00411
O22 0.00230 0.00677 -0.00508
O23 -0.00165 -0.00118 0.00159
O24 -0.00030 -0.00427 -0.00401
O25 -0.00134 -0.00159 -0.00060
O26 0.00020 -0.00150 -0.00038
O27 -0.00050 -0.00012 -0.00230
O28 -0.00306 0.00252 -0.00262
O29 0.00311 0.00487 -0.00382
O30 -0.00142 -0.00107 -0.00227
O31 0.00272 -0.00078 0.00257
O32 -0.00196 -0.00108 0.00095
O33 0.00147 -0.00208 -0.00057
O34 -0.00047 -0.00381 0.00207
O35 0.00430 -0.00038 -0.00130
O36 -0.00261 -0.00026 -0.00161
Ti1 -0.00974 -0.01585 0.00245
Ti2 -0.02635 0.00957 0.00873
Ti3 0.02453 0.03238 -0.01313
Ti4 0.02811 -0.02102 0.00886
Ti5 0.00398 0.00282 0.00186
Ti6 0.00213 0.00691 -0.00192
Ge1 -0.00623 -0.01200 -0.00103
Ge2 0.01664 0.03115 -0.01485
Ge3 -0.01834 0.00815 0.00618
Ge4 -0.00200 0.00313 0.00038
Sr1 0.00528 -0.00437 -0.00445
Sr2 0.00243 0.00326 0.00040
Sr3 -0.00579 0.00330 -0.00542
Sr4 -0.05078 -0.08255 0.00174
Sr5 0.00531 0.00838 0.00838
Sr6 0.00020 0.00212 -0.00059
Sr7 0.00440 -0.00281 -0.00452
Sr8 0.00095 0.00126 -0.00041
Sr9 0.00559 0.00913 0.00912
Sr10 0.00057 0.00042 0.00283
Sr11 -0.00736 0.00179 -0.00426
Sr12 0.00234 0.00399 -0.00030
Ru1 0.00576 0.00259 0.00328
Ru2 0.02242 -0.01642 0.01192

Sr4 moved by -0.00751 -0.01298 0.00000
O1 -0.00220 -0.00082 -0.00022
O2 0.00178 -0.00538 -0.00309
O3 -0.00131 -0.00384 -0.00200
O4 0.00328 -0.00262 0.00149
O5 0.00500 0.00343 -0.00336
O6 0.00006 0.00490 0.00329
O7 -0.00554 0.00329 -0.00144
O8 -0.00594 0.00690 0.00198
O9 -0.00718 -0.00676 -0.00193
O10 -0.00534 -0.00463 0.00300
O11 -0.00564 -0.00635 0.00490
O12 -0.00387 -0.00562 -0.00628
O13 0.00632 -0.00323 0.00163
O14 -0.00197 0.00610 -0.00110
O15 0.00539 0.00999 0.00272
O16 0.00050 0.00394 -0.00211
O17 0.00493 0.00221 -0.00243
O18 -0.00524 -0.00993 -0.01160
O19 0.00768 -0.00253 0.00082
O20 0.00670 -0.00221 -0.00175
O21 -0.00418 -0.00827 -0.00115
O22 -0.00484 -0.00709 0.00459
O23 -0.00340 0.00000 0.00017
O24 -0.00118 0.00278 0.00204
O25 0.00023 -0.00051 0.00205
O26 0.00098 0.00034 0.00028
O27 0.00161 0.00193 0.00266
O28 0.00311 -0.00493 0.00334
O29 -0.00464 -0.00702 0.00364
O30 0.00325 0.00075 0.00186
O31 -0.00060 -0.00254 0.00038
O32 -0.00050 0.00039 0.00054
O33 0.00034 -0.00006 -0.00188
O34 -0.00170 0.00899 -0.00560
O35 -0.00249 0.00165 0.00164
O36 0.00282 0.00215 0.00323
Ti1 0.00952 0.02006 0.00450
Ti2 0.02480 -0.01287 -0.00996
Ti3 -0.02506 -0.03723 0.02029
Ti4 -0.02368 0.01478 -0.01121
Ti5 -0.00530 0.00030 -0.00322
Ti6 0.00228 -0.00095 -0.00056
Ge1 0.00843 0.01379 -0.00065
Ge2 -0.01741 -0.02915 0.01552
Ge3 0.02070 -0.00976 -0.00773
Ge4 0.00097 -0.00465 0.00069
Sr1 -0.00474 0.00400 0.00370
Sr2 -0.00296 -0.00511 0.00052
Sr3 0.00562 -0.00170 0.00412
Sr4 0.05239 0.08248 0.00030
Sr5 -0.00483 -0.00805 -0.00931
Sr6 0.00016 -0.00065 0.00064
Sr7 -0.00607 0.00452 0.00519
Sr8 0.00074 -0.00104 0.00266
Sr9 -0.00568 -0.01067 -0.01024
Sr10 -0.00107 0.00145 -0.00192
Sr11 0.00575 -0.00350 0.00494
Sr12 -0.00194 -0.00550 0.00038
Ru1 -0.00110 -0.00099 -0.00014
Ru2 -0.01776 0.01508 -0.00889

Sr4 moved by -0.00503 0.00000 0.01413
O1 -0.00387 0.00436 -0.00716
O2 0.00913 -0.00167 -0.01357
O3 -0.00468 -0.00819 -0.00998
O4 0.00015 0.00038 0.00111
O5 0.00333 0.00221 -0.00145
O6 -0.00143 -0.00352 -0.00162
O7 0.00153 -0.00499 0.00324
O8 -0.00548 0.00059 0.00997
O9 0.00169 -0.00026 0.00774
O10 0.00204 -0.00728 -0.00174
O11 -0.01313 0.00043 0.00591
O12 0.00072 0.00689 0.00202
O13 0.00118 0.00189 0.00664
O14 -0.00412 0.00127 0.00896
O15 -0.00024 0.00273 0.00289
O16 -0.00040 0.00255 0.00074
O17 0.00455 0.00102 -0.00098
O18 -0.00023 0.00312 -0.00506
O19 0.00221 0.00127 0.00797
O20 -0.00165 0.00038 0.00378
O21 0.00179 0.00181 0.01080
O22 -0.00004 -0.00684 -0.00424
O23 0.00125 -0.00221 -0.00032
O24 -0.00116 -0.00407 -0.00097
O25 -0.00068 -0.00148 -0.00060
O26 0.00008 -0.00031 -0.00142
O27 -0.00058 -0.00108 -0.00525
O28 0.00010 -0.00203 0.00183
O29 -0.01087 -0.00129 0.00041
O30 0.00191 0.00113 0.00116
O31 0.00002 0.00030 -0.00398
O32 -0.00107 -0.00034 -0.00070
O33 0.00085 -0.00029 -0.00296
O34 -0.00145 0.00589 -0.00255
O35 0.00411 -0.00045 -0.00183
O36 -0.00052 0.00118 0.00149
Ti1 0.00484 0.00268 0.05371
Ti2 -0.00945 0.02532 -0.00835
Ti3 -0.01039 -0.02683 -0.00624
Ti4 0.00810 -0.00316 -0.02106
Ti5 -0.00094 0.00439 0.00361
Ti6 0.00165 -0.00010 0.00304
Ge1 0.00264 0.00093 0.03942
Ge2 -0.00750 -0.02026 -0.00620
Ge3 -0.00616 0.02040 -0.00738
Ge4 -0.00014 -0.00426 0.00594
Sr1 -0.01162 -0.00023 0.00627
Sr2 -0.00182 -0.00038 -0.00088
Sr3 0.00458 -0.00470 -0.00046
Sr4 0.03441 0.00126 -0.09011
Sr5 0.00494 0.00567 0.00016
Sr6 -0.00181 0.00011 0.00600
Sr7 -0.01351 0.00099 0.00655
Sr8 -0.00113 0.00065 0.00706
Sr9 0.00460 0.00462 0.00076
Sr10 0.00310 0.00109 0.00391
Sr11 0.00419 -0.00621 0.00169
Sr12 -0.00170 -0.00127 -0.00163
Ru1 0.00325 0.00534 0.00733
Ru2 0.00479 0.00084 -0.01347

Sr4 moved by 0.00503 0.00000 -0.01413
O1 0.00115 -0.00287 0.00660
O2 -0.00580 -0.00128 0.01067
O3 0.00126 0.00124 0.00428
O4 0.00169 -0.00010 -0.00150
O5 -0.00476 -0.00007 0.00136
O6 0.00150 0.00591 0.00236
O7 -0.00043 0.00320 -0.00291
O8 0.00664 0.00063 -0.01005
O9 -0.00289 0.00243 -0.00621
O10 -0.00373 0.00905 0.00044
O11 0.00819 0.00073 -0.00365
O12 -0.00354 -0.00705 -0.00156
O13 -0.00473 0.00505 -0.01232
O14 0.00739 0.00163 -0.01182
O15 -0.00250 -0.00422 -0.00347
O16 0.00062 -0.00443 0.00088
O17 -0.00275 -0.00228 0.00129
O18 -0.00173 -0.00806 0.00085
O19 -0.00027 0.00093 -0.01047
O20 -0.00079 0.00031 -0.00232
O21 0.00047 0.00144 -0.00791
O22 -0.00231 0.00643 0.00320
O23 -0.00636 0.00107 0.00209
O24 -0.00031 0.00260 -0.00105
O25 -0.00043 -0.00063 0.00204
O26 0.00111 -0.00086 0.00133
O27 0.00165 0.00284 0.00555
O28 -0.00008 -0.00034 -0.00116
O29 0.00941 -0.00083 -0.00091
O30 -0.00011 -0.00146 -0.00161
O31 0.00207 -0.00360 0.00690
O32 -0.00140 -0.00035 0.00219
O33 0.00096 -0.00186 0.00051
O34 -0.00071 -0.00071 -0.00093
O35 -0.00228 0.00168 0.00220
O36 0.00076 0.00068 0.00018
Ti1 -0.00524 0.00160 -0.04789
Ti2 0.00809 -0.02833 0.00673
Ti3 0.01019 0.02239 0.01268
Ti4 -0.00391 -0.00278 0.01842
Ti5 -0.00037 -0.00124 -0.00493
Ti6 0.00282 0.00604 -0.00549
Ge1 -0.00031 0.00081 -0.04019
Ge2 0.00646 0.02186 0.00748
Ge3 0.00835 -0.02224 0.00614
Ge4 -0.00093 0.00278 -0.00491
Sr1 0.01195 -0.00019 -0.00699
Sr2 0.00132 -0.00149 0.00180
Sr3 -0.00475 0.00634 -0.00077
Sr4 -0.03269 -0.00141 0.09228
Sr5 -0.00443 -0.00527 -0.00087
Sr6 0.00216 0.00141 -0.00594
Sr7 0.01207 0.00077 -0.00591
Sr8 0.00282 -0.00048 -0.00483
Sr9 -0.00473 -0.00625 -0.00211
Sr10 -0.00359 0.00078 -0.00300
Sr11 -0.00581 0.00445 -0.00107
Sr12 0.00205 -0.00021 0.00171
Ru1 0.00140 -0.00378 -0.00423
Ru2 0.00010 -0.00243 0.01675

Sr6 moved by 0.00751 -0.01298 0.00000
O1 0.00446 -0.00858 0.00236
O2 0.00790 0.00281 -0.00336
O3 0.00430 0.00193 -0.00077
O4 0.00117 0.00251 -0.00115
O5 0.00343 0.00174 -0.00193
O6 0.00377 -0.00413 -0.00188
O7 0.00058 -0.00211 -0.00003
O8 0.00048 -0.00338 0.00196
O9 0.00112 0.00031 0.00189
O10 0.00377 -0.00709 0.00774
O11 -0.00589 0.00361 0.00321
O12 -0.00151 0.00542 0.00266
O13 -0.00158 0.00502 -0.00299
O14 0.00233 0.00220 -0.00262
O15 0.00048 -0.00183 0.00071
O16 0.00331 -0.00614 0.00899
O17 0.00354 -0.00741 -0.00414
O18 0.00325 -0.00867 -0.00542
O19 0.00016 0.00174 -0.00317
O20 -0.00131 0.00101 0.00018
O21 0.00063 0.00362 0.00129
O22 -0.00100 0.00344 -0.00273
O23 -0.00829 0.00206 0.00469
O24 -0.00340 -0.00334 -0.00289
O25 0.00203 -0.01011 0.00287
O26 -0.00630 -0.00371 0.00148
O27 -0.00763 -0.00220 -0.00217
O28 -0.00304 0.00055 -0.00263
O29 0.00299 -0.00023 -0.00135
O30 0.00170 0.00670 0.00410
O31 -0.00565 0.01025 -0.00181
O32 0.00356 0.00377 -0.00019
O33 -0.00667 -0.00141 -0.00171
O34 -0.00395 0.00345 -0.00456
O35 0.00529 -0.00632 -0.00399
O36 -0.00110 0.00018 0.00080
Ti1 -0.02772 -0.01117 0.01373
Ti2 -0.01079 0.01514 -0.00245
Ti3 -0.00212 -0.00612 0.00415
Ti4 0.00524 -0.00586 -0.00032
Ti5 0.02231 0.01817 0.00961
Ti6 0.02353 -0.03659 -0.02096
Ge1 0.01893 -0.03011 -0.01567
Ge2 -0.00784 0.01433 -0.00002
Ge3 0.00480 -0.00210 -0.00006
Ge4 0.01740 0.01224 0.00780
Sr1 -0.00534 -0.00310 -0.00529
Sr2 0.00004 -0.00236 -0.00100
Sr3 0.00545 0.00538 -0.00522
Sr4 0.00074 -0.00141 0.00061
Sr5 -0.00615 -0.00224 -0.00485
Sr6 -0.04659 0.08670 -0.00009
Sr7 0.00483 -0.00885 0.00948
Sr8 0.00411 -0.00400 0.00080
Sr9 0.00481 0.00311 -0.00544
Sr10 0.00184 -0.00392 0.00068
Sr11 0.00369 -0.00953 0.00956
Sr12 0.00136 0.00001 0.00216
Ru1 -0.01715 -0.00843 0.00742
Ru2 0.00167 -0.00497 0.00183

Sr6 moved by -0.00751 0.01298 0.00000
O1 -0.00725 0.01005 -0.00293
O2 -0.00447 -0.00662 0.00045
O3 -0.00774 -0.00891 -0.00495
O4 0.00063 -0.00219 0.00072
O5 -0.00488 0.00039 0.00184
O6 -0.00370 0.00665 0.00250
O7 0.00051 0.00036 0.00034
O8 0.00073 0.00455 -0.00207
O9 -0.00224 0.00176 -0.00048
O10 -0.00505 0.00827 -0.01001
O11 0.00078 -0.00246 -0.00138
O12 -0.00102 -0.00518 -0.00301
O13 -0.00187 0.00194 -0.00274
O14 0.00097 0.00076 -0.00025
O15 -0.00322 0.00033 -0.00129
O16 -0.00329 0.00462 -0.00717
O17 -0.00159 0.00611 0.00454
O18 -0.00543 0.00335 0.00200
O19 0.00166 0.00038 0.00075
O20 -0.00116 -0.00032 0.00129
O21 0.00149 -0.00031 0.00166
O22 -0.00151 -0.00367 0.00233
O23 0.00324 -0.00321 -0.00295
O24 0.00195 0.00184 0.00090
O25 -0.00305 0.00800 -0.00141
O26 0.00752 0.00255 -0.00159
O27 0.00933 0.00348 0.00247
O28 0.00308 -0.00296 0.00333
O29 -0.00444 -0.00191 0.00126
O30 0.00011 -0.00704 -0.00456
O31 0.00776 -0.01354 0.00475
O32 -0.00619 -0.00357 0.00170
O33 0.00793 -0.00023 -0.00069
O34 0.00181 0.00174 0.00109
O35 -0.00357 0.00762 0.00422
O36 0.00128 0.00166 0.00081
Ti1 0.02729 0.01561 -0.00693
Ti2 0.00942 -0.01824 0.00136
Ti3 0.00192 0.00183 0.00252
Ti4 -0.00077 -0.00005 -0.00215
Ti5 -0.02366 -0.01473 -0.01085
Ti6 -0.01947 0.04317 0.01898
Ge1 -0.01646 0.03134 0.01381
Ge2 0.00680 -0.01290 0.00087
Ge3 -0.00265 0.00035 -0.00141
Ge4 -0.01845 -0.01397 -0.00683
Sr1 0.00583 0.00273 0.00452
Sr2 -0.00053 0.00047 0.00193
Sr3 -0.00559 -0.00381 0.00394
Sr4 0.00095 0.00122 0.00161
Sr5 0.00672 0.00262 0.00409
Sr6 0.04708 -0.08530 0.00004
Sr7 -0.00643 0.01052 -0.00863
Sr8 -0.00245 0.00418 0.00144
Sr9 -0.00498 -0.00470 0.00414
Sr10 -0.00229 0.00581 0.00024
Sr11 -0.00539 0.00786 -0.00906
Sr12 -0.00100 -0.00150 -0.00209
Ru1 0.02194 0.00985 -0.00436
Ru2 0.00302 0.00342 0.00131

Sr6 moved by 0.00751 0.01298 0.00000
O1 -0.00767 0.00208 -0.00081
O2 0.00611 -0.00681 -0.00207
O3 -0.00949 -0.01650 -0.00700
O4 0.00200 -0.00567 0.00277
O5 -0.00574 -0.00106 0.00217
O6 0.00289 0.00606 0.00507
O7 0.00105 0.00123 -0.00037
O8 0.00122 0.00441 0.00089
O9 -0.00094 0.00113 -0.00067
O10 0.00306 0.00748 -0.00519
O11 -0.00127 -0.00004 0.00139
O12 -0.00099 -0.00422 -0.00337
O13 -0.00226 0.00208 -0.00335
O14 0.00064 0.00037 -0.00113
O15 -0.00214 -0.00135 -0.00228
O16 0.00432 0.00518 -0.00314
O17 0.00348 0.00596 -0.00409
O18 0.00181 0.00256 0.00598
O19 0.00288 0.00166 0.00021
O20 -0.00229 -0.00017 0.00122
O21 0.00178 0.00086 0.00235
O22 -0.00071 -0.00719 0.00372
O23 0.00075 -0.00129 -0.00041
O24 -0.00349 -0.00216 -0.00343
O25 -0.00556 0.00222 -0.00111
O26 -0.00624 0.00257 0.00162
O27 0.00592 0.01029 0.00294
O28 -0.00236 0.00141 -0.00130
O29 -0.00751 -0.00431 0.00432
O30 0.00158 -0.00328 -0.00261
O31 0.00715 -0.00609 0.00317
O32 0.00317 -0.00141 -0.00022
O33 0.00605 0.00812 0.00141
O34 -0.00250 0.00357 -0.00196
O35 0.00444 0.00745 -0.00404
O36 -0.00335 -0.00022 -0.00205
Ti1 0.02521 0.04490 -0.01753
Ti2 -0.00865 -0.01726 0.00094
Ti3 0.00446 0.00083 0.00393
Ti4 0.00145 0.00163 -0.00287
Ti5 0.02216 -0.01508 0.00938
Ti6 -0.02251 0.01429 0.00834
Ge1 -0.01868 0.01012 0.00645
Ge2 -0.00807 -0.01247 0.00041
Ge3 0.00003 0.00276 -0.00108
Ge4 0.01790 -0.01363 0.00811
Sr1 0.00556 0.00912 0.00932
Sr2 -0.00045 0.00015 -0.00043
Sr3 0.00529 -0.00385 -0.00512
Sr4 0.00085 0.00130 -0.00052
Sr5 0.00565 0.00945 0.00870
Sr6 -0.05036 -0.08727 0.00110
Sr7 -0.00740 0.00354 -0.00420
Sr8 0.00285 0.00474 0.00132
Sr9 0.00419 -0.00449 -0.00507
Sr10 0.00269 0.00511 0.00065
Sr11 -0.00589 0.00144 -0.00419
Sr12 0.00141 -0.00152 0.00226
Ru1 0.02041 0.03128 -0.01031
Ru2 0.00610 0.00004 0.00173

Sr6 moved by -0.00751 -0.01298 0.00000
O1 0.00422 -0.00116 0.00027
O2 -0.00296 0.00302 -0.00077
O3 0.00604 0.00951 0.00132
O4 -0.00016 0.00591 -0.00317
O5 0.00424 0.00317 -0.00225
O6 -0.00265 -0.00334 -0.00464
O7 0.00004 -0.00299 0.00068
O8 -0.00001 -0.00325 -0.00100
O9 -0.00019 0.00093 0.00208
O10 -0.00452 -0.00608 0.00309
O11 -0.00377 0.00118 0.00037
O12 -0.00156 0.00444 0.00301
O13 -0.00117 0.00489 -0.00239
O14 0.00266 0.00259 -0.00175
O15 -0.00060 -0.00014 0.00171
O16 -0.00412 -0.00690 0.00483
O17 -0.00153 -0.00715 0.00449
O18 -0.00417 -0.00809 -0.00926
O19 -0.00107 0.00046 -0.00265
O20 -0.00016 0.00086 0.00025
O21 0.00035 0.00247 0.00060
O22 -0.00184 0.00700 -0.00414
O23 -0.00584 0.00016 0.00220
O24 0.00202 0.00068 0.00143
O25 0.00511 -0.00383 0.00253
O26 0.00746 -0.00374 -0.00173
O27 -0.00475 -0.00852 -0.00260
O28 0.00242 -0.00381 0.00203
O29 0.00610 0.00218 -0.00445
O30 0.00027 0.00299 0.00219
O31 -0.00506 0.00279 -0.00023
O32 -0.00558 0.00166 0.00169
O33 -0.00428 -0.01021 -0.00385
O34 0.00030 0.00163 -0.00156
O35 -0.00272 -0.00626 0.00428
O36 0.00358 0.00206 0.00371
Ti1 -0.02578 -0.04130 0.02475
Ti2 0.00728 0.01405 -0.00202
Ti3 -0.00461 -0.00514 0.00274
Ti4 0.00294 -0.00755 0.00038
Ti5 -0.02351 0.01796 -0.01061
Ti6 0.02674 -0.00850 -0.01071
Ge1 0.02103 -0.00827 -0.00800
Ge2 0.00703 0.01402 0.00044
Ge3 0.00217 -0.00453 -0.00038
Ge4 -0.01895 0.01237 -0.00713
Sr1 -0.00509 -0.00963 -0.01027
Sr2 -0.00004 -0.00203 0.00131
Sr3 -0.00543 0.00553 0.00385
Sr4 0.00085 -0.00149 0.00278
Sr5 -0.00506 -0.00895 -0.00929
Sr6 0.05104 0.08920 -0.00123
Sr7 0.00578 -0.00174 0.00488
Sr8 -0.00111 -0.00457 0.00093
Sr9 -0.00437 0.00282 0.00378
Sr10 -0.00323 -0.00323 0.00028
Sr11 0.00421 -0.00325 0.00486
Sr12 -0.00105 0.00004 -0.00219
Ru1 -0.01550 -0.02933 0.01310
Ru2 -0.00144 -0.00159 0.00140

Sr6 moved by -0.00503 0.00000 0.01413
O1 0.00007 0.00127 0.00885
O2 -0.00415 -0.00126 0.00910
O3 0.00154 0.00359 0.00277
O4 0.00021 0.00345 -0.00164
O5 0.00135 0.00203 -0.00091
O6 0.00412 0.01167 0.00171
O7 -0.00108 0.00257 -0.00576
O8 0.00767 0.00115 -0.01122
O9 -0.00317 -0.00292 -0.00635
O10 0.00002 -0.00366 -0.00286
O11 0.00092 -0.00109 -0.00016
O12 -0.00166 -0.00319 -0.00030
O13 -0.00204 0.00332 -0.00460
O14 0.00118 0.00173 -0.00299
O15 -0.00310 -0.00287 -0.00605
O16 0.00202 -0.00804 0.00045
O17 -0.01049 -0.00052 0.00379
O18 0.00115 0.00526 -0.00019
O19 -0.00043 0.00312 -0.00687
O20 -0.00050 0.00040 -0.00119
O21 0.00080 0.00196 -0.00058
O22 -0.00155 0.00330 -0.00076
O23 0.00031 -0.00176 -0.00083
O24 -0.00125 -0.00071 -0.00046
O25 0.00096 -0.00211 0.00903
O26 0.00344 -0.00047 0.00133
O27 0.00270 0.00084 0.00915
O28 -0.00065 -0.00061 0.00076
O29 0.00314 0.00086 -0.00114
O30 -0.00076 -0.00504 -0.00180
O31 0.00195 -0.00538 0.00446
O32 -0.00714 -0.00195 0.01014
O33 0.00268 -0.00194 0.00730
O34 -0.00227 0.00377 -0.00102
O35 -0.00743 0.00099 0.00318
O36 -0.00086 -0.00005 0.00165
Ti1 -0.01184 -0.02799 -0.00643
Ti2 0.00161 -0.00436 0.04598
Ti3 0.00022 0.00010 0.00840
Ti4 0.00243 -0.00575 0.00451
Ti5 0.00395 0.00186 -0.01883
Ti6 -0.00563 0.02990 -0.00896
Ge1 -0.00620 0.02172 -0.00772
Ge2 0.00223 0.00048 0.03981
Ge3 0.00143 -0.00365 0.00452
Ge4 0.00368 -0.00069 -0.01413
Sr1 0.00497 0.00570 0.00031
Sr2 -0.00213 -0.00083 0.00613
Sr3 -0.01262 0.00072 0.00660
Sr4 -0.00113 0.00035 0.00708
Sr5 0.00499 0.00568 0.00082
Sr6 0.03391 0.00223 -0.09247
Sr7 0.00392 -0.00429 0.00176
Sr8 -0.00117 0.00014 -0.00060
Sr9 -0.01134 -0.00114 0.00491
Sr10 -0.00164 0.00097 -0.00127
Sr11 0.00331 -0.00623 0.00058
Sr12 0.00347 -0.00079 0.00392
Ru1 -0.00714 -0.02367 -0.00779
Ru2 0.00302 0.00182 0.00679

Sr6 moved by 0.00503 0.00000 -0.01413
O1 -0.00291 0.00015 -0.00936
O2 0.00744 -0.00173 -0.01198
O3 -0.00502 -0.01060 -0.00851
O4 0.00160 -0.00315 0.00119
O5 -0.00277 0.00007 0.00077
O6 -0.00388 -0.00908 -0.00168
O7 0.00221 -0.00438 0.00610
O8 -0.00646 0.00001 0.01110
O9 0.00209 0.00504 0.00781
O10 -0.00126 0.00486 0.00004
O11 -0.00603 0.00227 0.00193
O12 -0.00087 0.00343 -0.00011
O13 -0.00141 0.00365 -0.00113
O14 0.00213 0.00122 0.00011
O15 0.00032 0.00134 0.00544
O16 -0.00205 0.00651 0.00195
O17 0.01240 -0.00073 -0.00306
O18 -0.00356 -0.01076 -0.00251
O19 0.00221 -0.00095 0.00440
O20 -0.00198 0.00029 0.00267
O21 0.00132 0.00135 0.00353
O22 -0.00098 -0.00350 0.00039
O23 -0.00539 0.00058 0.00264
O24 -0.00021 -0.00078 -0.00151
O25 -0.00197 0.00008 -0.00763
O26 -0.00224 -0.00069 -0.00143
O27 -0.00148 0.00090 -0.00888
O28 0.00072 -0.00180 -0.00003
O29 -0.00458 -0.00297 0.00106
O30 0.00260 0.00473 0.00141
O31 0.00018 0.00205 -0.00151
O32 0.00468 0.00130 -0.00863
O33 -0.00097 -0.00012 -0.00967
O34 0.00011 0.00140 -0.00250
O35 0.00918 0.00025 -0.00330
O36 0.00107 0.00191 -0.00003
Ti1 0.01163 0.03212 0.01284
Ti2 -0.00314 0.00121 -0.04811
Ti3 -0.00040 -0.00436 -0.00169
Ti4 0.00204 -0.00022 -0.00696
Ti5 -0.00549 0.00129 0.01732
Ti6 0.01004 -0.02383 0.00622
Ge1 0.00839 -0.02011 0.00647
Ge2 -0.00312 0.00102 -0.03808
Ge3 0.00072 0.00192 -0.00602
Ge4 -0.00457 -0.00080 0.01534
Sr1 -0.00447 -0.00613 -0.00102
Sr2 0.00163 -0.00101 -0.00522
Sr3 0.01226 0.00091 -0.00785
Sr4 0.00282 -0.00058 -0.00486
Sr5 -0.00443 -0.00525 -0.00164
Sr6 -0.03340 -0.00060 0.09265
Sr7 -0.00555 0.00604 -0.00114
Sr8 0.00287 0.00007 0.00284
Sr9 0.01138 -0.00049 -0.00623
Sr10 0.00115 0.00090 0.00219
Sr11 -0.00498 0.00448 0.00015
Sr12 -0.00311 -0.00070 -0.00386
Ru1 0.01185 0.02538 0.01116
Ru2 0.00165 -0.00339 -0.00369

Sr7 moved by 0.00751 -0.01298 0.00000
O1 -0.00421 0.00228 -0.00307
O2 0.00449 -0.00823 -0.00594
O3 -0.00420 -0.00631 -0.00471
O4 0.00079 -0.00071 -0.00092
O5 -0.00182 0.00158 0.00044
O6 -0.00069 0.00219 -0.00048
O7 0.00107 0.00284 -0.00293
O8 -0.00336 0.00365 0.00233
O9 -0.00271 -0.00167 -0.00178
O10 -0.00180 0.00186 -0.00345
O11 -0.00269 -0.00336 0.00254
O12 0.00040 -0.00075 0.00098
O13 -0.00452 0.00385 -0.00441
O14 0.00259 0.00202 -0.00075
O15 -0.00182 0.00427 0.00258
O16 -0.00673 0.01029 -0.00221
O17 0.00731 0.00438 -0.00177
O18 -0.00769 -0.00660 -0.00433
O19 0.00415 -0.00503 0.00897
O20 0.00184 -0.00569 -0.00058
O21 0.00478 -0.00559 -0.00285
O22 0.00406 -0.01038 0.00254
O23 0.00232 0.00507 0.00008
O24 0.00570 0.00345 0.00078
O25 0.00017 0.00227 -0.00204
O26 0.00417 0.00024 -0.00127
O27 0.00500 -0.00515 -0.00337
O28 0.00693 -0.00988 0.00336
O29 -0.00662 -0.00320 0.00140
O30 -0.00472 -0.00215 -0.00144
O31 0.00382 -0.00729 0.00915
O32 -0.00751 0.00236 0.00507
O33 0.00173 0.00556 0.00271
O34 -0.00048 0.00349 -0.00098
O35 0.00061 0.00172 -0.00010
O36 0.00084 -0.00061 0.00084
Ti1 0.02537 0.02004 0.01458
Ti2 0.00354 -0.00373 0.00147
Ti3 -0.00022 -0.00572 0.00221
Ti4 -0.00613 0.01445 -0.00254
Ti5 -0.02589 -0.00948 0.00872
Ti6 0.02543 -0.03556 -0.02124
Ge1 -0.00610 0.01398 -0.00063
Ge2 0.01667 -0.02920 -0.01385
Ge3 -0.01901 -0.00954 0.00636
Ge4 -0.00194 -0.00492 0.00039
Sr1 0.00105 0.00045 0.00190
Sr2 0.00500 -0.00966 0.01019
Sr3 0.00216 -0.00427 -0.00091
Sr4 0.00581 0.00370 -0.00401
Sr5 0.00339 -0.00382 -0.00038
Sr6 0.00576 -0.00891 0.00921
Sr7 -0.05246 0.08382 -0.00141
Sr8 -0.00597 -0.00266 -0.00355
Sr9 0.00002 -0.00226 -0.00122
Sr10 0.00494 0.00539 -0.00387
Sr11 -0.00075 -0.00202 -0.00126
Sr12 -0.00556 -0.00351 -0.00472
Ru1 0.00601 0.00032 0.00199
Ru2 0.01769 0.01230 0.00810

Sr7 moved by -0.00751 0.01298 0.00000
O1 0.00146 -0.00073 0.00250
O2 -0.00131 0.00534 0.00299
O3 0.00072 -0.00067 -0.00104
O4 0.00105 0.00098 0.00053
O5 0.00038 0.00053 -0.00055
O6 0.00074 0.00019 0.00117
O7 0.00005 -0.00462 0.00322
O8 0.00457 -0.00249 -0.00246
O9 0.00160 0.00375 0.00321
O10 0.00031 -0.00033 0.00143
O11 -0.00240 0.00452 -0.00074
O12 -0.00294 0.00095 -0.00137
O13 0.00107 0.00309 -0.00131
O14 0.00069 0.00090 -0.00211
O15 -0.00095 -0.00581 -0.00321
O16 0.00696 -0.01217 0.00386
O17 -0.00560 -0.00477 0.00212
O18 0.00479 0.00202 0.00085
O19 -0.00251 0.00747 -0.01122
O20 -0.00422 0.00636 0.00219
O21 -0.00265 0.00880 0.00589
O22 -0.00666 0.01015 -0.00295
O23 -0.00723 -0.00696 0.00165
O24 -0.00715 -0.00494 -0.00277
O25 -0.00130 -0.00436 0.00349
O26 -0.00297 -0.00138 0.00117
O27 -0.00387 0.00708 0.00365
O28 -0.00682 0.00753 -0.00264
O29 0.00519 0.00110 -0.00151
O30 0.00719 0.00130 0.00096
O31 -0.00151 0.00363 -0.00639
O32 0.00501 -0.00306 -0.00356
O33 0.00010 -0.00769 -0.00513
O34 -0.00168 0.00168 -0.00252
O35 0.00122 -0.00047 0.00044
O36 -0.00061 0.00249 0.00081
Ti1 -0.02557 -0.01606 -0.00799
Ti2 -0.00487 0.00055 -0.00278
Ti3 0.00006 0.00147 0.00449
Ti4 0.01062 -0.02046 -0.00019
Ti5 0.02477 0.01249 -0.01018
Ti6 -0.02063 0.04088 0.01828
Ge1 0.00825 -0.01220 -0.00065
Ge2 -0.01801 0.03119 0.01529
Ge3 0.02099 0.00793 -0.00775
Ge4 0.00085 0.00340 0.00065
Sr1 -0.00052 -0.00088 -0.00266
Sr2 -0.00544 0.00770 -0.00910
Sr3 -0.00234 0.00587 -0.00039
Sr4 -0.00409 -0.00396 0.00626
Sr5 -0.00282 0.00427 -0.00038
Sr6 -0.00546 0.01049 -0.00931
Sr7 0.05086 -0.08197 0.00229
Sr8 0.00762 0.00291 0.00577
Sr9 -0.00017 0.00061 -0.00006
Sr10 -0.00545 -0.00347 0.00477
Sr11 -0.00090 0.00027 0.00192
Sr12 0.00594 0.00198 0.00480
Ru1 -0.00132 0.00128 0.00115
Ru2 -0.01311 -0.01366 -0.00495

Sr7 moved by 0.00751 0.01298 0.00000
O1 -0.00391 0.00302 -0.00192
O2 0.00415 0.00513 -0.00552
O3 -0.00460 -0.00501 -0.00562
O4 0.00243 0.00105 0.00074
O5 -0.00045 0.00052 -0.00110
O6 0.00030 0.00008 0.00064
O7 0.00014 -0.00587 0.00306
O8 0.00182 -0.00003 0.00043
O9 -0.00283 0.00006 -0.00132
O10 0.00103 0.00143 0.00016
O11 -0.00242 0.00451 0.00259
O12 -0.00233 -0.00090 -0.00260
O13 -0.00485 0.00704 -0.00573
O14 -0.00229 -0.00145 0.00101
O15 -0.00092 -0.00434 -0.00336
O16 0.00621 -0.00486 0.00237
O17 0.00472 -0.00461 -0.00020
O18 0.00405 0.00710 0.00105
O19 0.00475 0.00759 -0.00587
O20 0.00261 0.00655 -0.00189
O21 0.00495 0.00900 0.01085
O22 -0.00900 0.00339 -0.00245
O23 0.00336 -0.00697 -0.00088
O24 -0.00757 -0.01167 -0.00411
O25 -0.00017 -0.00753 0.00494
O26 -0.00502 -0.00294 0.00302
O27 0.00310 0.00631 0.00673
O28 -0.00862 0.00416 -0.00351
O29 -0.00872 0.00129 0.00237
O30 0.00761 0.00769 0.00233
O31 0.00556 0.00423 -0.00243
O32 0.00228 -0.00101 -0.00075
O33 0.00109 -0.00431 -0.00374
O34 -0.00179 0.00119 -0.00240
O35 0.00103 -0.00011 -0.00055
O36 -0.00013 0.00191 0.00039
Ti1 0.02502 -0.01516 0.01297
Ti2 -0.00115 0.00260 -0.00102
Ti3 0.00404 -0.00042 0.00581
Ti4 -0.00742 -0.02028 -0.00213
Ti5 0.02308 0.03785 -0.01804
Ti6 -0.02337 0.01408 0.00824
Ge1 -0.00604 -0.01202 -0.00091
Ge2 -0.02007 0.00953 0.00743
Ge3 0.01891 0.02920 -0.01564
Ge4 0.00322 0.00046 0.00139
Sr1 0.00132 -0.00058 0.00185
Sr2 -0.00632 0.00167 -0.00461
Sr3 0.00271 0.00511 -0.00071
Sr4 0.00603 -0.00371 -0.00374
Sr5 0.00226 0.00495 -0.00064
Sr6 -0.00641 0.00335 -0.00454
Sr7 -0.05147 -0.08148 0.00035
Sr8 0.00661 0.00984 0.01064
Sr9 -0.00015 0.00042 -0.00214
Sr10 0.00469 -0.00318 -0.00352
Sr11 -0.00083 0.00032 -0.00020
Sr12 0.00544 0.00759 0.00910
Ru1 0.00147 0.00459 0.00166
Ru2 0.02284 -0.01635 0.01161

Sr7 moved by -0.00751 -0.01298 0.00000
O1 0.00114 -0.00150 0.00132
O2 -0.00097 -0.00813 0.00256
O3 0.00115 -0.00199 -0.00010
O4 -0.00060 -0.00078 -0.00114
O5 -0.00098 0.00159 0.00099
O6 -0.00024 0.00231 0.00006
O7 0.00095 0.00411 -0.00278
O8 -0.00066 0.00121 -0.00051
O9 0.00171 0.00206 0.00275
O10 -0.00250 0.00008 -0.00216
O11 -0.00267 -0.00335 -0.00078
O12 -0.00022 0.00108 0.00218
O13 0.00139 -0.00006 -0.00001
O14 0.00562 0.00439 -0.00394
O15 -0.00182 0.00281 0.00274
O16 -0.00597 0.00299 -0.00072
O17 -0.00275 0.00422 0.00049
O18 -0.00625 -0.01227 -0.00456
O19 -0.00293 -0.00534 0.00351
O20 -0.00498 -0.00582 0.00348
O21 -0.00302 -0.00600 -0.00765
O22 0.00577 -0.00415 0.00208
O23 -0.00857 0.00506 0.00269
O24 0.00612 0.01019 0.00212
O25 -0.00093 0.00542 -0.00347
O26 0.00618 0.00179 -0.00308
O27 -0.00180 -0.00416 -0.00662
O28 0.00918 -0.00605 0.00416
O29 0.00728 -0.00341 -0.00247
O30 -0.00575 -0.00804 -0.00274
O31 -0.00341 -0.00770 0.00530
O32 -0.00473 0.00030 0.00222
O33 0.00070 0.00216 0.00130
O34 -0.00037 0.00399 -0.00110
O35 0.00080 0.00136 0.00088
O36 0.00035 -0.00003 0.00127
Ti1 -0.02518 0.01974 -0.00638
Ti2 -0.00015 -0.00577 -0.00030
Ti3 -0.00424 -0.00383 0.00091
Ti4 0.01189 0.01441 -0.00060
Ti5 -0.02406 -0.03412 0.01624
Ti6 0.02803 -0.00799 -0.01082
Ge1 0.00818 0.01370 -0.00036
Ge2 0.01883 -0.00815 -0.00629
Ge3 -0.01705 -0.03145 0.01456
Ge4 -0.00427 -0.00198 -0.00034
Sr1 -0.00079 0.00016 -0.00261
Sr2 0.00586 -0.00350 0.00554
Sr3 -0.00282 -0.00350 -0.00058
Sr4 -0.00432 0.00356 0.00598
Sr5 -0.00177 -0.00451 -0.00013
Sr6 0.00673 -0.00191 0.00460
Sr7 0.04987 0.08316 0.00046
Sr8 -0.00497 -0.00974 -0.00858
Sr9 0.00000 -0.00207 0.00083
Sr10 -0.00520 0.00501 0.00442
Sr11 -0.00082 -0.00207 0.00089
Sr12 -0.00503 -0.00900 -0.00887
Ru1 0.00318 -0.00300 0.00147
Ru2 -0.01815 0.01454 -0.00838

Sr7 moved by -0.00503 0.00000 0.01413
O1 -0.00205 0.00054 0.00042
O2 -0.00987 -0.00139 0.00255
O3 -0.00243 -0.00374 -0.00222
O4 -0.00223 0.00467 -0.00755
O5 -0.00008 0.00097 -0.00168
O6 -0.00018 0.00147 -0.00125
O7 0.00001 0.00275 0.00000
O8 0.00438 -0.00104 -0.00119
O9 0.00036 0.00236 0.00214
O10 -0.00195 0.00270 -0.00638
O11 0.00465 0.00065 -0.01092
O12 -0.00237 -0.00179 -0.00563
O13 -0.00161 0.00276 -0.00137
O14 0.00560 0.00324 -0.00268
O15 -0.00183 -0.00423 -0.00032
O16 0.00112 -0.00459 0.00395
O17 -0.00481 -0.00059 0.01041
O18 -0.00001 -0.00226 0.00753
O19 0.00215 -0.00559 -0.00450
O20 -0.01060 0.00038 0.00360
O21 0.00193 0.00743 0.00002
O22 0.00017 -0.00003 0.00902
O23 -0.00849 -0.00041 0.01125
O24 0.00021 0.00270 0.00208
O25 -0.00207 0.00379 -0.00091
O26 0.00357 0.00032 -0.00161
O27 0.00301 0.00848 0.00073
O28 0.00336 -0.00237 0.00958
O29 -0.00136 -0.00112 0.00310
O30 0.00326 -0.00097 0.00739
O31 0.00344 -0.00915 0.00056
O32 0.00253 -0.00188 -0.00082
O33 0.00043 -0.00440 -0.00208
O34 -0.00116 0.00186 -0.00349
O35 0.00033 0.00033 -0.00122
O36 -0.00209 -0.00255 -0.00570
Ti1 0.00632 0.00205 -0.01626
Ti2 -0.00090 -0.00456 0.00361
Ti3 -0.00086 0.00069 0.00802
Ti4 0.00746 -0.00385 0.04946
Ti5 -0.00991 -0.02384 -0.00942
Ti6 -0.00739 0.02864 -0.00889
Ge1 0.00321 0.00039 0.03821
Ge2 -0.00757 0.02147 -0.00660
Ge3 -0.00631 -0.02237 -0.00796
Ge4 0.00002 0.00262 0.00575
Sr1 0.00367 -0.00027 0.00304
Sr2 0.00471 -0.00677 0.00073
Sr3 -0.00154 0.00142 -0.00223
Sr4 -0.01207 0.00000 0.00736
Sr5 -0.00161 -0.00029 -0.00192
Sr6 0.00473 -0.00428 0.00145
Sr7 0.03156 0.00169 -0.09167
Sr8 0.00585 0.00546 0.00254
Sr9 -0.00215 -0.00013 0.00533
Sr10 -0.01216 0.00072 0.00730
Sr11 -0.00286 -0.00148 0.00657
Sr12 0.00486 0.00493 0.00041
Ru1 0.00306 -0.00212 0.00665
Ru2 0.00456 0.00057 -0.01437

Sr7 moved by 0.00503 0.00000 -0.01413
O1 -0.00072 0.00099 -0.00104
O2 0.01308 -0.00156 -0.00586
O3 -0.00105 -0.00326 -0.00355
O4 0.00402 -0.00434 0.00709
O5 -0.00134 0.00115 0.00157
O6 0.00023 0.00092 0.00195
O7 0.00108 -0.00450 0.00034
O8 -0.00317 0.00218 0.00111
O9 -0.00145 -0.00024 -0.00067
O10 0.00052 -0.00121 0.00440
O11 -0.00975 0.00050 0.01272
O12 -0.00013 0.00202 0.00526
O13 -0.00181 0.00420 -0.00434
O14 -0.00226 -0.00027 -0.00019
O15 -0.00092 0.00269 -0.00025
O16 -0.00091 0.00275 -0.00232
O17 0.00667 -0.00061 -0.01010
O18 -0.00228 -0.00286 -0.01098
O19 -0.00052 0.00792 0.00270
O20 0.00822 0.00031 -0.00167
O21 -0.00004 -0.00438 0.00371
O22 -0.00283 -0.00024 -0.00935
O23 0.00343 -0.00080 -0.00947
O24 -0.00168 -0.00422 -0.00409
O25 0.00095 -0.00589 0.00231
O26 -0.00238 -0.00150 0.00149
O27 -0.00165 -0.00635 -0.00121
O28 -0.00321 0.00003 -0.00894
O29 -0.00011 -0.00100 -0.00319
O30 -0.00134 0.00059 -0.00791
O31 -0.00108 0.00553 0.00164
O32 -0.00499 0.00120 0.00227
O33 0.00138 0.00227 -0.00039
O34 -0.00100 0.00331 -0.00001
O35 0.00150 0.00092 0.00155
O36 0.00227 0.00439 0.00731
Ti1 -0.00626 0.00223 0.02315
Ti2 -0.00045 0.00141 -0.00497
Ti3 0.00064 -0.00497 -0.00133
Ti4 -0.00281 -0.00210 -0.05107
Ti5 0.00859 0.02714 0.00835
Ti6 0.01186 -0.02284 0.00670
Ge1 -0.00122 0.00134 -0.04038
Ge2 0.00650 -0.01988 0.00743
Ge3 0.00845 0.02052 0.00625
Ge4 -0.00106 -0.00411 -0.00466
Sr1 -0.00314 -0.00015 -0.00380
Sr2 -0.00517 0.00490 0.00013
Sr3 0.00139 0.00021 0.00093
Sr4 0.01356 -0.00020 -0.00508
Sr5 0.00215 0.00070 0.00115
Sr6 -0.00440 0.00578 -0.00133
Sr7 -0.03331 0.00012 0.09226
Sr8 -0.00418 -0.00527 -0.00024
Sr9 0.00200 -0.00147 -0.00661
Sr10 0.01186 0.00115 -0.00643
Sr11 0.00121 -0.00031 -0.00589
Sr12 -0.00448 -0.00641 -0.00040
Ru1 0.00162 0.00369 -0.00349
Ru2 -0.00010 -0.00213 0.01736

Ru1 moved by 0.00751 -0.01298 0.00000
O1 -0.00087 0.00977 -0.00101
O2 0.01187 0.00272 -0.00504
O3 -0.00165 -0.06647 -0.02764
O4 0.05296 -0.07969 0.03572
O5 0.04976 -0.03911 -0.01216
O6 0.00191 -0.05869 -0.02364
O7 0.00479 -0.00578 0.00655
O8 -0.00370 0.00441 0.00874
O9 0.00462 0.00918 0.00638
O10 -0.00010 0.01022 -0.00175
O11 -0.01338 0.00615 0.00381
O12 -0.00784 -0.00516 -0.00305
O13 -0.00092 -0.00102 0.00171
O14 -0.00358 -0.00224 0.00196
O15 -0.00222 0.00236 0.00530
O16 0.00170 -0.00625 0.00670
O17 0.00750 0.00385 -0.00789
O18 0.00314 0.00458 0.00279
O19 -0.00531 0.01455 -0.00893
O20 0.00395 0.00423 -0.00776
O21 -0.00680 -0.00298 -0.00843
O22 0.00263 -0.00500 0.00587
O23 -0.00796 -0.00397 0.00421
O24 -0.00851 -0.00526 -0.01099
O25 0.05235 -0.08366 0.04024
O26 -0.01032 0.00510 0.00257
O27 0.00149 0.01766 0.00261
O28 -0.00605 0.01088 -0.00701
O29 -0.00284 0.00203 0.00692
O30 0.00025 0.00388 0.00665
O31 -0.00283 0.00046 0.00084
O32 0.04929 -0.03977 -0.00986
O33 -0.00560 -0.00578 -0.00388
O34 -0.00549 0.00552 -0.00296
O35 0.01098 0.00492 -0.00325
O36 0.00101 0.01754 0.00340
Ti1 -0.01832 -0.02596 -0.01922
Ti2 -0.02114 -0.03294 -0.02637
Ti3 0.02523 0.00054 -0.01357
Ti4 0.02790 -0.04778 0.03297
Ti5 0.02564 -0.04426 0.03449
Ti6 0.02651 0.00444 -0.01846
Ge1 0.00316 -0.00669 0.00135
Ge2 -0.00310 -0.00568 -0.00230
Ge3 0.00681 0.01602 0.00013
Ge4 0.00169 -0.00861 0.00267
Sr1 -0.01942 -0.01039 0.01037
Sr2 -0.00618 0.01301 -0.00269
Sr3 0.00295 -0.00098 -0.00303
Sr4 0.00402 -0.00173 -0.00146
Sr5 -0.00570 0.01397 -0.00286
Sr6 -0.01900 -0.00822 0.01077
Sr7 -0.00229 -0.00255 0.00289
Sr8 0.01533 0.01258 0.00905
Sr9 0.01974 -0.02967 -0.01522
Sr10 0.02007 -0.02818 -0.01407
Sr11 0.01485 0.01181 0.00837
Sr12 -0.00119 -0.00455 0.00228
Ru1 -0.26151 0.46184 -0.00419
Ru2 -0.00034 -0.00517 0.00031

Ru1 moved by -0.00751 0.01298 0.00000
O1 -0.00190 -0.00826 0.00038
O2 -0.00851 -0.00568 0.00211
O3 -0.00021 0.06025 0.02328
O4 -0.05594 0.08768 -0.04368
O5 -0.04977 0.04181 0.01093
O6 -0.00337 0.06031 0.02290
O7 -0.00368 0.00400 -0.00621
O8 0.00490 -0.00320 -0.00880
O9 -0.00575 -0.00712 -0.00495
O10 -0.00135 -0.00868 -0.00021
O11 0.00815 -0.00500 -0.00188
O12 0.00528 0.00536 0.00270
O13 -0.00254 0.00785 -0.00726
O14 0.00701 0.00518 -0.00490
O15 -0.00057 -0.00383 -0.00584
O16 -0.00144 0.00447 -0.00518
O17 -0.00582 -0.00508 0.00830
O18 -0.00530 -0.00970 -0.00628
O19 0.00700 -0.01220 0.00639
O20 -0.00623 -0.00357 0.00916
O21 0.00893 0.00621 0.01142
O22 -0.00516 0.00477 -0.00627
O23 0.00277 0.00282 -0.00237
O24 0.00702 0.00384 0.00895
O25 -0.04901 0.07424 -0.03160
O26 0.01166 -0.00626 -0.00282
O27 -0.00045 -0.01585 -0.00239
O28 0.00623 -0.01344 0.00781
O29 0.00139 -0.00417 -0.00705
O30 0.00161 -0.00422 -0.00712
O31 0.00507 -0.00382 0.00207
O32 -0.05314 0.03840 0.01234
O33 0.00744 0.00364 0.00139
O34 0.00321 -0.00030 -0.00049
O35 -0.00918 -0.00365 0.00363
O36 -0.00073 -0.01570 -0.00167
Ti1 0.01814 0.03021 0.02598
Ti2 0.01974 0.02976 0.02492
Ti3 -0.02502 -0.00477 0.01993
Ti4 -0.02344 0.04171 -0.03543
Ti5 -0.02699 0.04745 -0.03574
Ti6 -0.02242 0.00148 0.01627
Ge1 -0.00099 0.00846 -0.00287
Ge2 0.00214 0.00705 0.00337
Ge3 -0.00465 -0.01774 -0.00161
Ge4 -0.00277 0.00708 -0.00155
Sr1 0.02015 0.01015 -0.01120
Sr2 0.00565 -0.01490 0.00347
Sr3 -0.00313 0.00260 0.00174
Sr4 -0.00230 0.00153 0.00368
Sr5 0.00626 -0.01350 0.00222
Sr6 0.01917 0.00954 -0.01063
Sr7 0.00064 0.00434 -0.00217
Sr8 -0.01339 -0.01228 -0.00666
Sr9 -0.01957 0.02748 0.01363
Sr10 -0.02087 0.03059 0.01529
Sr11 -0.01679 -0.01367 -0.00785
Sr12 0.00154 0.00303 -0.00226
Ru1 0.26637 -0.46044 0.00783
Ru2 0.00488 0.00374 0.00278

Ru1 moved by 0.00751 0.01298 0.00000
O1 -0.00055 -0.01976 0.00351
O2 -0.01568 -0.01097 0.00253
O3 0.05747 0.09621 0.05379
O4 0.00731 0.05708 -0.02590
O5 0.04006 0.03665 -0.02186
O6 0.04789 0.08457 0.04178
O7 -0.00969 0.00453 -0.01347
O8 0.01140 -0.00716 -0.01544
O9 -0.00832 -0.01406 -0.00915
O10 0.00044 -0.02024 0.00347
O11 0.00448 -0.00259 -0.00153
O12 -0.00822 -0.00397 0.00031
O13 -0.00062 0.00039 0.00141
O14 -0.00518 0.00493 0.00110
O15 0.00094 0.00614 0.00633
O16 0.00064 -0.00253 0.00331
O17 -0.00199 -0.00221 0.00524
O18 -0.00815 -0.01861 -0.01239
O19 0.00531 -0.00493 0.00133
O20 -0.00070 -0.00091 0.00374
O21 0.00349 0.00654 0.00538
O22 -0.01112 0.00486 -0.01357
O23 -0.00966 0.00293 0.00285
O24 0.00127 0.00379 0.00272
O25 0.00877 0.05353 -0.02231
O26 0.00684 -0.00351 -0.00214
O27 0.00051 -0.00743 0.00052
O28 0.00441 -0.00704 0.00331
O29 0.00753 -0.00866 -0.01473
O30 0.00001 0.00392 0.00412
O31 -0.00522 0.00305 -0.00078
O32 0.04519 0.03612 -0.02437
O33 -0.00603 -0.00506 -0.00122
O34 -0.00710 0.00710 -0.00368
O35 -0.01703 -0.00890 0.00461
O36 0.00006 -0.00758 0.00107
Ti1 0.03305 0.06233 0.05045
Ti2 0.03535 0.06260 0.04869
Ti3 0.02500 -0.00496 -0.01554
Ti4 -0.01216 0.01813 -0.01831
Ti5 -0.01449 0.02282 -0.01825
Ti6 0.02712 0.00067 -0.01723
Ge1 0.00620 0.01034 -0.00443
Ge2 -0.00732 0.00639 0.00295
Ge3 0.00986 -0.01944 0.00446
Ge4 0.00519 0.00880 -0.00340
Sr1 0.01913 0.03232 -0.02279
Sr2 -0.00853 -0.01602 0.00239
Sr3 -0.00103 0.00541 0.00376
Sr4 -0.00072 0.00458 0.00523
Sr5 -0.00861 -0.01439 0.00180
Sr6 0.01754 0.03108 -0.02114
Sr7 0.00345 0.00171 -0.00042
Sr8 0.02172 -0.01530 0.00829
Sr9 -0.02302 0.00895 0.00589
Sr10 -0.02384 0.01076 0.00753
Sr11 0.01915 -0.01650 0.00744
Sr12 0.00465 0.00047 -0.00042
Ru1 -0.26399 -0.46195 0.00045
Ru2 -0.00248 0.00500 0.00260

Ru1 moved by -0.00751 -0.01298 0.00000
O1 -0.00224 0.02130 -0.00422
O2 0.01903 0.00801 -0.00553
O3 -0.05548 -0.09399 -0.05035
O4 -0.00679 -0.05622 0.02420
O5 -0.04027 -0.03526 0.02036
O6 -0.05268 -0.09090 -0.04973
O7 0.01078 -0.00623 0.01380
O8 -0.01015 0.00837 0.01536
O9 0.00712 0.01601 0.01050
O10 -0.00186 0.02176 -0.00536
O11 -0.00954 0.00374 0.00335
O12 0.00565 0.00419 -0.00065
O13 -0.00286 0.00655 -0.00709
O14 0.00856 -0.00199 -0.00403
O15 -0.00372 -0.00764 -0.00689
O16 -0.00039 0.00067 -0.00169
O17 0.00383 0.00101 -0.00494
O18 0.00608 0.01359 0.00898
O19 -0.00352 0.00714 -0.00380
O20 -0.00178 0.00156 -0.00220
O21 -0.00133 -0.00323 -0.00238
O22 0.00861 -0.00517 0.01320
O23 0.00449 -0.00410 -0.00101
O24 -0.00278 -0.00529 -0.00477
O25 -0.00870 -0.05624 0.02506
O26 -0.00566 0.00236 0.00200
O27 0.00058 0.00927 -0.00025
O28 -0.00434 0.00460 -0.00258
O29 -0.00906 0.00653 0.01466
O30 0.00181 -0.00428 -0.00460
O31 0.00734 -0.00634 0.00369
O32 -0.04926 -0.03598 0.02752
O33 0.00788 0.00291 -0.00128
O34 0.00494 -0.00195 0.00022
O35 0.01884 0.01018 -0.00418
O36 0.00017 0.00939 0.00061
Ti1 -0.03332 -0.05821 -0.04376
Ti2 -0.03667 -0.06574 -0.05014
Ti3 -0.02507 0.00067 0.02210
Ti4 0.01650 -0.02396 0.01565
Ti5 0.01329 -0.01982 0.01712
Ti6 -0.02273 0.00533 0.01489
Ge1 -0.00403 -0.00864 0.00297
Ge2 0.00623 -0.00494 -0.00191
Ge3 -0.00769 0.01773 -0.00595
Ge4 -0.00626 -0.01028 0.00447
Sr1 -0.01832 -0.03227 0.02168
Sr2 0.00806 0.01419 -0.00167
Sr3 0.00088 -0.00380 -0.00503
Sr4 0.00241 -0.00477 -0.00303
Sr5 0.00911 0.01482 -0.00239
Sr6 -0.01746 -0.03005 0.02157
Sr7 -0.00510 0.00005 0.00111
Sr8 -0.01983 0.01540 -0.00597
Sr9 0.02310 -0.01073 -0.00728
Sr10 0.02314 -0.00876 -0.00650
Sr11 -0.02100 0.01487 -0.00683
Sr12 -0.00429 -0.00197 0.00047
Ru1 0.26853 0.46304 0.00184
Ru2 0.00720 -0.00649 0.00054

Ru1 moved by -0.00503 0.00000 0.01413
O1 -0.00014 -0.00659 0.00454
O2 -0.00587 -0.00385 0.00423
O3 0.00668 0.02971 0.05819
O4 -0.00581 -0.02556 0.06235
O5 -0.05838 -0.00294 0.07224
O6 0.00195 0.02868 0.05793
O7 -0.00474 0.00022 -0.00897
O8 0.00259 -0.00315 -0.00897
O9 -0.00668 -0.00842 -0.00770
O10 0.00007 -0.00702 0.00378
O11 -0.00586 0.00166 0.00540
O12 0.00915 0.00847 0.00513
O13 -0.00312 0.01174 -0.01530
O14 0.01149 0.00222 -0.01303
O15 0.00054 -0.00707 -0.01491
O16 0.00083 0.00384 -0.01001
O17 0.00231 0.00027 -0.00587
O18 -0.00442 -0.00824 -0.00876
O19 -0.00143 0.00420 -0.00685
O20 0.00337 0.00213 -0.00492
O21 -0.00250 0.00097 -0.00653
O22 -0.00614 0.00126 -0.00903
O23 0.00665 -0.00038 -0.00956
O24 -0.00456 -0.00161 -0.00931
O25 -0.00778 -0.02734 0.06346
O26 -0.00256 0.00047 0.00455
O27 0.00157 0.00606 0.00441
O28 -0.00358 0.00364 -0.00514
O29 0.00217 -0.00448 -0.00748
O30 0.00304 -0.00812 -0.01447
O31 0.00823 -0.00690 0.00668
O32 -0.07598 -0.00702 0.08126
O33 0.01121 0.00652 0.00409
O34 0.00618 -0.00252 0.00353
O35 -0.00680 -0.00195 0.00583
O36 0.00154 0.00599 0.00517
Ti1 0.01652 0.02911 0.02526
Ti2 0.01950 0.03079 0.02459
Ti3 -0.04798 -0.00506 0.04060
Ti4 0.01131 -0.02288 0.01702
Ti5 0.01104 -0.01858 0.01602
Ti6 -0.04430 0.00280 0.03395
Ge1 -0.00124 0.00058 -0.02096
Ge2 -0.00006 0.00264 0.01871
Ge3 0.00145 -0.00224 0.01688
Ge4 -0.00304 -0.00096 -0.01961
Sr1 -0.00493 -0.01661 -0.00798
Sr2 0.00191 -0.00413 0.03960
Sr3 -0.00041 0.00112 0.00474
Sr4 0.00122 0.00021 0.00669
Sr5 0.00317 -0.00347 0.03793
Sr6 -0.00484 -0.01625 -0.00782
Sr7 -0.00128 0.00157 0.00498
Sr8 0.00489 -0.00112 -0.01336
Sr9 -0.00852 0.01774 -0.00777
Sr10 -0.00865 0.01955 -0.00757
Sr11 0.00262 -0.00181 -0.01515
Sr12 -0.00045 0.00018 0.00481
Ru1 0.17419 0.00438 -0.49398
Ru2 0.00465 -0.00243 0.01638

Ru1 moved by 0.00503 0.00000 -0.01413
O1 -0.00263 0.00813 -0.00517
O2 0.00919 0.00092 -0.00715
O3 -0.00864 -0.03500 -0.06372
O4 0.00660 0.02749 -0.06318
O5 0.06626 0.00526 -0.07780
O6 -0.00332 -0.02804 -0.05754
O7 0.00587 -0.00200 0.00932
O8 -0.00139 0.00438 0.00893
O9 0.00555 0.01049 0.00912
O10 -0.00150 0.00850 -0.00574
O11 0.00089 -0.00058 -0.00361
O12 -0.01175 -0.00822 -0.00545
O13 -0.00040 -0.00474 0.00955
O14 -0.00802 0.00073 0.00999
O15 -0.00339 0.00555 0.01437
O16 -0.00050 -0.00579 0.01174
O17 -0.00049 -0.00143 0.00608
O18 0.00228 0.00312 0.00529
O19 0.00319 -0.00192 0.00430
O20 -0.00589 -0.00155 0.00656
O21 0.00465 0.00235 0.00955
O22 0.00358 -0.00149 0.00862
O23 -0.01189 -0.00078 0.01150
O24 0.00307 0.00011 0.00725
O25 0.00765 0.02366 -0.06139
O26 0.00365 -0.00156 -0.00467
O27 -0.00049 -0.00425 -0.00412
O28 0.00365 -0.00611 0.00593
O29 -0.00362 0.00233 0.00735
O30 -0.00111 0.00785 0.01402
O31 -0.00615 0.00370 -0.00384
O32 0.06371 0.00577 -0.07434
O33 -0.00938 -0.00872 -0.00662
O34 -0.00829 0.00755 -0.00691
O35 0.00864 0.00319 -0.00546
O36 -0.00131 -0.00416 -0.00351
Ti1 -0.01667 -0.02483 -0.01856
Ti2 -0.02093 -0.03399 -0.02597
Ti3 0.04788 0.00085 -0.03394
Ti4 -0.00703 0.01724 -0.01976
Ti5 -0.01215 0.02140 -0.01710
Ti6 0.04875 0.00308 -0.03654
Ge1 0.00337 0.00111 0.01956
Ge2 -0.00105 -0.00118 -0.01765
Ge3 0.00072 0.00050 -0.01837
Ge4 0.00202 -0.00048 0.02063
Sr1 0.00560 0.01653 0.00722
Sr2 -0.00250 0.00227 -0.03939
Sr3 0.00026 0.00051 -0.00602
Sr4 0.00046 -0.00042 -0.00448
Sr5 -0.00255 0.00390 -0.03807
Sr6 0.00504 0.01741 0.00789
Sr7 -0.00038 0.00017 -0.00432
Sr8 -0.00305 0.00138 0.01570
Sr9 0.00845 -0.01964 0.00647
Sr10 0.00812 -0.01748 0.00853
Sr11 -0.00442 -0.00001 0.01574
Sr12 0.00082 -0.00164 -0.00473
Ru1 -0.16913 -0.00232 0.49708
Ru2 0.00006 0.00089 -0.01324
```

### The modes' shifts

Each relaxed mode's eigenvector was applied to the two cells' dynamical matrices, which gives its frequency in each to first order and keeps the modes paired. The bulk modulus from the two cells is 4.6671/0.02400 = 194.5 GPa. For the highest mode the slope is (873.16 − 842.73)/4.6671 = 6.52 cm⁻¹ per GPa, and its Grüneisen parameter, the modulus times the slope over the frequency, is 194.5 × 6.52/857.8 = 1.48. An error bar is half the difference between the slopes from squeezing and from stretching, so it holds both the noise and the curvature.

| cm⁻¹ | Symmetry | Squeezed | Stretched | Slope (cm⁻¹ per GPa) | Grüneisen parameter | Kinetic energy and motion |
| --- | --- | --- | --- | --- | --- | --- |
| 15.33 | A″ | 12.93i | 25.29 | -8.19 ± 3.69 | -103.89 | O 99% |
| 24.27 | A′ | 16.29 | 30.13 | -2.96 ± 0.37 | -23.75 | O 99% |
| 24.48 | A″ | 15.98 | 30.78 | -3.17 ± 0.38 | -25.21 | O 99% |
| 107.56 | A″ | 111.43 | 103.72 | 1.65 ± 0.05 | 2.99 | Sr 88% |
| 108.46 | A′ | 112.44 | 104.47 | 1.71 ± 0.06 | 3.06 | Sr 93% |
| 109.68 | A′ | 113.35 | 106.01 | 1.57 ± 0.05 | 2.79 | Sr 84% |
| 111.83 | A″ | 115.38 | 108.33 | 1.51 ± 0.04 | 2.62 | Sr 88% |
| 112.37 | A′ | 116.09 | 108.65 | 1.59 ± 0.05 | 2.76 | Sr 91% |
| 112.67 | A″ | 116.39 | 108.96 | 1.59 ± 0.05 | 2.75 | Sr 88% |
| 113.15 | A′ | 116.77 | 109.50 | 1.56 ± 0.06 | 2.68 | Sr 90% |
| 114.34 | A″ | 117.99 | 110.73 | 1.56 ± 0.04 | 2.65 | Sr 90% |
| 114.63 | A″ | 118.30 | 110.98 | 1.57 ± 0.05 | 2.66 | Sr 92% |
| 114.75 | A′ | 118.15 | 111.32 | 1.46 ± 0.05 | 2.48 | Sr 89% |
| 115.75 | A″ | 119.34 | 112.20 | 1.53 ± 0.04 | 2.57 | Sr 93% |
| 117.19 | A″ | 120.88 | 113.46 | 1.59 ± 0.06 | 2.64 | Sr 94% |
| 117.33 | A′ | 120.64 | 114.01 | 1.42 ± 0.05 | 2.35 | Sr 95% |
| 118.36 | A″ | 122.17 | 114.60 | 1.62 ± 0.04 | 2.66 | Sr 92% |
| 118.67 | A′ | 122.01 | 115.22 | 1.45 ± 0.07 | 2.38 | Sr 94% |
| 119.65 | A′ | 122.99 | 116.36 | 1.42 ± 0.03 | 2.31 | Sr 85% |
| 119.99 | A″ | 123.34 | 116.68 | 1.43 ± 0.04 | 2.31 | Sr 85% |
| 121.71 | A″ | 125.50 | 117.95 | 1.62 ± 0.05 | 2.58 | Sr 89% |
| 122.11 | A′ | 125.83 | 118.33 | 1.61 ± 0.07 | 2.56 | Sr 90% |
| 123.13 | A″ | 126.59 | 119.65 | 1.49 ± 0.05 | 2.35 | Sr 93% |
| 123.80 | A′ | 127.53 | 120.10 | 1.59 ± 0.04 | 2.50 | Sr 91% |
| 126.06 | A′ | 129.63 | 122.48 | 1.53 ± 0.05 | 2.37 | Sr 97% |
| 126.73 | A″ | 130.24 | 123.15 | 1.52 ± 0.07 | 2.33 | Sr 97% |
| 129.32 | A′ | 133.31 | 125.38 | 1.70 ± 0.04 | 2.56 | Sr 89% |
| 130.85 | A″ | 134.90 | 126.83 | 1.73 ± 0.05 | 2.57 | Sr 89% |
| 135.00 | A″ | 138.84 | 131.22 | 1.63 ± 0.04 | 2.35 | Sr 92% |
| 141.01 | A′ | 144.85 | 137.20 | 1.64 ± 0.04 | 2.26 | Sr 82% |
| 143.58 | A″ | 147.38 | 139.85 | 1.61 ± 0.04 | 2.18 | Sr 86% |
| 144.31 | A″ | 148.08 | 140.55 | 1.61 ± 0.05 | 2.18 | Sr 86% |
| 144.53 | A′ | 148.40 | 140.69 | 1.65 ± 0.05 | 2.22 | Sr 84% |
| 147.53 | A′ | 151.36 | 143.71 | 1.64 ± 0.05 | 2.16 | Sr 99% |
| 147.59 | A″ | 151.40 | 143.82 | 1.62 ± 0.04 | 2.14 | Sr 99% |
| 147.96 | A′ | 151.75 | 144.21 | 1.62 ± 0.04 | 2.12 | Sr 99% |
| 157.09 | A′ | 162.69 | 151.53 | 2.39 ± 0.06 | 2.96 | Sr 54%, O 26% |
| 157.70 | A″ | 163.16 | 152.27 | 2.33 ± 0.07 | 2.87 | Sr 57%, O 25% |
| 161.03 | A′ | 166.11 | 156.01 | 2.16 ± 0.06 | 2.61 | Sr 57%, O 26% |
| 163.00 | A′ | 166.03 | 160.11 | 1.27 ± 0.01 | 1.51 | O 84% |
| 167.87 | A″ | 170.55 | 165.23 | 1.14 ± 0.03 | 1.32 | O 86% |
| 180.95 | A′ | 184.46 | 177.45 | 1.50 ± 0.04 | 1.61 | O 43%, Ge 24% |
| 181.03 | A″ | 185.83 | 176.31 | 2.04 ± 0.05 | 2.19 | O 49%, Ru 25%, Sr 17% |
| 183.35 | A″ | 186.92 | 179.86 | 1.51 ± 0.03 | 1.60 | O 78% |
| 184.03 | A′ | 188.89 | 179.22 | 2.07 ± 0.06 | 2.19 | O 60%, Sr 15% |
| 185.29 | A″ | 188.49 | 182.08 | 1.37 ± 0.05 | 1.44 | O 67%, Ru 15% |
| 187.42 | A′ | 191.34 | 183.53 | 1.67 ± 0.05 | 1.74 | O 72% |
| 188.60 | A′ | 192.34 | 184.90 | 1.59 ± 0.04 | 1.64 | O 42%, Ge 28%, Ti 18% |
| 189.30 | A″ | 192.60 | 186.06 | 1.40 ± 0.03 | 1.44 | O 58%, Ge 20% |
| 190.50 | A′ | 193.55 | 187.54 | 1.29 ± 0.02 | 1.32 | O 84% |
| 193.20 | A″ | 196.36 | 190.09 | 1.34 ± 0.03 | 1.35 | O 42%, Ge 23%, Ru 16% |
| 194.99 | A′ | 198.37 | 191.60 | 1.45 ± 0.05 | 1.45 | O 44%, Ge 26%, Ti 21% |
| 195.30 | A′ | 198.95 | 191.69 | 1.56 ± 0.04 | 1.55 | O 63% |
| 196.58 | A″ | 199.88 | 193.30 | 1.41 ± 0.04 | 1.40 | O 49%, Ti 23%, Ge 18% |
| 197.09 | A′ | 200.13 | 194.07 | 1.30 ± 0.04 | 1.28 | Ge 35%, O 34%, Ti 20% |
| 197.16 | A″ | 201.10 | 193.27 | 1.68 ± 0.04 | 1.66 | O 71% |
| 201.91 | A″ | 204.54 | 199.30 | 1.12 ± 0.03 | 1.08 | Ge 41%, O 26%, Ti 19% |
| 202.89 | A′ | 204.50 | 201.27 | 0.69 ± 0.03 | 0.66 | O 96% |
| 221.83 | A′ | 227.35 | 216.35 | 2.36 ± 0.06 | 2.07 | O 76% |
| 225.59 | A′ | 228.55 | 222.66 | 1.26 ± 0.04 | 1.09 | O 88% |
| 228.45 | A″ | 231.64 | 225.31 | 1.36 ± 0.03 | 1.15 | O 81% |
| 228.56 | A′ | 233.10 | 224.06 | 1.94 ± 0.05 | 1.65 | O 53%, Ge 20% |
| 228.89 | A″ | 234.14 | 223.70 | 2.24 ± 0.06 | 1.90 | O 73% |
| 231.41 | A″ | 235.41 | 227.45 | 1.71 ± 0.04 | 1.43 | O 61%, Ge 22% |
| 236.12 | A′ | 238.71 | 233.55 | 1.11 ± 0.03 | 0.91 | O 89% |
| 238.82 | A′ | 242.97 | 234.72 | 1.77 ± 0.05 | 1.44 | O 35%, Ge 26%, Ru 24% |
| 239.70 | A″ | 244.20 | 235.33 | 1.90 ± 0.03 | 1.54 | Ge 46%, O 31% |
| 249.01 | A″ | 256.71 | 241.31 | 3.30 ± 0.10 | 2.58 | O 63%, Ti 26% |
| 256.45 | A′ | 262.90 | 250.03 | 2.76 ± 0.08 | 2.09 | O 64%, Ti 28% |
| 259.56 | A′ | 265.14 | 254.02 | 2.38 ± 0.07 | 1.79 | O 69%, Ti 16% |
| 259.64 | A″ | 264.50 | 254.84 | 2.07 ± 0.05 | 1.55 | O 63%, Ge 15% |
| 261.73 | A″ | 267.33 | 256.22 | 2.38 ± 0.06 | 1.77 | Ge 40%, O 29%, Ru 17% |
| 263.33 | A″ | 268.42 | 258.30 | 2.17 ± 0.05 | 1.60 | O 74% |
| 264.24 | A′ | 268.89 | 259.61 | 1.99 ± 0.06 | 1.46 | O 77%, Ti 15% |
| 265.09 | A′ | 272.01 | 258.17 | 2.97 ± 0.09 | 2.18 | O 61%, Ti 23% |
| 266.71 | A″ | 272.23 | 261.28 | 2.34 ± 0.05 | 1.71 | O 63%, Ti 22% |
| 272.69 | A′ | 279.23 | 266.21 | 2.79 ± 0.07 | 1.99 | O 64%, Ti 23% |
| 272.82 | A″ | 278.76 | 266.90 | 2.54 ± 0.08 | 1.81 | O 58%, Ti 24% |
| 275.05 | A′ | 281.39 | 268.84 | 2.69 ± 0.06 | 1.90 | O 65%, Ti 19% |
| 276.73 | A″ | 282.01 | 271.49 | 2.25 ± 0.06 | 1.58 | O 59%, Ti 30% |
| 278.09 | A′ | 283.91 | 272.23 | 2.50 ± 0.09 | 1.75 | O 60%, Ti 31% |
| 282.70 | A″ | 288.63 | 276.91 | 2.51 ± 0.05 | 1.73 | O 71% |
| 283.32 | A′ | 290.69 | 275.98 | 3.15 ± 0.09 | 2.16 | O 55%, Ti 19%, Ge 19% |
| 283.88 | A″ | 290.15 | 277.76 | 2.65 ± 0.05 | 1.82 | O 59%, Ti 26% |
| 291.28 | A″ | 294.56 | 288.01 | 1.40 ± 0.04 | 0.94 | O 96% |
| 292.04 | A′ | 295.82 | 288.28 | 1.62 ± 0.05 | 1.08 | O 94% |
| 294.14 | A′ | 299.32 | 288.93 | 2.23 ± 0.08 | 1.47 | O 68%, Ge 15% |
| 294.37 | A″ | 297.73 | 291.04 | 1.43 ± 0.04 | 0.95 | O 98% |
| 303.24 | A′ | 308.52 | 297.95 | 2.26 ± 0.07 | 1.45 | O 73%, Ti 17% |
| 306.53 | A″ | 312.14 | 300.87 | 2.42 ± 0.09 | 1.53 | O 59%, Ti 30% |
| 313.05 | A″ | 318.28 | 307.86 | 2.23 ± 0.06 | 1.39 | O 51%, Ge 26% |
| 313.96 | A′ | 318.57 | 309.38 | 1.97 ± 0.06 | 1.22 | O 42%, Ge 35%, Ru 18% |
| 316.75 | A″ | 321.12 | 312.43 | 1.86 ± 0.05 | 1.14 | O 71%, Ti 16% |
| 319.60 | A′ | 324.74 | 314.14 | 2.27 ± 0.14 | 1.38 | O 67%, Ti 16% |
| 320.44 | A″ | 328.79 | 312.15 | 3.57 ± 0.10 | 2.16 | Ti 49%, O 45% |
| 323.94 | A′ | 329.63 | 318.06 | 2.48 ± 0.12 | 1.49 | O 65%, Ti 28% |
| 324.75 | A′ | 330.42 | 319.01 | 2.45 ± 0.09 | 1.46 | O 56%, Ti 29% |
| 326.52 | A″ | 331.39 | 321.70 | 2.08 ± 0.06 | 1.24 | O 68%, Ge 16% |
| 332.28 | A″ | 339.21 | 325.41 | 2.96 ± 0.08 | 1.73 | O 57%, Ti 33% |
| 335.12 | A′ | 339.49 | 330.80 | 1.86 ± 0.05 | 1.08 | O 93% |
| 336.20 | A″ | 340.48 | 331.79 | 1.86 ± 0.08 | 1.08 | O 75%, Ti 16% |
| 337.36 | A″ | 342.59 | 332.17 | 2.23 ± 0.06 | 1.29 | O 74%, Ti 18% |
| 338.45 | A′ | 343.63 | 333.33 | 2.21 ± 0.05 | 1.27 | O 71%, Ti 23% |
| 346.05 | A′ | 351.29 | 340.84 | 2.24 ± 0.07 | 1.26 | O 66%, Ti 21% |
| 356.89 | A″ | 361.51 | 352.11 | 2.01 ± 0.10 | 1.10 | O 69%, Ti 16% |
| 365.95 | A″ | 370.89 | 361.01 | 2.12 ± 0.06 | 1.13 | O 76% |
| 367.39 | A′ | 372.42 | 362.25 | 2.18 ± 0.09 | 1.15 | O 79% |
| 370.92 | A″ | 376.40 | 365.48 | 2.34 ± 0.06 | 1.23 | O 71% |
| 372.53 | A″ | 378.39 | 366.64 | 2.52 ± 0.08 | 1.31 | O 83% |
| 376.65 | A′ | 381.65 | 371.72 | 2.13 ± 0.05 | 1.10 | O 62%, Ru 22% |
| 381.09 | A′ | 386.23 | 375.81 | 2.23 ± 0.10 | 1.14 | O 73%, Ti 17% |
| 382.67 | A″ | 389.82 | 375.60 | 3.05 ± 0.08 | 1.55 | Ti 44%, O 26%, Ge 23% |
| 384.04 | A′ | 390.51 | 377.60 | 2.77 ± 0.08 | 1.40 | O 61%, Ti 21% |
| 385.01 | A′ | 391.59 | 378.52 | 2.80 ± 0.07 | 1.41 | O 48%, Ti 29% |
| 388.20 | A″ | 393.11 | 383.15 | 2.13 ± 0.10 | 1.07 | O 79%, Ti 15% |
| 391.13 | A″ | 396.77 | 385.40 | 2.43 ± 0.09 | 1.21 | O 73% |
| 391.36 | A′ | 397.35 | 385.42 | 2.56 ± 0.07 | 1.27 | Ti 37%, O 35%, Ge 24% |
| 393.63 | A′ | 399.88 | 387.44 | 2.67 ± 0.07 | 1.32 | O 67%, Ti 25% |
| 395.51 | A″ | 399.91 | 391.13 | 1.88 ± 0.05 | 0.92 | O 89% |
| 396.59 | A″ | 401.16 | 391.87 | 1.99 ± 0.10 | 0.98 | O 68%, Ti 24% |
| 397.04 | A′ | 402.05 | 392.00 | 2.15 ± 0.07 | 1.05 | O 64%, Ti 25% |
| 399.04 | A′ | 403.81 | 394.24 | 2.05 ± 0.07 | 1.00 | O 73%, Ti 19% |
| 399.30 | A″ | 405.15 | 393.45 | 2.51 ± 0.08 | 1.22 | O 55%, Ti 28% |
| 403.10 | A″ | 407.96 | 398.22 | 2.09 ± 0.07 | 1.01 | O 82% |
| 403.11 | A′ | 408.04 | 398.24 | 2.10 ± 0.05 | 1.01 | O 72%, Ti 17% |
| 405.03 | A′ | 409.86 | 400.25 | 2.06 ± 0.05 | 0.99 | O 84% |
| 406.94 | A″ | 411.73 | 402.16 | 2.05 ± 0.06 | 0.98 | O 75%, Ti 16% |
| 411.49 | A′ | 416.99 | 406.02 | 2.35 ± 0.07 | 1.11 | O 48%, Ti 33% |
| 442.62 | A′ | 447.40 | 438.08 | 2.00 ± 0.01 | 0.88 | O 97% |
| 444.48 | A″ | 449.18 | 440.02 | 1.96 ± 0.01 | 0.86 | O 95% |
| 445.85 | A′ | 450.70 | 441.22 | 2.03 ± 0.02 | 0.89 | O 97% |
| 460.86 | A″ | 466.34 | 455.42 | 2.34 ± 0.06 | 0.99 | O 84% |
| 477.34 | A′ | 484.74 | 469.99 | 3.16 ± 0.08 | 1.29 | O 83% |
| 479.29 | A″ | 484.48 | 474.00 | 2.24 ± 0.09 | 0.91 | O 75%, Ti 19% |
| 483.85 | A′ | 500.74 | 467.00 | 7.23 ± 0.21 | 2.91 | O 97%; stretches Ge–O and Ti–O |
| 484.41 | A′ | 496.32 | 472.61 | 5.08 ± 0.13 | 2.04 | O 92%; stretches Ge–O and Ti–O |
| 484.52 | A″ | 496.32 | 472.81 | 5.04 ± 0.13 | 2.02 | O 88% |
| 485.20 | A″ | 498.04 | 472.45 | 5.48 ± 0.15 | 2.20 | O 94%; stretches Ge–O and Ti–O |
| 491.14 | A′ | 496.76 | 485.46 | 2.42 ± 0.09 | 0.96 | O 74%, Ti 17% |
| 492.55 | A″ | 502.17 | 483.04 | 4.10 ± 0.10 | 1.62 | O 82% |
| 496.11 | A″ | 501.19 | 491.03 | 2.18 ± 0.07 | 0.85 | O 74%, Ti 20% |
| 496.90 | A″ | 507.12 | 486.73 | 4.37 ± 0.12 | 1.71 | O 83% |
| 497.48 | A′ | 502.57 | 492.26 | 2.21 ± 0.10 | 0.86 | O 68%, Ti 20% |
| 501.62 | A′ | 506.84 | 496.42 | 2.23 ± 0.07 | 0.87 | O 66%, Ti 21% |
| 504.98 | A″ | 511.06 | 498.94 | 2.60 ± 0.07 | 1.00 | O 68%, Ti 20% |
| 516.85 | A″ | 529.58 | 504.21 | 5.44 ± 0.14 | 2.05 | O 87%; stretches Ti–O and Ge–O |
| 524.70 | A″ | 538.43 | 511.04 | 5.87 ± 0.16 | 2.18 | O 91%; stretches Ti–O and Ge–O |
| 530.15 | A′ | 546.79 | 513.60 | 7.11 ± 0.20 | 2.61 | O 97%; stretches Ti–O and Ge–O |
| 533.81 | A′ | 549.46 | 518.20 | 6.70 ± 0.19 | 2.44 | O 95%; stretches Ti–O and Ge–O |
| 577.79 | A′ | 594.85 | 560.81 | 7.29 ± 0.20 | 2.45 | O 97%; stretches Ti–O and Ge–O |
| 582.31 | A″ | 599.33 | 565.40 | 7.27 ± 0.19 | 2.43 | O 94%; stretches Ti–O |
| 586.90 | A″ | 604.75 | 569.18 | 7.62 ± 0.20 | 2.53 | O 95%; stretches Ti–O and Ge–O |
| 590.76 | A″ | 607.77 | 573.85 | 7.27 ± 0.20 | 2.39 | O 99%; stretches Ge–O and Ti–O |
| 590.92 | A′ | 607.67 | 574.29 | 7.15 ± 0.19 | 2.35 | O 95%; stretches Ti–O and Ge–O |
| 595.82 | A′ | 612.71 | 579.02 | 7.22 ± 0.20 | 2.36 | O 97%; stretches Ti–O and Ge–O |
| 601.63 | A″ | 618.28 | 585.10 | 7.11 ± 0.19 | 2.30 | O 97%; stretches Ti–O and Ge–O |
| 602.50 | A′ | 619.23 | 585.89 | 7.14 ± 0.19 | 2.31 | O 97%; stretches Ti–O and Ge–O |
| 605.60 | A′ | 622.43 | 588.92 | 7.18 ± 0.18 | 2.31 | O 97%; stretches Ti–O and Ge–O |
| 607.13 | A″ | 623.83 | 590.56 | 7.13 ± 0.19 | 2.28 | O 97%; stretches Ti–O and Ge–O |
| 609.63 | A′ | 626.58 | 592.77 | 7.24 ± 0.20 | 2.31 | O 98%; stretches Ti–O and Ge–O |
| 611.62 | A′ | 629.34 | 594.03 | 7.57 ± 0.20 | 2.41 | O 97%; stretches Ti–O and Ge–O |
| 614.85 | A″ | 632.08 | 597.65 | 7.38 ± 0.22 | 2.33 | O 97%; stretches Ti–O and Ge–O |
| 625.96 | A″ | 642.94 | 608.98 | 7.28 ± 0.22 | 2.26 | O 97%; stretches Ti–O |
| 641.42 | A′ | 657.56 | 625.28 | 6.92 ± 0.20 | 2.10 | O 98%; stretches Ti–O |
| 662.04 | A″ | 679.51 | 644.64 | 7.47 ± 0.20 | 2.19 | O 97%; stretches Ti–O |
| 688.70 | A′ | 705.97 | 671.53 | 7.38 ± 0.20 | 2.08 | O 97%; stretches Ti–O |
| 780.56 | A′ | 796.89 | 764.44 | 6.95 ± 0.16 | 1.73 | O 96%; stretches Ti–O and Ge–O |
| 781.50 | A″ | 797.87 | 765.33 | 6.97 ± 0.16 | 1.73 | O 95%; stretches Ti–O and Ge–O |
| 791.55 | A″ | 807.85 | 775.44 | 6.94 ± 0.16 | 1.71 | O 94%; stretches Ti–O and Ge–O |
| 798.56 | A′ | 814.43 | 782.86 | 6.76 ± 0.17 | 1.65 | O 96%; stretches Ti–O and Ge–O |
| 811.10 | A′ | 826.75 | 795.68 | 6.66 ± 0.15 | 1.60 | O 97%; stretches Ti–O |
| 813.87 | A″ | 829.53 | 798.50 | 6.65 ± 0.14 | 1.59 | O 97%; stretches Ti–O and Ge–O |
| 820.19 | A′ | 835.72 | 804.87 | 6.61 ± 0.15 | 1.57 | O 96%; stretches Ti–O |
| 822.99 | A″ | 838.27 | 807.89 | 6.51 ± 0.16 | 1.54 | O 96%; stretches Ti–O |
| 824.47 | A″ | 840.27 | 808.88 | 6.73 ± 0.16 | 1.59 | O 94%; stretches Ti–O and Ge–O |
| 836.05 | A″ | 850.94 | 821.31 | 6.35 ± 0.16 | 1.48 | O 93%; stretches Ti–O |
| 857.85 | A′ | 873.16 | 842.73 | 6.52 ± 0.15 | 1.48 | O 98%; stretches Ti–O |

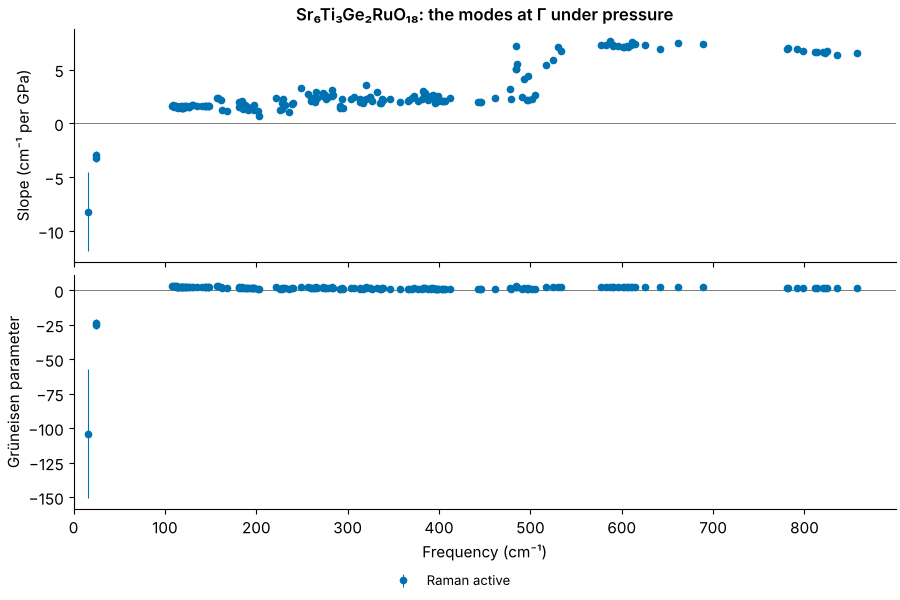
The slope with pressure (top) and the Grüneisen parameter (bottom) of each mode at Γ of ordering F1-2 (Cc). An error bar is half the difference between the slopes from squeezing and from stretching.

The error bars are numerical, and rounded up. They leave out the functional's own error, which is usually the larger, and all effects of temperature.
